# Simulated properties of Er3Bi8Sb, polymorph F2

Er3Bi8Sb is treated as an alloy, with no charges. A structure search gave the polymorphs and their orderings their names. “The learned potential” is the interatomic potential of that search. PET-MAD and PET-OMat are open learned potentials, and are named wherever they're used. Our DFT code, like VASP, is a plane-wave DFT code. These logs supplement a report on the compound, whose other calculations supply the inputs that aren't derived here.

F2-20, an ordering of polymorph F2, as relaxed in r²SCAN+rVV10 with no U, in fractional coordinates:
Cm; a 33.793, b 4.226, c 10.434, α 90.0, β 98.5, γ 90.0
Er 2a 0.035 0.500 0.533
Er 2a 0.420 0.000 0.717
Er 2a 0.392 0.500 0.209
Er 2a 0.288 0.500 0.376
Er 2a 0.309 0.000 0.907
Er 2a 0.172 0.500 0.122
Bi 2a 0.030 0.500 0.892
Bi 2a 0.382 0.500 0.509
Bi 2a 0.441 0.000 0.044
Bi 2a 0.114 0.500 0.805
Bi 2a 0.499 0.500 0.284
Bi 2a 0.491 0.500 0.695
Bi 2a 0.382 0.500 0.894
Bi 2a 0.443 0.000 0.406
Bi 2a 0.094 0.500 0.299
Bi 2a 0.110 0.000 0.583
Bi 2a 0.180 0.500 0.470
Bi 2a 0.262 0.500 0.695
Bi 2a 0.205 0.000 0.904
Bi 2a 0.096 0.000 0.080
Bi 2a 0.261 0.500 0.059
Bi 2a 0.320 0.000 0.607
Sb 2a 0.327 0.000 0.214
Sb 2a 0.216 0.000 0.314
Er has 11 or 12 neighbours at 3.06–4.23 Å (uncounted ones from 3.87); Bi has 4 to 8 neighbours at 3.05–3.92 Å (uncounted ones from 3.31); Sb has 5 or 6 neighbours at 3.05–3.21 Å (uncounted ones from 3.31).

F2-1, one ordering of polymorph F2, as relaxed in r²SCAN+rVV10 with no U, in fractional coordinates:
Cm; a 33.760, b 4.236, c 10.410, α 90.0, β 98.4, γ 90.0
Er 2a 0.035 0.500 0.535
Er 2a 0.419 0.000 0.727
Er 2a 0.392 0.500 0.211
Er 2a 0.290 0.500 0.378
Er 2a 0.313 0.000 0.909
Er 2a 0.171 0.500 0.110
Bi 2a 0.030 0.500 0.892
Bi 2a 0.384 0.500 0.513
Bi 2a 0.442 0.000 0.052
Bi 2a 0.114 0.500 0.803
Bi 2a 0.499 0.500 0.280
Bi 2a 0.490 0.500 0.698
Bi 2a 0.443 0.000 0.409
Bi 2a 0.094 0.500 0.299
Bi 2a 0.110 0.000 0.581
Bi 2a 0.180 0.500 0.468
Bi 2a 0.263 0.500 0.697
Bi 2a 0.218 0.000 0.307
Bi 2a 0.206 0.000 0.898
Bi 2a 0.096 0.000 0.079
Bi 2a 0.262 0.500 0.057
Bi 2a 0.320 0.000 0.608
Sb 2a 0.384 0.500 0.904
Sb 2a 0.328 0.000 0.214
Er has 10 to 12 neighbours at 3.05–4.24 Å (uncounted ones from 3.89); Bi has 4 to 8 neighbours at 3.09–3.98 Å (uncounted ones from 3.31); Sb has 5 or 7 neighbours at 3.05–3.20 Å.

A calculation below may use another cell or other axes, or relax the structure again.

## Magnetism of Er3Bi8Sb, polymorph F2

These runs look for the magnetic ground state. They fix a Hubbard U, try several fillings of the open shells, and go on to compare spin orders where there are any to compare.

Starting structure, polymorph F2 (state F2-1), as r²SCAN+rVV10 relaxed it
atoms  volume (Å³ an atom)
24     30.680

Our DFT code, linear response in r²SCAN+U, polymorph F2, in a first state, with U in = Er 4.0 eV, cell repeated 2×1×1
Crystal: 48 atoms, lattice volume = 1472.626 Å³
Er (atom 2 and its equivalents): n₀ = 10.9941, χ₀ = -0.0400 eV⁻¹, χ = -0.0381 eV⁻¹, U = 1.244 eV
Er (atom 3 and its equivalents): n₀ = 10.9933, χ₀ = -0.0310 eV⁻¹, χ = -0.0305 eV⁻¹, U = 0.535 eV
Er (atom 4 and its equivalents): n₀ = 10.9906, χ₀ = -0.0238 eV⁻¹, χ = -0.0236 eV⁻¹, U = 0.325 eV
Er (atom 5 and its equivalents): n₀ = 10.9903, χ₀ = -0.0253 eV⁻¹, χ = -0.0251 eV⁻¹, U = 0.233 eV
Er (atom 6 and its equivalents): n₀ = 10.9936, χ₀ = -0.0321 eV⁻¹, χ = -0.0313 eV⁻¹, U = 0.762 eV
Er (atom 7 and its equivalents): n₀ = 10.9925, χ₀ = -0.0346 eV⁻¹, χ = -0.0336 eV⁻¹, U = 0.879 eV

Mean energy of the shell's filled levels (eV), polymorph F2, and the U at which r²SCAN+U meets HSE06: U in + (HSE06 − at U in) / (at U in + 1 − at U in)
element  measured from    HSE06   at U in  at U in + 1  U (eV)
Er       the Fermi level  -8.281  -7.797   -8.382       4.83

Mean energy of the shell's filled levels (eV), polymorph F2, and the U at which r²SCAN+U meets HSE06: U in + (HSE06 − at U in) / (at U in + 1 − at U in)
element  measured from    HSE06   at U in  at U in + 1  U (eV)
Er       the Fermi level  -8.281  -8.285   -8.848       4.82

U by element, polymorph F2. The U used comes from the state before the last search, as the mean over that element's sites, and the last column is how far it moves when recalculated in that search's lowest state
element  U used (eV)  from              change (eV)
Er       4.83         matched to HSE06  -0.01

Occupation-matrix control in r²SCAN+U, polymorph F2, Er with 11 electrons: 65 of 65 starts converged, and the lowest 13 end within 1 meV an ion of each other.

above lowest (eV an ion)  gap (eV)  moments (μB)
0.0000                    0.00      Er |m| 3.06 to 3.08

The routes to the ground state at that U, polymorph F2. Each is named for its start, which the run is free to leave. The fillings tried have the nominal charge's count of electrons, or one within an electron of it. Where none of them beat the state that the search began with, an element's lowest filling is that state's
route                          E (eV)         gap (eV)  moments (μB)
lowest of all                  -284182.27824  0.0       Er +3.07,+3.07,-3.06,-3.06,-3.06,+3.08
each element's lowest filling  -284182.27187  0.0       Er +3.06,+3.06,+3.05,+3.05,+3.05,+3.06
Our code's search              -284182.27524  0.0       Er +3.07,+3.07,-3.06,-3.06,-3.06,+3.08
U-ramping                      not converged            none

The state that goes on, after relaxation of the cell and atoms in r²SCAN+U+D4, polymorph F2
state      atoms  volume (Å³ an atom)  space group  E (eV)         gap (eV)  moments (μB)
filling 1  24     30.861               Cm           -284185.80409  0.0       Er +3.06,+3.05,+3.05,+3.05,+3.05,+3.06

The primitive cell to which the supercells and wavevectors below refer, and its spins, polymorph F2
a =  -0.0001   4.2316   0.0003  (Å; length 4.232)
b =  -1.5403   0.0009  10.3420  (Å; length 10.456)
c =  16.9273  -2.1162  -0.0201  (Å; length 17.059)
element  fractional position   moment (μB)
Er       0.5355 0.5355 0.0701  +3.06
Er       0.4197 0.7249 0.8382  +3.05
Er       0.8928 0.2110 0.7847  +3.05
Er       0.7907 0.3781 0.5805  +3.05
Er       0.3131 0.9085 0.6246  +3.05
Er       0.6715 0.1100 0.3419  +3.06

Collinear spin orders in r²SCAN+U, polymorph F2, with the occupation matrices held (which in tests changed such energies by up to about a third): the lowest 14 of 42, each against parallel spins in its own supercell (rows of the matrix on the primitive cell)
supercell    spins         above parallel (meV a primitive cell)  gap (eV)
110/020/001  uudduddduudu  -10.475                                0.00
101/010/002  udddddduuuuu  -10.335                                0.00
100/020/001  udduddduuduu  -10.223                                0.00
110/020/001  uudddddduuuu  -10.186                                0.00
101/010/002  udddudduuudu  -10.151                                0.00
100/020/001  udduudduuddu  -9.613                                 0.00
110/020/001  uuduuudduddd  -9.227                                 0.00
100/010/001  ududud        -9.140                                 0.00
110/020/001  udddddduuuuu  -8.992                                 0.00
100/010/001  ududuu        -8.962                                 0.00
101/010/002  ududddduduuu  -8.959                                 0.00
110/020/001  uuuudddddduu  -8.893                                 0.00
100/010/001  udduud        -8.806                                 0.00
100/010/001  ududdu        -8.774                                 0.00

The order that is called the lowest from here on, polymorph F2
uudduddduudu in 110/020/001

Heisenberg fit, E = −Σ J s·s′ over pairs of unit spins within 7.0 Å, polymorph F2: 42 orders, rms energy 8.040 meV, rms miss of an order that is left out 0.779 meV
pair   distance (Å)  pairs a cell  J (meV)         error (meV)
Er–Er  4.10–4.10     1             -0.167          0.133
Er–Er  4.23–4.23     6             -0.163          0.022
Er–Er  4.34–4.34     1             -0.215          0.132
Er–Er  4.39–4.39     2             -0.135          0.072
Er–Er  4.56–4.56     1             -0.213          0.138
Er–Er  4.65–4.65     1             -0.083          0.137
Er–Er  5.50–5.50     2             -0.217          0.098
Er–Er  5.65–5.65     2             -0.255          0.070
Er–Er  5.70–5.72     3             -0.221          0.062
Er–Er  5.72–5.72     1             -0.188          0.149
Er–Er  5.87–5.88     4             -0.177          0.065
Er–Er  5.89–5.90     4             -0.317          0.048
Er–Er  6.06–6.06     2             -0.133          0.064
Er–Er  6.22–6.22     2             -0.344          0.066
Er–Er  6.29–6.29     2             -0.336          0.066
Er–Er  6.86–6.86     1             not determined

Our DFT code, HSE06, polymorph F2, the lowest order, run in supercell 110/020/001
Crystal: 48 atoms, lattice volume = 1481.305 Å³
Magnetization: 0.0000 μB (402.0000 up, 402.0000 down)
Absolute magnetization: 37.2341 μB (∫|ρ↑−ρ↓|, with the PAW one-centre terms)
E sigma→0 (E₀):  -567834.577464 eV

Our DFT code, HSE06, polymorph F2, a rival (uudddddduuuu in 110/020/001), run in supercell 110/020/001
Crystal: 48 atoms, lattice volume = 1481.305 Å³
Magnetization: 0.0000 μB (402.0000 up, 402.0000 down)
Absolute magnetization: 37.2093 μB (∫|ρ↑−ρ↓|, with the PAW one-centre terms)
E sigma→0 (E₀):  -567834.576343 eV

Classical Monte Carlo on the fitted couplings, without anisotropy, polymorph F2. Those that aren't determined keep the damped fit's own values. The order parameter m is the root of the spins' share in their strongest wavevector, and the other columns are the largest cell's. χ is from the net moment's mean square with nothing subtracted, so in a cell with a net moment it grows with the cell
T (K)  m, 384 spins  m, 1728 spins  m, 3456 spins  C (k_B a spin)  χ (μB/T a spin)  net moment / saturation  wavevector
0.693  0.730         0.706          0.611          1.15            0.181            0.004                    0 0.5 0
0.919  0.719         0.613          0.638          1.88            0.172            0.004                    0 0.5 0
1.22   0.670         0.643          0.647          1.17            0.187            0.005                    0 0.5 0
1.62   0.586         0.558          0.558          1.11            0.172            0.006                    0 0.5 0
2      0.461         0.399          0.404          1.44            0.171            0.006                    0 0.5 0
2.66   0.265         0.142          0.108          0.69            0.164            0.007                    0 0.375 0
3.53   0.236         0.124          0.091          0.45            0.165            0.008                    0 0.5 0.25
4.68   0.228         0.118          0.086          0.26            0.162            0.010                    0.5 0.5 0.25

Peaks in that Monte Carlo, polymorph F2
spins  peak of m's variance (K)  maximum of smoothed C (K)  its height (k_B a spin)
384    2.15                      0.601                      1.61
1728   2.12                      1.14                       1.49
3456   2.17                      0.987                      1.76
peak of m's variance for 8 sets of couplings drawn from the fit's errors, each cooled through half as many temperatures, 384 spins (K): 1.61, 2.31, 2.65, 1.6, 2.06, 2.37, 2.47, 2.65
their standard deviation (K): 0.42
m at the lowest temperature (0.257 K), from the smallest cell to the largest: 0.689, 0.818, 0.747
the largest cell's strongest wavevector at the 32 temperatures below the peak: 0 0.5 0 at 18; 0.444 0 0.75 at 14
its highest m there: 0.747

The lowest order after its own relaxation in r²SCAN+U+D4, polymorph F2. A supercell has its own k-mesh, so this energy doesn't compare with the primitive cell's
state         atoms  volume (Å³ an atom)  space group  E (eV)         gap (eV)  moments (μB)
lowest order  48     30.834               Cm           -568371.62473  0.0       Er |m| 3.06 to 3.08

On the structure relaxed in r2SCAN+D4 with a U on the f shells, polymorph F2 (48 atoms, Cm, 30.834 Å³ an atom). The gaps are between the points of a coarse k-mesh, and so are upper limits
method and order                                    E (eV)         gap (eV)  net moment (μB)  moments (μB)
r2SCAN+D4 with a U on the f shells, lowest order    -568371.53131  0.0       0.0              Er |m| 3.06 to 3.08
r2SCAN+D4 with a U on the f shells, parallel spins  -568371.51058  0.0       36.29            Er |m| 3.05 to 3.06
HSE06+D4, lowest order                              -567855.1719   0.0       0.01             Er |m| 3.03 to 3.04

The lowest order's own cell after that relaxation, and its moments over 0.3 μB, polymorph F2
a =   0.0001   8.4648   0.0010  (Å; length 8.465)
b =   1.5276   4.2311 -10.3304  (Å; length 11.267)
c = -16.9247   2.1160  -0.0004  (Å; length 17.056)
element  fractional position   moment (μB)
Er       0.5350 0.4653 0.9306  +3.07
Er       0.5727 0.2745 0.1614  +3.07
Er       0.5518 0.7892 0.2154  -3.06
Er       0.5847 0.6215 0.4193  -3.07
Er       0.6110 0.0911 0.3753  +3.07
Er       0.3908 0.8901 0.6575  -3.08
Er       0.0350 0.4653 0.9306  -3.07
Er       0.0727 0.2745 0.1614  -3.07
Er       0.0518 0.7892 0.2154  +3.06
Er       0.0847 0.6215 0.4193  +3.07
Er       0.1110 0.0911 0.3753  -3.07
Er       0.8909 0.8901 0.6575  +3.08

### Limits

An order is the lowest only among the collinear ones that were tried, and on the one state of the open shells that they started from. Any temperature is for classical spins with fitted couplings. For an open f shell that isn't half filled, those leave out the shell's large anisotropy, and the temperature is no prediction.

## Charges and bonding of Er3Bi8Sb in polymorph F2

Values are weighted means over 3 orderings of this polymorph, ordering F2-20 (Cm) (65%), ordering F2-1 (Cm) (33%) and ordering F2-169 (P1) (2%), which together stand for 100% of its weight at 300 K. Each one's share includes the orderings that it stands for, which have no DFT of their own.

Bader's analysis divides space at the surfaces across which the electron density has no gradient, so that each nucleus has a basin. The basins were found in the density of all electrons, rebuilt from the projector-augmented waves, with the weights of Yu and Trinkle in critic2. The smooth valence density was then added up in them, since a grid can't resolve the cusps at the nuclei.

### Ordering F2-20 (Cm)

The cell has 24 atoms, and these vectors in Å, which fix the axes x, y and z and all fractional coordinates: a₁ = (0.0000, 4.2255, 0.0000); a₂ = (-1.5618, 0.0000, 10.3167); a₃ = (16.8966, -2.1128, 0.0273). The 4f electrons of Er are kept in the core, so their levels, moments and transitions are left out. The density is that of r²SCAN+rVV10 in VASP at 600 eV, on an 8×4×2 mesh of k-points, and is tabulated on a grid of 64×150×250 points.

```
       N       E                     dE             d eps       ncg     rms          rms(c)
DAV:   1    -0.118993692160E+04   -0.11899E+04   -0.59093E+00 20408   0.179E+01    0.234E+00
DAV:   2    -0.118998594944E+04   -0.49028E-01   -0.10145E+00 21904   0.117E+01    0.172E+00
DAV:   3    -0.119000939399E+04   -0.23445E-01   -0.45067E-01 25840   0.550E+00    0.138E+00
DAV:   4    -0.119002396735E+04   -0.14573E-01   -0.10213E-01 21936   0.249E+00    0.783E-01
DAV:   5    -0.119002946512E+04   -0.54978E-02   -0.38024E-02 24656   0.157E+00    0.115E-01
DAV:   6    -0.119003031356E+04   -0.84844E-03   -0.98112E-03 23776   0.799E-01    0.878E-02
DAV:   7    -0.119003065614E+04   -0.34258E-03   -0.33508E-03 24768   0.427E-01    0.621E-02
DAV:   8    -0.119003079507E+04   -0.13893E-03   -0.12541E-03 24088   0.209E-01    0.171E-02
DAV:   9    -0.119003083441E+04   -0.39338E-04   -0.42127E-04 17088   0.138E-01    0.102E-02
DAV:  10    -0.119003084927E+04   -0.14866E-04   -0.17342E-04 11960   0.774E-02    0.469E-03
DAV:  11    -0.119003085476E+04   -0.54865E-05   -0.74603E-05 11048   0.622E-02    0.287E-03
DAV:  12    -0.119003085579E+04   -0.10326E-05   -0.32038E-05 10008   0.439E-02
   1 F= -.11900309E+04 E0= -.11900162E+04  d E =-.292119E-01
```

This is critic2's table, with the atoms in order of atomic number. Volumes are in bohr³, each of 0.14818 Å³. The last column has the valence electrons in each basin, and the columns cp, ncp and mult, which label the sites, aren't used. Nor are Pop and Lap, the sums of the whole density and its Laplacian, which the cusps spoil.

```
* Integrated atomic properties
# Integrable properties 1 to 4
# Id   cp   ncp   Name  Z   mult     Volume            Pop             Lap          electrons
  1    1    1      Sb   51  --   2.38311592E+02  5.09550087E+01 -1.47956757E+00  1.62555358E+01
  2    2    2      Sb   51  --   2.37162636E+02  5.35738980E+01  7.12295538E-02  1.59420073E+01
  3    3    3      Er   68  --   1.26887236E+02  6.58693611E+01  4.99566720E-01  7.52519001E+00
  4    4    4      Er   68  --   1.22281943E+02  6.40044133E+01 -8.19017683E-02  7.53183720E+00
  5    5    5      Er   68  --   1.20209302E+02  6.65693518E+01 -1.01924021E+00  7.53076675E+00
  6    6    6      Er   68  --   1.19880887E+02  6.25273074E+01  1.50206772E-01  7.48590066E+00
  7    7    7      Er   68  --   1.23386406E+02  6.48874622E+01  9.24262745E-01  7.53579630E+00
  8    8    8      Er   68  --   1.25306750E+02  7.03933976E+01  5.12009083E-01  7.51855070E+00
  9    9    9      Bi   83  --   2.28629197E+02  9.55983459E+01 -1.34764323E+00  1.68636485E+01
  10   10   10     Bi   83  --   2.17454454E+02  7.84080794E+01  1.70976180E-02  1.77393907E+01
  11   11   11     Bi   83  --   2.42082604E+02  7.67683582E+01  7.42275936E-01  1.73084634E+01
  12   12   12     Bi   83  --   2.35075821E+02  8.39474778E+01  5.38068577E-01  1.71616446E+01
  13   13   13     Bi   83  --   2.60651751E+02  7.74189493E+01  7.29981557E-02  1.74654321E+01
  14   14   14     Bi   83  --   2.44112619E+02  7.67986775E+01 -1.37273391E+00  1.78268661E+01
  15   15   15     Bi   83  --   2.46179156E+02  8.17891384E+01 -2.73153914E-01  1.79445589E+01
  16   16   16     Bi   83  --   2.11224929E+02  7.82517965E+01  3.71533946E-01  1.75007544E+01
  17   17   17     Bi   83  --   2.34440114E+02  9.63123957E+01 -5.19755121E-01  1.72525981E+01
  18   18   18     Bi   83  --   2.45087541E+02  8.31684407E+01  7.70046997E-01  1.74732906E+01
  19   19   19     Bi   83  --   2.20910115E+02  7.63903358E+01 -1.52488001E+00  1.67809147E+01
  20   20   20     Bi   83  --   2.46226593E+02  8.31275037E+01 -1.19317968E+00  1.74478389E+01
  21   21   21     Bi   83  --   2.55828222E+02  7.70078101E+01  7.51879264E-01  1.74628538E+01
  22   22   22     Bi   83  --   2.44115804E+02  1.02206787E+02  5.77393554E-02  1.74423853E+01
  23   23   23     Bi   83  --   2.08892428E+02  8.20924221E+01  2.78770946E+00  1.74746996E+01
  24   24   24     Bi   83  --   2.17559600E+02  8.20067740E+01  5.45431258E-01  1.75290767E+01
------------------------------------------------------------------------------------------------
  Sum                            4.97189770E+03  1.83007349E+03 -2.51701993E-11  3.56000001E+02
```

critic2 took 5.4 s, reading the grids included, with 16 threads (AMD EPYC).

The basins hold 356.000 of the cell's 356 valence electrons, and fill 736.76 of its 736.76 Å³. An atom's charge is the valence count that the calculation gives it, less the electrons N in its basin. Its radius is that of a sphere of the basin's volume.

| Site | Atoms | Fractional position | Valence | N | Charge (e) | Volume (Å³) | Radius (Å) |
| --- | --- | --- | --- | --- | --- | --- | --- |
| Er1 | 1 | 0.535 0.533 0.069 | 9 | 7.525 | +1.475 | 18.80 | 1.65 |
| Er2 | 1 | 0.420 0.717 0.841 | 9 | 7.532 | +1.468 | 18.12 | 1.63 |
| Er3 | 1 | 0.892 0.209 0.784 | 9 | 7.531 | +1.469 | 17.81 | 1.62 |
| Er4 | 1 | 0.788 0.376 0.576 | 9 | 7.486 | +1.514 | 17.76 | 1.62 |
| Er5 | 1 | 0.309 0.907 0.618 | 9 | 7.536 | +1.464 | 18.28 | 1.63 |
| Er6 | 1 | 0.672 0.122 0.345 | 9 | 7.519 | +1.481 | 18.57 | 1.64 |
| Bi1 | 1 | 0.530 0.892 0.060 | 17 | 16.864 | +0.136 | 33.88 | 2.01 |
| Bi2 | 1 | 0.882 0.509 0.765 | 17 | 17.739 | -0.739 | 32.22 | 1.97 |
| Bi3 | 1 | 0.441 0.044 0.882 | 17 | 17.308 | -0.308 | 35.87 | 2.05 |
| Bi4 | 1 | 0.614 0.805 0.228 | 17 | 17.162 | -0.162 | 34.83 | 2.03 |
| Bi5 | 1 | 0.999 0.284 0.998 | 17 | 17.465 | -0.465 | 38.62 | 2.10 |
| Bi6 | 1 | 0.991 0.695 0.982 | 17 | 17.827 | -0.827 | 36.17 | 2.05 |
| Bi7 | 1 | 0.882 0.894 0.764 | 17 | 17.945 | -0.945 | 36.48 | 2.06 |
| Bi8 | 1 | 0.443 0.406 0.887 | 17 | 17.501 | -0.501 | 31.30 | 1.96 |
| Bi9 | 1 | 0.594 0.299 0.187 | 17 | 17.253 | -0.253 | 34.74 | 2.02 |
| Bi10 | 1 | 0.110 0.583 0.220 | 17 | 17.473 | -0.473 | 36.32 | 2.05 |
| Bi11 | 1 | 0.680 0.470 0.360 | 17 | 16.781 | +0.219 | 32.74 | 1.98 |
| Bi12 | 1 | 0.762 0.695 0.524 | 17 | 17.448 | -0.448 | 36.49 | 2.06 |
| Bi13 | 1 | 0.205 0.904 0.410 | 17 | 17.463 | -0.463 | 37.91 | 2.08 |
| Bi14 | 1 | 0.096 0.080 0.192 | 17 | 17.442 | -0.442 | 36.17 | 2.05 |
| Bi15 | 1 | 0.761 0.059 0.523 | 17 | 17.475 | -0.475 | 30.95 | 1.95 |
| Bi16 | 1 | 0.320 0.607 0.640 | 17 | 17.529 | -0.529 | 32.24 | 1.97 |
| Sb1 | 1 | 0.327 0.214 0.654 | 15 | 16.256 | -1.256 | 35.31 | 2.04 |
| Sb2 | 1 | 0.216 0.314 0.433 | 15 | 15.942 | -0.942 | 35.14 | 2.03 |

For an error bar the charges were found again in r²SCAN with lighter settings: 500 eV, a 6×3×2 mesh, a grid of 50×128×216 points and no rVV10.

```
* Integrated atomic properties
# Integrable properties 1 to 4
# Id   cp   ncp   Name  Z   mult     Volume            Pop             Lap          electrons
  1    1    1      Sb   51  --   2.38067877E+02  4.96707134E+01  3.71976562E-01  1.62523619E+01
  2    2    2      Sb   51  --   2.36597627E+02  5.06173974E+01  1.42419171E-01  1.59407759E+01
  3    3    3      Er   68  --   1.27225435E+02  6.88956030E+01 -9.94282270E-01  7.52806907E+00
  4    4    4      Er   68  --   1.22419046E+02  6.64439173E+01 -2.48197441E-01  7.53184519E+00
  5    5    5      Er   68  --   1.20359277E+02  6.04979794E+01 -5.15029828E+00  7.53300570E+00
  6    6    6      Er   68  --   1.20009084E+02  6.10023846E+01  2.03904211E+00  7.48639676E+00
  7    7    7      Er   68  --   1.23619720E+02  6.15211279E+01 -3.00722329E+00  7.53847017E+00
  8    8    8      Er   68  --   1.25640776E+02  5.94114766E+01  5.02427448E-01  7.52116004E+00
  9    9    9      Bi   83  --   2.29332986E+02  7.65836250E+01 -2.83575529E-01  1.68666661E+01
  10   10   10     Bi   83  --   2.17350759E+02  1.02549125E+02  4.71058412E+00  1.77344228E+01
  11   11   11     Bi   83  --   2.42240780E+02  7.65894626E+01  3.21861447E-01  1.73087340E+01
  12   12   12     Bi   83  --   2.35632628E+02  7.97054074E+01 -4.27881346E-02  1.71721487E+01
  13   13   13     Bi   83  --   2.60148317E+02  7.65091007E+01  2.62822142E-01  1.74548901E+01
  14   14   14     Bi   83  --   2.43535874E+02  7.84987758E+01 -1.54985179E+00  1.78257253E+01
  15   15   15     Bi   83  --   2.45762723E+02  7.93495564E+01  8.81899992E-01  1.79413336E+01
  16   16   16     Bi   83  --   2.11411687E+02  7.84819567E+01 -2.72541288E-01  1.75044949E+01
  17   17   17     Bi   83  --   2.34879413E+02  7.62473080E+01  1.30491767E+00  1.72598810E+01
  18   18   18     Bi   83  --   2.44398792E+02  7.65147394E+01  1.39109329E+00  1.74705361E+01
  19   19   19     Bi   83  --   2.21631294E+02  8.12277698E+01 -3.07594099E+00  1.67845149E+01
  20   20   20     Bi   83  --   2.46192663E+02  1.12721476E+02  3.12799512E+00  1.74451549E+01
  21   21   21     Bi   83  --   2.55471158E+02  7.64451603E+01  6.94820673E-01  1.74527148E+01
  22   22   22     Bi   83  --   2.43479852E+02  7.77981776E+01 -3.36066169E-01  1.74389192E+01
  23   23   23     Bi   83  --   2.08998985E+02  8.05740070E+01 -5.60076326E+00  1.74784255E+01
  24   24   24     Bi   83  --   2.17490949E+02  8.32630267E+01  4.80966868E+00  1.75293492E+01
------------------------------------------------------------------------------------------------
  Sum                            4.97189770E+03  1.79111927E+03  3.74154041E-11  3.55999996E+02
```

critic2 took 4.3 s, reading the grids included, with 16 threads (AMD EPYC).

The error bar is the size of the change in each element's mean. It covers the settings, but neither the functional nor the choice of how to divide space.

| Element | First run (e) | Lighter settings (e) | ± |
| --- | --- | --- | --- |
| Er | +1.479 | +1.477 | 0.002 |
| Bi | -0.417 | -0.417 | 0.000 |
| Sb | -1.099 | -1.097 | 0.002 |

Hirshfeld's rule divides space otherwise. It shares the density at each point among the atoms in proportion to their free, neutral densities, and usually gives smaller charges. Here it was applied to the smooth valence density of the first run.

```
* Integrated atomic properties
# Integrable properties 1 to 4
# Id   cp   ncp   Name  Z   mult     Volume            Pop             Lap          electrons
  1    1    1      Sb   51  --   1.87125676E+02  4.99746963E+01 -6.30252014E-01  1.52496337E+01
  2    2    2      Sb   51  --   1.95837759E+02  5.28307652E+01 -4.87851785E-01  1.51814817E+01
  3    3    3      Er   68  --   1.96483972E+02  6.71023257E+01  1.18609800E+00  8.78959089E+00
  4    4    4      Er   68  --   1.87296262E+02  6.52219516E+01  1.18348040E+00  8.78487865E+00
  5    5    5      Er   68  --   1.84010264E+02  6.78012048E+01  1.07162884E+00  8.79888144E+00
  6    6    6      Er   68  --   1.85282587E+02  6.37766226E+01  1.10886576E+00  8.77002107E+00
  7    7    7      Er   68  --   1.88187163E+02  6.61008590E+01  1.11389744E+00  8.78350178E+00
  8    8    8      Er   68  --   1.94324151E+02  7.16368327E+01  1.13171053E+00  8.79437530E+00
  9    9    9      Bi   83  --   2.33761876E+02  9.56534138E+01 -3.09699707E-02  1.69164557E+01
  10   10   10     Bi   83  --   1.90690021E+02  7.78154191E+01 -5.41319950E-01  1.71288819E+01
  11   11   11     Bi   83  --   2.25674540E+02  7.64779367E+01 -3.22052226E-01  1.70082101E+01
  12   12   12     Bi   83  --   2.24937927E+02  8.37827399E+01 -1.91819828E-01  1.69934067E+01
  13   13   13     Bi   83  --   2.35218674E+02  7.70325235E+01 -3.57784498E-01  1.70724633E+01
  14   14   14     Bi   83  --   2.07608476E+02  7.61460482E+01 -5.80067284E-01  1.71572209E+01
  15   15   15     Bi   83  --   2.03217989E+02  8.10139022E+01 -6.91770829E-01  1.71495767E+01
  16   16   16     Bi   83  --   1.91992291E+02  7.78279303E+01 -4.34452270E-01  1.70618875E+01
  17   17   17     Bi   83  --   2.21419898E+02  9.60853497E+01 -2.37532432E-01  1.70200394E+01
  18   18   18     Bi   83  --   2.22443533E+02  8.28056387E+01 -3.15757994E-01  1.71034646E+01
  19   19   19     Bi   83  --   2.29684596E+02  7.64926664E+01 -4.95724507E-02  1.68808732E+01
  20   20   20     Bi   83  --   2.24923463E+02  8.27532685E+01 -3.52788652E-01  1.70648459E+01
  21   21   21     Bi   83  --   2.31978669E+02  7.66293728E+01 -3.53033113E-01  1.70771824E+01
  22   22   22     Bi   83  --   2.23110622E+02  1.01865636E+02 -2.99839531E-01  1.70944611E+01
  23   23   23     Bi   83  --   1.91108283E+02  8.16876514E+01 -4.63479375E-01  1.70523203E+01
  24   24   24     Bi   83  --   1.95579009E+02  8.15587381E+01 -4.55336764E-01  1.70663469E+01
------------------------------------------------------------------------------------------------
  Sum                            4.97189770E+03  1.83007349E+03  1.79929738E-09  3.56000001E+02
```

critic2 took 10.8 s, reading the grids included, with 16 threads (AMD EPYC).

| Element | Valence | Mean N | Hirshfeld charge (e) | Bader charge (e) |
| --- | --- | --- | --- | --- |
| Er | 9 | 8.787 | +0.213 | +1.479 |
| Bi | 17 | 17.053 | -0.053 | -0.417 |
| Sb | 15 | 15.216 | -0.216 | -1.099 |

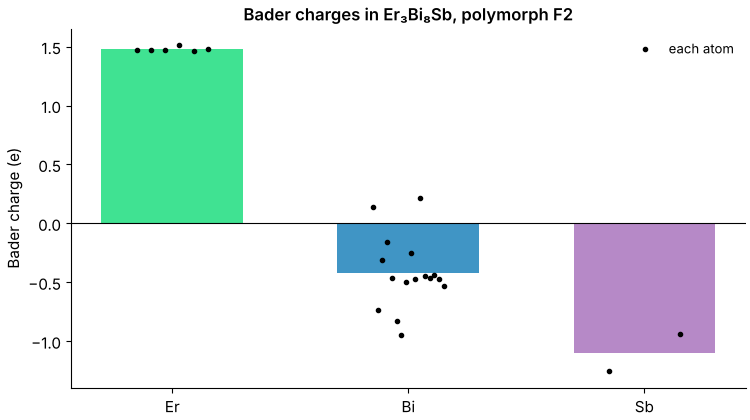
Ordering F2-20 (Cm). The Bader charge of each atom (dots) and each element's mean (bars).

Neighbours are pairs with no third atom in the sphere that they span, and within 1.2 times either atom's nearest distance, with each distance scaled by the two covalent radii. A contact with under a fifth of the density of the densest one between the same elements is left out, as is one whose line dips twice. Along each pair's straight line the density of all electrons was interpolated, and its least value found. That lies close to the bond critical point of an unbent bond. It is low where closed shells touch, and higher where electrons are shared. Its place divides the distance into two radii.

| Pair | Distance (Å) | In the cell | Least density (e/Å³) | First radius (Å) | Second radius (Å) |
| --- | --- | --- | --- | --- | --- |
| Bi11–Sb2 | 3.046 | 2 | 0.283 | 1.52 | 1.52 |
| Bi1–Bi6 | 3.097 | 2 | 0.268 | 1.55 | 1.55 |
| Bi1–Bi4 | 3.114 | 1 | 0.269 | 1.56 | 1.56 |
| Bi12–Bi16 | 3.114 | 2 | 0.255 | 1.56 | 1.56 |
| Bi14–Bi9 | 3.124 | 2 | 0.257 | 1.56 | 1.56 |
| Bi10–Bi4 | 3.127 | 2 | 0.257 | 1.56 | 1.56 |
| Bi13–Bi15 | 3.133 | 2 | 0.251 | 1.57 | 1.57 |
| Bi3–Bi7 | 3.157 | 2 | 0.238 | 1.55 | 1.61 |
| Bi11–Bi9 | 3.183 | 1 | 0.240 | 1.59 | 1.59 |
| Bi5–Bi8 | 3.212 | 2 | 0.222 | 1.61 | 1.61 |
| Bi2–Bi8 | 3.243 | 2 | 0.207 | 1.62 | 1.62 |
| Bi16–Bi2 | 3.256 | 2 | 0.200 | 1.63 | 1.63 |
| Bi11–Bi12 | 3.360 | 1 | 0.176 | 1.65 | 1.71 |
| Bi1–Bi14 | 3.468 | 2 | 0.142 | 1.70 | 1.77 |
| Bi10–Bi11 | 3.495 | 2 | 0.137 | 1.78 | 1.71 |
| Bi1–Bi3 | 3.599 | 1 | 0.122 | 1.76 | 1.84 |
| Bi14–Bi4 | 3.680 | 2 | 0.104 | 1.84 | 1.84 |
| Er3–Sb1 | 3.056 | 2 | 0.234 | 1.41 | 1.65 |
| Er4–Sb1 | 3.118 | 2 | 0.215 | 1.43 | 1.68 |
| Er6–Sb2 | 3.133 | 2 | 0.202 | 1.44 | 1.69 |
| Er5–Sb1 | 3.168 | 1 | 0.205 | 1.46 | 1.71 |
| Er4–Sb2 | 3.206 | 2 | 0.174 | 1.47 | 1.73 |
| Er2–Bi2 | 3.164 | 2 | 0.210 | 1.46 | 1.71 |
| Er6–Bi15 | 3.172 | 1 | 0.183 | 1.46 | 1.71 |
| Er1–Bi8 | 3.176 | 1 | 0.189 | 1.46 | 1.72 |
| Er3–Bi2 | 3.192 | 1 | 0.189 | 1.47 | 1.72 |
| Er1–Bi6 | 3.202 | 2 | 0.184 | 1.44 | 1.76 |
| Er5–Bi16 | 3.208 | 1 | 0.177 | 1.48 | 1.73 |
| Er2–Bi7 | 3.209 | 2 | 0.182 | 1.44 | 1.76 |
| Er5–Bi15 | 3.209 | 2 | 0.176 | 1.44 | 1.76 |
| Er2–Bi6 | 3.221 | 2 | 0.175 | 1.45 | 1.77 |
| Er3–Bi7 | 3.251 | 1 | 0.170 | 1.50 | 1.76 |
| Er3–Bi8 | 3.258 | 2 | 0.162 | 1.47 | 1.79 |
| Er4–Bi16 | 3.266 | 2 | 0.162 | 1.47 | 1.80 |
| Er5–Bi7 | 3.269 | 2 | 0.156 | 1.47 | 1.80 |
| Er4–Bi2 | 3.280 | 1 | 0.166 | 1.48 | 1.80 |
| Er5–Bi12 | 3.288 | 2 | 0.166 | 1.48 | 1.81 |
| Er1–Bi10 | 3.290 | 2 | 0.166 | 1.48 | 1.81 |
| Er4–Bi15 | 3.300 | 1 | 0.148 | 1.48 | 1.81 |
| Er6–Bi14 | 3.306 | 2 | 0.162 | 1.49 | 1.82 |
| Er3–Bi3 | 3.317 | 2 | 0.155 | 1.49 | 1.82 |
| Er1–Bi9 | 3.374 | 1 | 0.132 | 1.52 | 1.86 |
| Er2–Bi3 | 3.382 | 1 | 0.144 | 1.52 | 1.86 |
| Er6–Bi13 | 3.405 | 2 | 0.145 | 1.53 | 1.87 |
| Er2–Bi16 | 3.415 | 1 | 0.127 | 1.54 | 1.88 |
| Er1–Bi5 | 3.425 | 2 | 0.137 | 1.54 | 1.88 |
| Er2–Bi8 | 3.450 | 1 | 0.121 | 1.55 | 1.90 |
| Er6–Bi9 | 3.452 | 1 | 0.122 | 1.55 | 1.90 |
| Er5–Bi13 | 3.504 | 1 | 0.124 | 1.58 | 1.93 |
| Er4–Bi12 | 3.567 | 1 | 0.116 | 1.61 | 1.96 |
| Er3–Bi5 | 3.583 | 1 | 0.109 | 1.61 | 1.97 |
| Er6–Bi4 | 3.584 | 1 | 0.092 | 1.58 | 2.01 |
| Er1–Bi4 | 3.608 | 1 | 0.099 | 1.62 | 1.98 |
| Er6–Bi11 | 3.611 | 1 | 0.096 | 1.62 | 1.99 |
| Er1–Bi1 | 3.776 | 1 | 0.083 | 1.66 | 2.11 |
| Er2–Bi1 | 3.873 | 1 | 0.069 | 1.74 | 2.13 |
| Er4–Bi11 | 3.925 | 1 | 0.064 | 1.77 | 2.16 |
| Er3–Er4 | 4.148 | 1 | 0.082 | 2.16 | 1.99 |
| Er1–Er1 | 4.226 | 1 | 0.071 | 2.11 | 2.11 |
| Er2–Er2 | 4.226 | 1 | 0.074 | 2.11 | 2.11 |
| Er3–Er3 | 4.226 | 1 | 0.077 | 2.11 | 2.11 |
| Er4–Er4 | 4.226 | 1 | 0.074 | 2.11 | 2.11 |
| Er5–Er5 | 4.226 | 1 | 0.073 | 2.11 | 2.11 |
| Er6–Er6 | 4.226 | 1 | 0.071 | 2.11 | 2.11 |

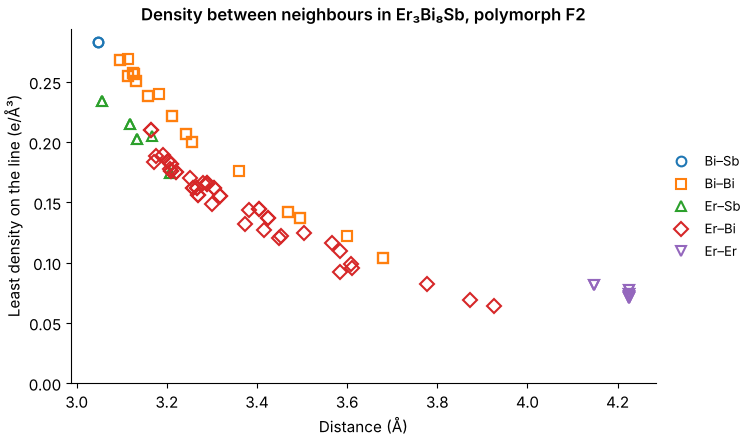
Ordering F2-20 (Cm). The least electron density on the straight line between each pair of neighbours, against their distance.

This is the density in e/Å³ along the densest contact of each pair of elements, against the share of the way from the first atom to the second.

| Share | Bi–Sb, 3.05 Å | Bi–Bi, 3.11 Å | Er–Sb, 3.06 Å | Er–Bi, 3.16 Å | Er–Er, 4.15 Å |
| --- | --- | --- | --- | --- | --- |
| 0.15 | 18.7 | 17.6 | 15.3 | 13.3 | 5.06 |
| 0.20 | 6.95 | 6.34 | 5.42 | 4.8 | 1.6 |
| 0.25 | 2.53 | 2.29 | 2.37 | 2.04 | 0.494 |
| 0.30 | 1.08 | 0.989 | 1.04 | 0.862 | 0.184 |
| 0.35 | 0.58 | 0.543 | 0.49 | 0.407 | 0.105 |
| 0.40 | 0.384 | 0.363 | 0.291 | 0.249 | 0.0863 |
| 0.45 | 0.304 | 0.288 | 0.236 | 0.21 | 0.0825 |
| 0.50 | 0.283 | 0.269 | 0.244 | 0.224 | 0.0817 |
| 0.55 | 0.3 | 0.292 | 0.289 | 0.274 | 0.0818 |
| 0.60 | 0.357 | 0.369 | 0.371 | 0.369 | 0.085 |
| 0.65 | 0.476 | 0.549 | 0.51 | 0.551 | 0.103 |
| 0.70 | 0.786 | 0.992 | 0.821 | 0.96 | 0.182 |
| 0.75 | 1.76 | 2.28 | 1.77 | 2.13 | 0.49 |
| 0.80 | 5.37 | 6.33 | 5.28 | 5.89 | 1.59 |
| 0.85 | 16.9 | 17.6 | 16.7 | 16.8 | 5.06 |

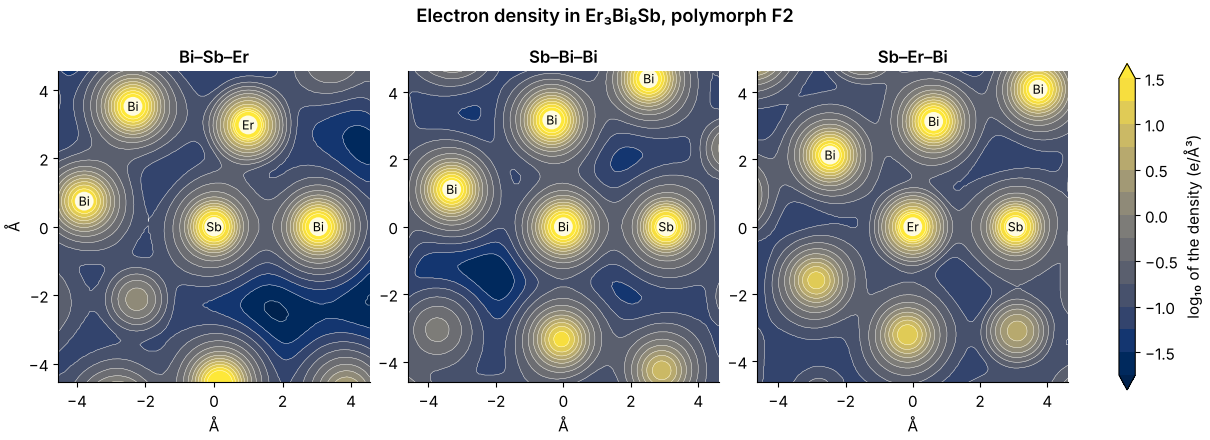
Ordering F2-20 (Cm). The density of all electrons in planes through Bi–Sb–Er, Sb–Bi–Bi and Sb–Er–Bi, with contours a quarter of a decade apart. Atoms within 0.35 Å of a plane are labelled.

The electron localisation function, ELF, is near 1 where electrons pair, 0.5 in a uniform gas, and near 0 between closed shells. It was found from the smooth valence orbitals on a grid of 28×64×108 points, so it is only qualitative near a nucleus, and means nothing inside the cores. These are its values along the same lines.

| Share | Bi–Sb | Bi–Bi | Er–Sb | Er–Bi | Er–Er |
| --- | --- | --- | --- | --- | --- |
| 0.25 | 0.33 | 0.35 | 0.37 | 0.37 | 0.21 |
| 0.30 | 0.43 | 0.45 | 0.37 | 0.34 | 0.08 |
| 0.35 | 0.40 | 0.41 | 0.29 | 0.25 | 0.06 |
| 0.40 | 0.38 | 0.41 | 0.23 | 0.21 | 0.10 |
| 0.45 | 0.45 | 0.46 | 0.30 | 0.30 | 0.16 |
| 0.50 | 0.52 | 0.49 | 0.52 | 0.51 | 0.18 |
| 0.55 | 0.55 | 0.48 | 0.67 | 0.61 | 0.16 |
| 0.60 | 0.50 | 0.43 | 0.63 | 0.55 | 0.10 |
| 0.65 | 0.44 | 0.42 | 0.55 | 0.49 | 0.06 |
| 0.70 | 0.43 | 0.45 | 0.51 | 0.49 | 0.08 |
| 0.75 | 0.34 | 0.35 | 0.40 | 0.38 | 0.20 |

| Pair | Mean ELF where the density is least |
| --- | --- |
| Bi–Sb | 0.52 |
| Bi–Bi | 0.36 |
| Er–Sb | 0.32 |
| Er–Bi | 0.22 |
| Er–Er | 0.20 |

Its maxima above 0.6 that lie over 0.45 Å from every nucleus mark bonding pairs, lone pairs, or the closed outer shell of an anion or a cation. One this close to a heavy atom can lie inside its core. In a void with almost no density the function is unreliable. This is the highest beside each site.

| Nearest site | ELF | Fractional position | Distance (Å) | Next nearest | Its distance (Å) |
| --- | --- | --- | --- | --- | --- |
| Sb2 | 0.75 | 0.179 0.203 0.370 | 1.44 | Er6 | 2.27 |
| Sb1 | 0.71 | 0.464 0.297 0.611 | 1.38 | Er4 | 1.81 |
| Bi6 | 0.65 | 0.071 0.734 0.907 | 1.47 | Er2 | 1.96 |
| Bi15 | 0.65 | 0.786 0.969 0.583 | 1.49 | Er5 | 2.28 |
| Bi3 | 0.64 | 0.464 0.906 0.898 | 1.51 | Er2 | 2.07 |
| Bi7 | 0.63 | 0.036 0.797 0.806 | 1.44 | Er2 | 1.90 |
| Bi16 | 0.63 | 0.179 0.484 0.602 | 1.45 | Er4 | 1.96 |
| Bi10 | 0.63 | 0.036 0.547 0.130 | 1.52 | Er1 | 2.23 |
| Bi14 | 0.62 | 0.036 0.094 0.278 | 1.49 | Er6 | 2.02 |
| Bi8 | 0.62 | 0.464 0.516 0.954 | 1.49 | Er1 | 1.94 |
| Bi2 | 0.61 | 0.107 0.609 0.796 | 1.41 | Er2 | 1.76 |
| Bi9 | 0.60 | 0.571 0.391 0.130 | 1.47 | Er1 | 1.92 |

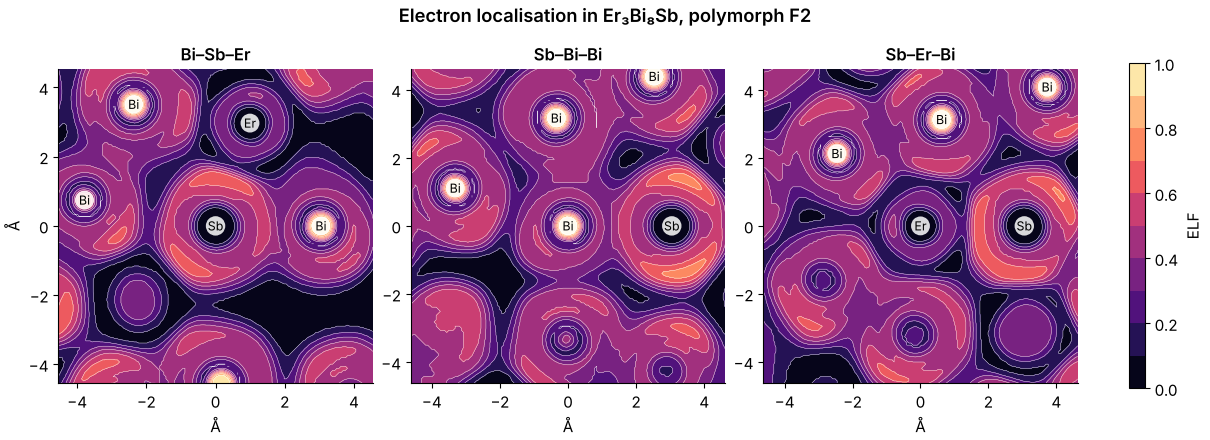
Ordering F2-20 (Cm). The electron localisation function of the valence electrons in planes through Bi–Sb–Er, Sb–Bi–Bi and Sb–Er–Bi. Atoms within 0.35 Å of a plane are labelled, and values inside their cores mean nothing. Any specks or ragged edges where the density is low are numerical noise.

VASP averages an electron's electrostatic energy in the smooth density over a small sphere round each nucleus. Between atoms of one element, a lower energy tends to bind the core electrons more tightly. It isn't a core level, which also feels exchange and correlation, and the true shape of the atom's own shells inside its sphere. So calculated core levels can split by more or less. These are VASP's values in eV, with the atoms in order of atomic number.

```
 average (electrostatic) potential at core
       1 -87.7108       2 -88.3261       3 -39.6998       4 -39.4620       5 -39.1876
       6 -39.3753       7 -39.4193       8 -39.5783       9 -63.3030      10 -62.3882
      11 -62.9443      12 -63.0525      13 -62.6164      14 -62.7018      15 -62.6897
      16 -62.7691      17 -62.9895      18 -62.7447      19 -63.4266      20 -62.5939
      21 -62.5198      22 -62.7418      23 -62.7849      24 -62.7437
```

| Site | Energy at the core (eV) | Below the element's mean (eV) | Madelung potential of the Bader charges (V) |
| --- | --- | --- | --- |
| Er1 | -39.700 | +0.25 | -9.12 |
| Er2 | -39.462 | +0.01 | -9.85 |
| Er3 | -39.188 | -0.27 | -9.82 |
| Er4 | -39.375 | -0.08 | -10.87 |
| Er5 | -39.419 | -0.03 | -9.39 |
| Er6 | -39.578 | +0.12 | -9.43 |
| Bi1 | -63.303 | +0.49 | -2.34 |
| Bi2 | -62.388 | -0.42 | +5.71 |
| Bi3 | -62.944 | +0.13 | +2.24 |
| Bi4 | -63.053 | +0.24 | -0.12 |
| Bi5 | -62.616 | -0.20 | +2.64 |
| Bi6 | -62.702 | -0.11 | +7.63 |
| Bi7 | -62.690 | -0.12 | +8.84 |
| Bi8 | -62.769 | -0.04 | +4.14 |
| Bi9 | -62.989 | +0.18 | +0.81 |
| Bi10 | -62.745 | -0.07 | +2.67 |
| Bi11 | -63.427 | +0.61 | -3.32 |
| Bi12 | -62.594 | -0.22 | +2.62 |
| Bi13 | -62.520 | -0.29 | +2.51 |
| Bi14 | -62.742 | -0.07 | +2.38 |
| Bi15 | -62.785 | -0.03 | +4.05 |
| Bi16 | -62.744 | -0.07 | +4.04 |
| Sb1 | -87.711 | -0.31 | +10.86 |
| Sb2 | -88.326 | +0.31 | +8.15 |

The Madelung potentials are Ewald sums over point charges at the other nuclei. A higher one binds electrons more tightly, but it leaves out the atom's own charge and the shapes of its neighbours, so it need not follow small shifts. Their energy, E = ½ Σ qV, is -2.93 eV per atom with the Bader charges.

### Ordering F2-1 (Cm)

The cell has 24 atoms, and these vectors in Å, which fix the axes x, y and z and all fractional coordinates: a₁ = (0.0000, 4.2361, 0.0000); a₂ = (-1.5253, 0.0000, 10.2975); a₃ = (16.8800, -2.1181, -0.0023). The 4f electrons of Er are kept in the core, so their levels, moments and transitions are left out. The density is that of r²SCAN+rVV10 in VASP at 600 eV, on an 8×4×2 mesh of k-points, and is tabulated on a grid of 64×150×250 points.

```
       N       E                     dE             d eps       ncg     rms          rms(c)
DAV:   1    -0.118996464179E+04   -0.11900E+04   -0.59504E+00 21176   0.178E+01    0.229E+00
DAV:   2    -0.119002777959E+04   -0.63138E-01   -0.10147E+00 23920   0.987E+00    0.185E+00
DAV:   3    -0.119005557889E+04   -0.27799E-01   -0.29385E-01 24984   0.447E+00    0.140E+00
DAV:   4    -0.119006779922E+04   -0.12220E-01   -0.83735E-02 22664   0.251E+00    0.569E-01
DAV:   5    -0.119006952244E+04   -0.17232E-02   -0.30128E-02 22528   0.172E+00    0.117E-01
DAV:   6    -0.119007083679E+04   -0.13144E-02   -0.12674E-02 24640   0.828E-01    0.782E-02
DAV:   7    -0.119007118750E+04   -0.35070E-03   -0.36031E-03 23592   0.446E-01    0.662E-02
DAV:   8    -0.119007133984E+04   -0.15235E-03   -0.13492E-03 24184   0.216E-01    0.345E-02
DAV:   9    -0.119007137825E+04   -0.38409E-04   -0.41975E-04 18144   0.135E-01    0.102E-02
DAV:  10    -0.119007139338E+04   -0.15124E-04   -0.17423E-04 11952   0.790E-02    0.584E-03
DAV:  11    -0.119007139752E+04   -0.41459E-05   -0.66262E-05 10832   0.594E-02
   1 F= -.11900714E+04 E0= -.11900566E+04  d E =-.295970E-01
```

This is critic2's table, with the atoms in order of atomic number. Volumes are in bohr³, each of 0.14818 Å³. The last column has the valence electrons in each basin, and the columns cp, ncp and mult, which label the sites, aren't used. Nor are Pop and Lap, the sums of the whole density and its Laplacian, which the cusps spoil.

```
* Integrated atomic properties
# Integrable properties 1 to 4
# Id   cp   ncp   Name  Z   mult     Volume            Pop             Lap          electrons
  1    1    1      Sb   51  --   2.42290544E+02  5.03219646E+01 -2.05657281E+00  1.61311112E+01
  2    2    2      Sb   51  --   2.36630342E+02  6.26552199E+01  9.18017976E-01  1.62687068E+01
  3    3    3      Er   68  --   1.27792454E+02  6.47845180E+01  3.10239352E+00  7.52149899E+00
  4    4    4      Er   68  --   1.21866631E+02  6.50848339E+01 -6.30412206E-01  7.51347402E+00
  5    5    5      Er   68  --   1.18836165E+02  6.57205734E+01 -1.68335434E+00  7.53037312E+00
  6    6    6      Er   68  --   1.20363499E+02  6.24242010E+01  1.80037117E+00  7.50562629E+00
  7    7    7      Er   68  --   1.22830337E+02  6.41494827E+01  1.66629869E+00  7.51124439E+00
  8    8    8      Er   68  --   1.26659507E+02  6.26737016E+01 -2.04042441E-01  7.53376418E+00
  9    9    9      Bi   83  --   2.27208473E+02  9.66603438E+01 -2.49644400E+00  1.68754695E+01
  10   10   10     Bi   83  --   2.16825449E+02  8.06272510E+01  8.31697389E-01  1.77264273E+01
  11   11   11     Bi   83  --   2.35067464E+02  7.96619927E+01  2.26280360E+00  1.72416307E+01
  12   12   12     Bi   83  --   2.35432470E+02  7.82733597E+01 -1.46740560E-01  1.71909803E+01
  13   13   13     Bi   83  --   2.59182857E+02  8.49484556E+01  3.59942325E+00  1.74544669E+01
  14   14   14     Bi   83  --   2.44674071E+02  7.89213373E+01  4.02123181E+00  1.78070034E+01
  15   15   15     Bi   83  --   2.11371392E+02  7.65648632E+01 -2.67009298E-01  1.74877489E+01
  16   16   16     Bi   83  --   2.34540093E+02  1.00854606E+02 -4.79292521E-01  1.72463391E+01
  17   17   17     Bi   83  --   2.44589351E+02  9.87945542E+01 -4.93057677E+00  1.74634845E+01
  18   18   18     Bi   83  --   2.26258455E+02  7.96072817E+01  5.17270296E-01  1.68419459E+01
  19   19   19     Bi   83  --   2.45565825E+02  7.69273310E+01 -5.81754048E-01  1.74090735E+01
  20   20   20     Bi   83  --   2.42046098E+02  9.29385863E+01 -6.58099852E+00  1.77976524E+01
  21   21   21     Bi   83  --   2.56568947E+02  8.36122568E+01  9.49267086E-01  1.74608706E+01
  22   22   22     Bi   83  --   2.43448757E+02  9.49036743E+01 -1.62303679E+00  1.74529747E+01
  23   23   23     Bi   83  --   2.10606328E+02  7.81219266E+01 -5.23227399E-01  1.74661551E+01
  24   24   24     Bi   83  --   2.18233311E+02  7.98798941E+01  2.53468693E+00  1.75619818E+01
------------------------------------------------------------------------------------------------
  Sum                            4.96888882E+03  1.85911221E+03 -3.02389225E-11  3.56000004E+02
```

critic2 took 4.8 s, reading the grids included, with 16 threads (AMD EPYC).

The basins hold 356.000 of the cell's 356 valence electrons, and fill 736.31 of its 736.31 Å³. An atom's charge is the valence count that the calculation gives it, less the electrons N in its basin. Its radius is that of a sphere of the basin's volume.

| Site | Atoms | Fractional position | Valence | N | Charge (e) | Volume (Å³) | Radius (Å) |
| --- | --- | --- | --- | --- | --- | --- | --- |
| Er1 | 1 | 0.535 0.535 0.069 | 9 | 7.521 | +1.479 | 18.94 | 1.65 |
| Er2 | 1 | 0.419 0.727 0.838 | 9 | 7.513 | +1.487 | 18.06 | 1.63 |
| Er3 | 1 | 0.892 0.211 0.785 | 9 | 7.530 | +1.470 | 17.61 | 1.61 |
| Er4 | 1 | 0.790 0.378 0.581 | 9 | 7.506 | +1.494 | 17.84 | 1.62 |
| Er5 | 1 | 0.313 0.909 0.626 | 9 | 7.511 | +1.489 | 18.20 | 1.63 |
| Er6 | 1 | 0.671 0.110 0.342 | 9 | 7.534 | +1.466 | 18.77 | 1.65 |
| Bi1 | 1 | 0.530 0.892 0.060 | 17 | 16.875 | +0.125 | 33.67 | 2.00 |
| Bi2 | 1 | 0.884 0.513 0.767 | 17 | 17.726 | -0.726 | 32.13 | 1.97 |
| Bi3 | 1 | 0.443 0.052 0.885 | 17 | 17.242 | -0.242 | 34.83 | 2.03 |
| Bi4 | 1 | 0.614 0.803 0.228 | 17 | 17.191 | -0.191 | 34.89 | 2.03 |
| Bi5 | 1 | 0.999 0.280 0.997 | 17 | 17.454 | -0.454 | 38.41 | 2.09 |
| Bi6 | 1 | 0.990 0.698 0.980 | 17 | 17.807 | -0.807 | 36.26 | 2.05 |
| Bi7 | 1 | 0.443 0.409 0.887 | 17 | 17.488 | -0.488 | 31.32 | 1.96 |
| Bi8 | 1 | 0.594 0.299 0.188 | 17 | 17.246 | -0.246 | 34.76 | 2.02 |
| Bi9 | 1 | 0.110 0.581 0.220 | 17 | 17.463 | -0.463 | 36.24 | 2.05 |
| Bi10 | 1 | 0.680 0.468 0.360 | 17 | 16.842 | +0.158 | 33.53 | 2.00 |
| Bi11 | 1 | 0.763 0.697 0.525 | 17 | 17.409 | -0.409 | 36.39 | 2.06 |
| Bi12 | 1 | 0.218 0.307 0.435 | 17 | 17.798 | -0.798 | 35.87 | 2.05 |
| Bi13 | 1 | 0.206 0.898 0.413 | 17 | 17.461 | -0.461 | 38.02 | 2.09 |
| Bi14 | 1 | 0.096 0.079 0.192 | 17 | 17.453 | -0.453 | 36.08 | 2.05 |
| Bi15 | 1 | 0.762 0.057 0.525 | 17 | 17.466 | -0.466 | 31.21 | 1.95 |
| Bi16 | 1 | 0.320 0.608 0.641 | 17 | 17.562 | -0.562 | 32.34 | 1.98 |
| Sb1 | 1 | 0.884 0.904 0.768 | 15 | 16.131 | -1.131 | 35.90 | 2.05 |
| Sb2 | 1 | 0.328 0.214 0.655 | 15 | 16.269 | -1.269 | 35.06 | 2.03 |

For an error bar the charges were found again in r²SCAN with lighter settings: 500 eV, a 6×3×2 mesh, a grid of 50×128×216 points and no rVV10.

```
* Integrated atomic properties
# Integrable properties 1 to 4
# Id   cp   ncp   Name  Z   mult     Volume            Pop             Lap          electrons
  1    1    1      Sb   51  --   2.41823074E+02  5.13395214E+01  1.46572812E-01  1.61279227E+01
  2    2    2      Sb   51  --   2.36367413E+02  4.86766348E+01  5.36447367E+00  1.62652055E+01
  3    3    3      Er   68  --   1.28168085E+02  6.25155587E+01 -7.43384858E-01  7.52487333E+00
  4    4    4      Er   68  --   1.21979149E+02  2.33888334E+02 -4.63422627E+01  7.51313800E+00
  5    5    5      Er   68  --   1.18999274E+02  6.14422852E+01 -5.52572122E-02  7.53281694E+00
  6    6    6      Er   68  --   1.20481756E+02  5.94993479E+01 -1.35462416E+00  7.50619018E+00
  7    7    7      Er   68  --   1.23071954E+02  6.26217498E+01 -3.33409345E+00  7.51385597E+00
  8    8    8      Er   68  --   1.27018366E+02  6.38472302E+01 -2.39256817E+00  7.53713502E+00
  9    9    9      Bi   83  --   2.27876047E+02  7.68551195E+01  2.20083487E-01  1.68779942E+01
  10   10   10     Bi   83  --   2.16724693E+02  7.97417381E+01 -2.31202706E+00  1.77214610E+01
  11   11   11     Bi   83  --   2.35324749E+02  7.94631095E+01 -3.52695205E+00  1.72432632E+01
  12   12   12     Bi   83  --   2.35984866E+02  7.80230564E+01 -3.50875235E-01  1.72006234E+01
  13   13   13     Bi   83  --   2.58658621E+02  7.82784991E+01  8.76068462E-01  1.74441823E+01
  14   14   14     Bi   83  --   2.44136366E+02  7.67426720E+01 -2.64029827E+00  1.78064841E+01
  15   15   15     Bi   83  --   2.11525080E+02  7.64593112E+01  4.96360299E+01  1.74906054E+01
  16   16   16     Bi   83  --   2.34962465E+02  7.63390886E+01  5.11488596E-01  1.72526531E+01
  17   17   17     Bi   83  --   2.43892668E+02  7.64800147E+01  5.19084638E-01  1.74606178E+01
  18   18   18     Bi   83  --   2.26869535E+02  1.01320768E+02  5.38542155E+00  1.68439337E+01
  19   19   19     Bi   83  --   2.45597276E+02  7.82352562E+01 -5.19375539E-01  1.74070908E+01
  20   20   20     Bi   83  --   2.41548893E+02  8.93197000E+01 -2.18713698E+00  1.77971541E+01
  21   21   21     Bi   83  --   2.56174652E+02  8.72937411E+01 -8.43668008E-01  1.74510898E+01
  22   22   22     Bi   83  --   2.42825427E+02  7.89394180E+01  1.43512822E-01  1.74501299E+01
  23   23   23     Bi   83  --   2.10740754E+02  8.11112712E+01 -1.66928182E+00  1.74698133E+01
  24   24   24     Bi   83  --   2.18137657E+02  7.88433585E+01  5.46906954E+00  1.75617643E+01
------------------------------------------------------------------------------------------------
  Sum                            4.96888882E+03  1.93727678E+03  5.14166487E-12  3.55999998E+02
```

critic2 took 3.2 s, reading the grids included, with 16 threads (Intel(R) Xeon(R) Processor).

The error bar is the size of the change in each element's mean. It covers the settings, but neither the functional nor the choice of how to divide space.

| Element | First run (e) | Lighter settings (e) | ± |
| --- | --- | --- | --- |
| Er | +1.481 | +1.479 | 0.002 |
| Bi | -0.405 | -0.405 | 0.000 |
| Sb | -1.200 | -1.197 | 0.003 |

Hirshfeld's rule divides space otherwise. It shares the density at each point among the atoms in proportion to their free, neutral densities, and usually gives smaller charges. Here it was applied to the smooth valence density of the first run.

```
* Integrated atomic properties
# Integrable properties 1 to 4
# Id   cp   ncp   Name  Z   mult     Volume            Pop             Lap          electrons
  1    1    1      Sb   51  --   1.91940091E+02  4.94060805E+01 -6.11510419E-01  1.51942660E+01
  2    2    2      Sb   51  --   1.85802803E+02  6.16652940E+01 -6.41069897E-01  1.52521052E+01
  3    3    3      Er   68  --   1.98144219E+02  6.60167430E+01  1.18683846E+00  8.78460923E+00
  4    4    4      Er   68  --   1.87899984E+02  6.63154059E+01  1.14306761E+00  8.77906379E+00
  5    5    5      Er   68  --   1.81580199E+02  6.69564599E+01  1.05296763E+00  8.80340891E+00
  6    6    6      Er   68  --   1.84929372E+02  6.36581996E+01  1.13977838E+00  8.77516461E+00
  7    7    7      Er   68  --   1.88627361E+02  6.53808685E+01  1.07955712E+00  8.77590921E+00
  8    8    8      Er   68  --   1.95445019E+02  6.39033628E+01  1.18834660E+00  8.79531441E+00
  9    9    9      Bi   83  --   2.31917952E+02  9.67092206E+01 -3.64948339E-02  1.69220035E+01
  10   10   10     Bi   83  --   1.90442943E+02  8.00417020E+01 -5.38979169E-01  1.71230966E+01
  11   11   11     Bi   83  --   2.21822502E+02  7.94199681E+01 -3.37300352E-01  1.69894517E+01
  12   12   12     Bi   83  --   2.24317659E+02  7.80863305E+01 -2.11546488E-01  1.69998154E+01
  13   13   13     Bi   83  --   2.34027995E+02  8.45686165E+01 -3.54468755E-01  1.70685406E+01
  14   14   14     Bi   83  --   2.08486245E+02  7.82842231E+01 -5.73974397E-01  1.71538618E+01
  15   15   15     Bi   83  --   1.92433016E+02  7.61517060E+01 -4.26223147E-01  1.70599399E+01
  16   16   16     Bi   83  --   2.21628460E+02  1.00632674E+02 -2.33936228E-01  1.70192319E+01
  17   17   17     Bi   83  --   2.22466503E+02  9.84388014E+01 -3.06336003E-01  1.71006379E+01
  18   18   18     Bi   83  --   2.31925777E+02  7.96720337E+01 -2.00148541E-02  1.69044075E+01
  19   19   19     Bi   83  --   2.25302896E+02  7.65798440E+01 -3.37647246E-01  1.70536794E+01
  20   20   20     Bi   83  --   2.07251585E+02  9.23074448E+01 -5.71644229E-01  1.71497606E+01
  21   21   21     Bi   83  --   2.32520986E+02  8.32336492E+01 -3.52050222E-01  1.70753152E+01
  22   22   22     Bi   83  --   2.22258709E+02  9.45547438E+01 -3.07090635E-01  1.70969125E+01
  23   23   23     Bi   83  --   1.92291788E+02  7.77200326E+01 -4.60159545E-01  1.70483330E+01
  24   24   24     Bi   83  --   1.95424758E+02  7.94088053E+01 -4.70109376E-01  1.70751745E+01
------------------------------------------------------------------------------------------------
  Sum                            4.96888882E+03  1.85911221E+03  2.27445662E-09  3.56000004E+02
```

critic2 took 9.6 s, reading the grids included, with 16 threads (AMD EPYC).

| Element | Valence | Mean N | Hirshfeld charge (e) | Bader charge (e) |
| --- | --- | --- | --- | --- |
| Er | 9 | 8.786 | +0.214 | +1.481 |
| Bi | 17 | 17.053 | -0.053 | -0.405 |
| Sb | 15 | 15.223 | -0.223 | -1.200 |

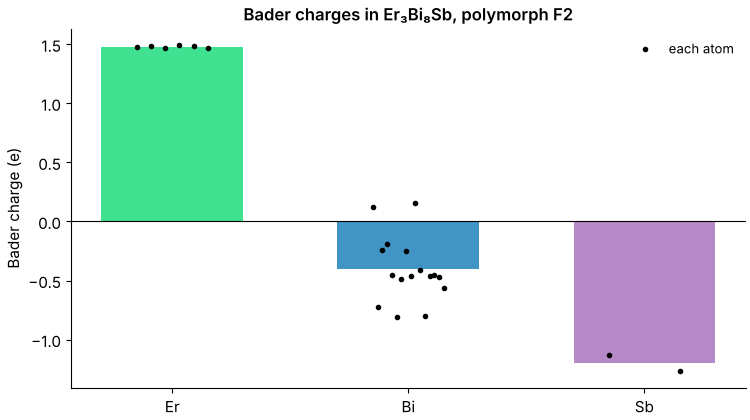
Ordering F2-1 (Cm). The Bader charge of each atom (dots) and each element's mean (bars).

Neighbours are pairs with no third atom in the sphere that they span, and within 1.2 times either atom's nearest distance, with each distance scaled by the two covalent radii. A contact with under a fifth of the density of the densest one between the same elements is left out, as is one whose line dips twice. Along each pair's straight line the density of all electrons was interpolated, and its least value found. That lies close to the bond critical point of an unbent bond. It is low where closed shells touch, and higher where electrons are shared. Its place divides the distance into two radii.

| Pair | Distance (Å) | In the cell | Least density (e/Å³) | First radius (Å) | Second radius (Å) |
| --- | --- | --- | --- | --- | --- |
| Bi3–Sb1 | 3.142 | 2 | 0.237 | 1.57 | 1.57 |
| Bi10–Bi12 | 3.086 | 2 | 0.274 | 1.54 | 1.54 |
| Bi1–Bi6 | 3.096 | 2 | 0.269 | 1.55 | 1.55 |
| Bi11–Bi16 | 3.108 | 2 | 0.257 | 1.55 | 1.55 |
| Bi1–Bi4 | 3.110 | 1 | 0.270 | 1.55 | 1.55 |
| Bi4–Bi9 | 3.122 | 2 | 0.258 | 1.56 | 1.56 |
| Bi14–Bi8 | 3.127 | 2 | 0.256 | 1.56 | 1.56 |
| Bi13–Bi15 | 3.144 | 2 | 0.246 | 1.57 | 1.57 |
| Bi10–Bi8 | 3.173 | 1 | 0.244 | 1.59 | 1.59 |
| Bi2–Bi7 | 3.224 | 2 | 0.213 | 1.61 | 1.61 |
| Bi5–Bi7 | 3.244 | 2 | 0.211 | 1.62 | 1.62 |
| Bi16–Bi2 | 3.256 | 2 | 0.200 | 1.63 | 1.63 |
| Bi10–Bi11 | 3.393 | 1 | 0.166 | 1.66 | 1.73 |
| Bi1–Bi14 | 3.456 | 2 | 0.145 | 1.69 | 1.76 |
| Bi10–Bi9 | 3.508 | 2 | 0.134 | 1.72 | 1.79 |
| Bi3–Bi5 | 3.521 | 2 | 0.138 | 1.73 | 1.80 |
| Bi1–Bi3 | 3.595 | 1 | 0.122 | 1.76 | 1.83 |
| Er3–Sb2 | 3.045 | 2 | 0.237 | 1.43 | 1.61 |
| Er4–Sb2 | 3.099 | 2 | 0.222 | 1.43 | 1.67 |
| Er5–Sb2 | 3.148 | 1 | 0.211 | 1.45 | 1.70 |
| Er2–Sb1 | 3.151 | 2 | 0.198 | 1.45 | 1.70 |
| Er3–Sb1 | 3.169 | 1 | 0.191 | 1.46 | 1.71 |
| Er5–Sb1 | 3.203 | 2 | 0.173 | 1.47 | 1.73 |
| Er1–Bi7 | 3.166 | 1 | 0.195 | 1.46 | 1.71 |
| Er2–Bi2 | 3.173 | 2 | 0.205 | 1.46 | 1.71 |
| Er5–Bi16 | 3.178 | 1 | 0.186 | 1.46 | 1.72 |
| Er6–Bi12 | 3.192 | 2 | 0.188 | 1.47 | 1.72 |
| Er3–Bi2 | 3.202 | 1 | 0.185 | 1.47 | 1.73 |
| Er6–Bi15 | 3.213 | 1 | 0.172 | 1.48 | 1.74 |
| Er1–Bi6 | 3.215 | 2 | 0.181 | 1.45 | 1.77 |
| Er4–Bi16 | 3.246 | 2 | 0.169 | 1.46 | 1.79 |
| Er5–Bi15 | 3.247 | 2 | 0.165 | 1.46 | 1.79 |
| Er4–Bi12 | 3.249 | 2 | 0.165 | 1.46 | 1.79 |
| Er4–Bi2 | 3.251 | 1 | 0.176 | 1.46 | 1.79 |
| Er2–Bi6 | 3.255 | 2 | 0.165 | 1.46 | 1.79 |
| Er3–Bi7 | 3.263 | 2 | 0.161 | 1.47 | 1.79 |
| Er1–Bi9 | 3.287 | 2 | 0.168 | 1.48 | 1.81 |
| Er6–Bi14 | 3.287 | 2 | 0.167 | 1.48 | 1.81 |
| Er3–Bi3 | 3.306 | 2 | 0.155 | 1.49 | 1.82 |
| Er5–Bi11 | 3.335 | 2 | 0.154 | 1.50 | 1.83 |
| Er4–Bi15 | 3.336 | 1 | 0.140 | 1.50 | 1.83 |
| Er2–Bi3 | 3.360 | 1 | 0.144 | 1.51 | 1.85 |
| Er2–Bi16 | 3.373 | 1 | 0.137 | 1.52 | 1.86 |
| Er1–Bi8 | 3.392 | 1 | 0.130 | 1.53 | 1.87 |
| Er6–Bi13 | 3.400 | 2 | 0.145 | 1.53 | 1.87 |
| Er1–Bi5 | 3.477 | 2 | 0.125 | 1.56 | 1.91 |
| Er6–Bi8 | 3.484 | 1 | 0.116 | 1.57 | 1.92 |
| Er6–Bi4 | 3.486 | 1 | 0.108 | 1.57 | 1.92 |
| Er2–Bi7 | 3.524 | 1 | 0.109 | 1.59 | 1.94 |
| Er3–Bi5 | 3.553 | 1 | 0.113 | 1.60 | 1.95 |
| Er1–Bi4 | 3.572 | 1 | 0.104 | 1.61 | 1.96 |
| Er4–Bi11 | 3.579 | 1 | 0.114 | 1.61 | 1.97 |
| Er5–Bi13 | 3.584 | 1 | 0.110 | 1.58 | 2.01 |
| Er6–Bi10 | 3.691 | 1 | 0.090 | 1.66 | 2.03 |
| Er1–Bi1 | 3.740 | 1 | 0.086 | 1.65 | 2.09 |
| Er2–Bi1 | 3.891 | 1 | 0.067 | 1.75 | 2.14 |
| Er4–Bi10 | 3.975 | 1 | 0.064 | 1.79 | 2.19 |
| Er3–Er4 | 4.075 | 1 | 0.084 | 2.08 | 2.00 |
| Er1–Er1 | 4.236 | 1 | 0.070 | 2.12 | 2.12 |
| Er2–Er2 | 4.236 | 1 | 0.073 | 2.12 | 2.12 |
| Er4–Er4 | 4.236 | 1 | 0.076 | 2.12 | 2.12 |
| Er5–Er5 | 4.236 | 1 | 0.070 | 2.12 | 2.12 |
| Er6–Er6 | 4.236 | 1 | 0.071 | 2.12 | 2.12 |

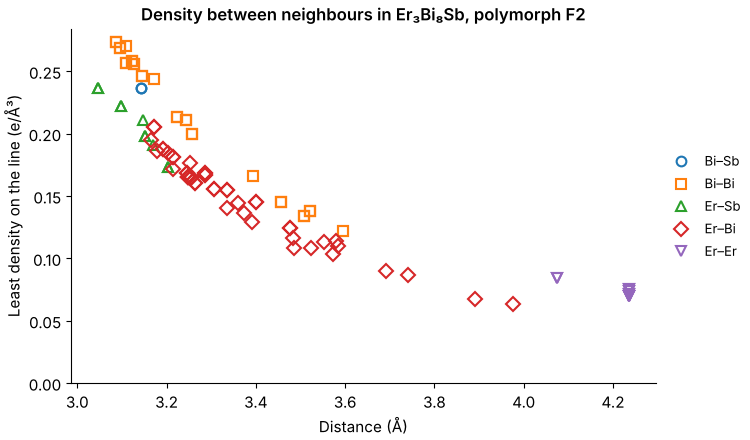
Ordering F2-1 (Cm). The least electron density on the straight line between each pair of neighbours, against their distance.

This is the density in e/Å³ along the densest contact of each pair of elements, against the share of the way from the first atom to the second.

| Share | Bi–Sb, 3.14 Å | Bi–Bi, 3.09 Å | Er–Sb, 3.05 Å | Er–Bi, 3.17 Å | Er–Er, 4.08 Å |
| --- | --- | --- | --- | --- | --- |
| 0.15 | 17.1 | 18 | 15.6 | 13.2 | 5.38 |
| 0.20 | 6.1 | 6.58 | 5.49 | 4.76 | 1.74 |
| 0.25 | 2.18 | 2.38 | 2.41 | 2.01 | 0.548 |
| 0.30 | 0.927 | 1.02 | 1.05 | 0.849 | 0.203 |
| 0.35 | 0.493 | 0.556 | 0.499 | 0.399 | 0.112 |
| 0.40 | 0.322 | 0.37 | 0.296 | 0.244 | 0.0894 |
| 0.45 | 0.253 | 0.293 | 0.239 | 0.206 | 0.0848 |
| 0.50 | 0.237 | 0.274 | 0.247 | 0.22 | 0.084 |
| 0.55 | 0.256 | 0.297 | 0.293 | 0.27 | 0.0844 |
| 0.60 | 0.312 | 0.376 | 0.375 | 0.364 | 0.0887 |
| 0.65 | 0.426 | 0.562 | 0.518 | 0.545 | 0.111 |
| 0.70 | 0.691 | 1.02 | 0.832 | 0.949 | 0.2 |
| 0.75 | 1.51 | 2.37 | 1.8 | 2.1 | 0.543 |
| 0.80 | 4.62 | 6.57 | 5.37 | 5.82 | 1.73 |
| 0.85 | 15.3 | 18 | 16.9 | 16.6 | 5.38 |

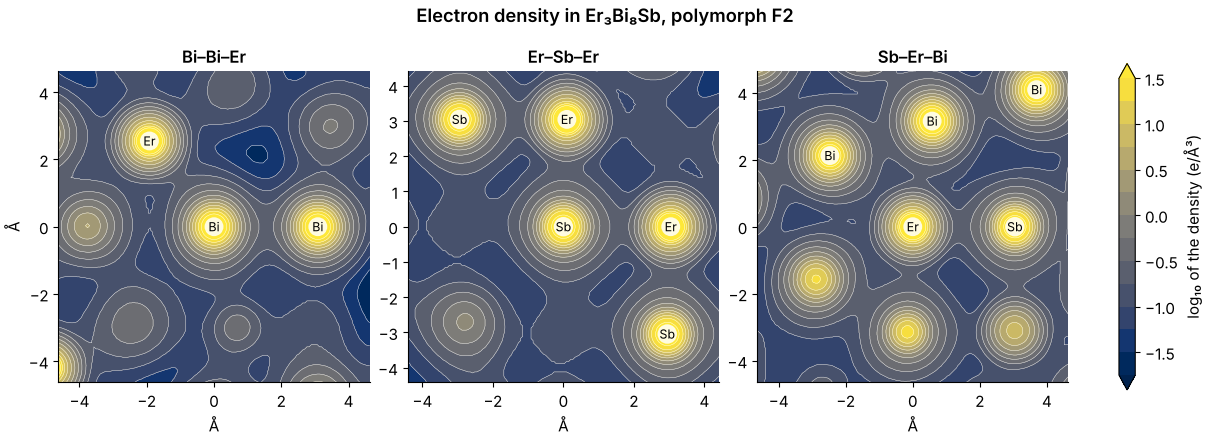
Ordering F2-1 (Cm). The density of all electrons in planes through Bi–Bi–Er, Er–Sb–Er and Sb–Er–Bi, with contours a quarter of a decade apart. Atoms within 0.35 Å of a plane are labelled.

The electron localisation function, ELF, is near 1 where electrons pair, 0.5 in a uniform gas, and near 0 between closed shells. It was found from the smooth valence orbitals on a grid of 28×64×108 points, so it is only qualitative near a nucleus, and means nothing inside the cores. These are its values along the same lines.

| Share | Bi–Sb | Bi–Bi | Er–Sb | Er–Bi | Er–Er |
| --- | --- | --- | --- | --- | --- |
| 0.25 | 0.34 | 0.34 | 0.37 | 0.37 | 0.22 |
| 0.30 | 0.42 | 0.44 | 0.37 | 0.34 | 0.09 |
| 0.35 | 0.35 | 0.40 | 0.29 | 0.25 | 0.06 |
| 0.40 | 0.32 | 0.39 | 0.23 | 0.20 | 0.10 |
| 0.45 | 0.37 | 0.44 | 0.30 | 0.29 | 0.16 |
| 0.50 | 0.42 | 0.47 | 0.52 | 0.50 | 0.18 |
| 0.55 | 0.49 | 0.45 | 0.66 | 0.61 | 0.16 |
| 0.60 | 0.48 | 0.40 | 0.62 | 0.55 | 0.10 |
| 0.65 | 0.43 | 0.40 | 0.55 | 0.49 | 0.06 |
| 0.70 | 0.43 | 0.43 | 0.50 | 0.49 | 0.09 |
| 0.75 | 0.36 | 0.33 | 0.39 | 0.39 | 0.22 |

| Pair | Mean ELF where the density is least |
| --- | --- |
| Bi–Sb | 0.42 |
| Bi–Bi | 0.37 |
| Er–Sb | 0.32 |
| Er–Bi | 0.22 |
| Er–Er | 0.20 |

Its maxima above 0.6 that lie over 0.45 Å from every nucleus mark bonding pairs, lone pairs, or the closed outer shell of an anion or a cation. One this close to a heavy atom can lie inside its core. In a void with almost no density the function is unreliable. This is the highest beside each site.

| Nearest site | ELF | Fractional position | Distance (Å) | Next nearest | Its distance (Å) |
| --- | --- | --- | --- | --- | --- |
| Sb1 | 0.73 | 0.821 0.797 0.806 | 1.41 | Er2 | 2.02 |
| Sb2 | 0.70 | 0.179 0.312 0.620 | 1.37 | Er4 | 1.86 |
| Bi3 | 0.66 | 0.464 0.922 0.907 | 1.46 | Er2 | 2.19 |
| Bi6 | 0.65 | 0.929 0.609 0.037 | 1.47 | Er1 | 2.01 |
| Bi12 | 0.65 | 0.393 0.375 0.509 | 1.47 | Er4 | 1.95 |
| Bi15 | 0.64 | 0.786 0.984 0.593 | 1.46 | Er5 | 2.32 |
| Bi16 | 0.64 | 0.357 0.734 0.694 | 1.49 | Er5 | 2.29 |
| Bi9 | 0.63 | 0.107 0.547 0.130 | 1.52 | Er1 | 2.19 |
| Bi7 | 0.63 | 0.464 0.516 0.954 | 1.46 | Er1 | 1.93 |
| Bi14 | 0.62 | 0.036 0.094 0.278 | 1.50 | Er6 | 2.00 |
| Bi2 | 0.62 | 0.857 0.422 0.694 | 1.44 | Er4 | 1.91 |
| Bi8 | 0.60 | 0.571 0.391 0.130 | 1.47 | Er1 | 1.94 |

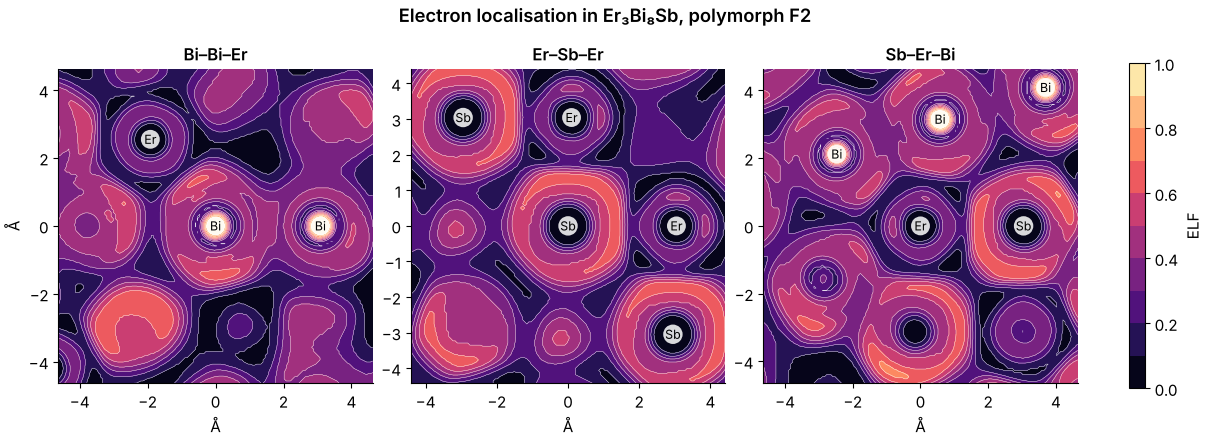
Ordering F2-1 (Cm). The electron localisation function of the valence electrons in planes through Bi–Bi–Er, Er–Sb–Er and Sb–Er–Bi. Atoms within 0.35 Å of a plane are labelled, and values inside their cores mean nothing. Any specks or ragged edges where the density is low are numerical noise.

VASP averages an electron's electrostatic energy in the smooth density over a small sphere round each nucleus. Between atoms of one element, a lower energy tends to bind the core electrons more tightly. It isn't a core level, which also feels exchange and correlation, and the true shape of the atom's own shells inside its sphere. So calculated core levels can split by more or less. These are VASP's values in eV, with the atoms in order of atomic number.

```
 average (electrostatic) potential at core
       1 -88.2452       2 -87.7214       3 -39.7491       4 -39.4428       5 -39.1331
       6 -39.3638       7 -39.4133       8 -39.6342       9 -63.2707      10 -62.4138
      11 -63.0011      12 -63.0436      13 -62.6510      14 -62.6883      15 -62.7763
      16 -62.9800      17 -62.7412      18 -63.3088      19 -62.6160      20 -62.6716
      21 -62.5484      22 -62.7315      23 -62.8002      24 -62.7098
```

| Site | Energy at the core (eV) | Below the element's mean (eV) | Madelung potential of the Bader charges (V) |
| --- | --- | --- | --- |
| Er1 | -39.749 | +0.29 | -9.04 |
| Er2 | -39.443 | -0.01 | -10.23 |
| Er3 | -39.133 | -0.32 | -9.99 |
| Er4 | -39.364 | -0.09 | -10.59 |
| Er5 | -39.413 | -0.04 | -9.79 |
| Er6 | -39.634 | +0.18 | -9.08 |
| Bi1 | -63.271 | +0.46 | -2.24 |
| Bi2 | -62.414 | -0.40 | +5.59 |
| Bi3 | -63.001 | +0.19 | +1.53 |
| Bi4 | -63.044 | +0.23 | +0.23 |
| Bi5 | -62.651 | -0.16 | +2.60 |
| Bi6 | -62.688 | -0.12 | +7.36 |
| Bi7 | -62.776 | -0.03 | +4.05 |
| Bi8 | -62.980 | +0.17 | +0.78 |
| Bi9 | -62.741 | -0.07 | +2.62 |
| Bi10 | -63.309 | +0.50 | -2.73 |
| Bi11 | -62.616 | -0.19 | +2.25 |
| Bi12 | -62.672 | -0.14 | +7.20 |
| Bi13 | -62.548 | -0.26 | +2.48 |
| Bi14 | -62.731 | -0.08 | +2.55 |
| Bi15 | -62.800 | -0.01 | +3.86 |
| Bi16 | -62.710 | -0.10 | +4.37 |
| Sb1 | -88.245 | +0.26 | +10.08 |
| Sb2 | -87.721 | -0.26 | +10.98 |

The Madelung potentials are Ewald sums over point charges at the other nuclei. A higher one binds electrons more tightly, but it leaves out the atom's own charge and the shapes of its neighbours, so it need not follow small shifts. Their energy, E = ½ Σ qV, is -2.94 eV per atom with the Bader charges.

### Ordering F2-169 (P1)

The cell has 48 atoms, and these vectors in Å, which fix the axes x, y and z and all fractional coordinates: a₁ = (8.4645, 0.0010, -0.0011); a₂ = (-4.2308, 10.3541, -0.0234); a₃ = (-2.1191, -2.4126, 16.7682). The 4f electrons of Er are kept in the core, so their levels, moments and transitions are left out. The density is that of r²SCAN+rVV10 in VASP at 600 eV, on a 5×4×2 mesh of k-points, and is tabulated on a grid of 128×160×250 points.

```
       N       E                     dE             d eps       ncg     rms          rms(c)
DAV:   1    -0.238134424015E+04   -0.23813E+04   -0.18567E+01 27568   0.254E+01    0.469E+00
DAV:   2    -0.238049333974E+04    0.85090E+00   -0.10496E+01 28576   0.203E+01    0.361E+00
DAV:   3    -0.237979443189E+04    0.69891E+00   -0.20786E+00 28704   0.113E+01    0.183E+00
DAV:   4    -0.237988040005E+04   -0.85968E-01   -0.12110E+00 30872   0.556E+00    0.140E+00
DAV:   5    -0.237989973402E+04   -0.19334E-01   -0.24841E-01 31016   0.373E+00    0.123E+00
DAV:   6    -0.237990714096E+04   -0.74069E-02   -0.57982E-02 33472   0.141E+00    0.681E-01
DAV:   7    -0.237990772998E+04   -0.58902E-03   -0.25801E-02 32112   0.952E-01    0.263E-01
DAV:   8    -0.237990814860E+04   -0.41862E-03   -0.70744E-03 30416   0.512E-01    0.856E-02
DAV:   9    -0.237990834404E+04   -0.19544E-03   -0.22001E-03 32800   0.215E-01    0.857E-02
DAV:  10    -0.237990833337E+04    0.10674E-04   -0.33345E-04 23576   0.108E-01    0.499E-02
DAV:  11    -0.237990831201E+04    0.21353E-04   -0.19110E-04 19032   0.844E-02    0.164E-02
DAV:  12    -0.237990831030E+04    0.17157E-05   -0.83174E-05 15176   0.671E-02
   1 F= -.23799083E+04 E0= -.23798761E+04  d E =-.644804E-01
```

This is critic2's table, with the atoms in order of atomic number. Volumes are in bohr³, each of 0.14818 Å³. The last column has the valence electrons in each basin, and the columns cp, ncp and mult, which label the sites, aren't used. Nor are Pop and Lap, the sums of the whole density and its Laplacian, which the cusps spoil.

```
* Integrated atomic properties
# Integrable properties 1 to 4
# Id   cp   ncp   Name  Z   mult     Volume            Pop             Lap          electrons
  1    1    1      Sb   51  --   2.11137126E+02  4.99872267E+01 -6.53331343E-01  1.58654194E+01
  2    2    2      Sb   51  --   2.40749701E+02  5.08389580E+01 -1.80821160E+00  1.60836742E+01
  3    3    1      Sb   51  --   2.11152719E+02  4.99920622E+01 -6.77291896E-01  1.58652868E+01
  4    4    2      Sb   51  --   2.40752443E+02  5.09653554E+01 -1.78166219E+00  1.60837890E+01
  5    5    3      Er   68  --   1.27578888E+02  6.43881190E+01 -2.74881210E+00  7.52242678E+00
  6    6    4      Er   68  --   1.20072532E+02  6.60096874E+01  4.71592474E+00  7.50209389E+00
  7    7    5      Er   68  --   1.18869286E+02  6.87491227E+01 -4.63785255E-01  7.54690740E+00
  8    8    6      Er   68  --   1.19592133E+02  7.11434835E+01  1.57207243E+01  7.51753071E+00
  9    9    7      Er   68  --   1.23113130E+02  8.93900082E+01 -1.70127298E+00  7.52269496E+00
  10   10   8      Er   68  --   1.26321758E+02  6.67621490E+01  1.39902347E+00  7.53427639E+00
  11   11   3      Er   68  --   1.27581147E+02  6.42633983E+01 -2.61364313E+00  7.52243793E+00
  12   12   4      Er   68  --   1.20090065E+02  6.59551738E+01  4.77816717E+00  7.50196965E+00
  13   13   5      Er   68  --   1.18871195E+02  6.89476167E+01 -3.78301418E-01  7.54686221E+00
  14   14   6      Er   68  --   1.19579493E+02  7.10805939E+01  1.56921934E+01  7.51759041E+00
  15   15   7      Er   68  --   1.23120781E+02  8.97697237E+01 -1.97330216E+00  7.52263205E+00
  16   16   8      Er   68  --   1.26318987E+02  6.66002762E+01  1.37773548E+00  7.53430388E+00
  17   17   9      Bi   83  --   2.26936377E+02  8.47503633E+01  9.42896340E-02  1.68602244E+01
  18   18   10     Bi   83  --   2.35543543E+02  8.92228292E+01  4.21012655E+00  1.72472038E+01
  19   19   11     Bi   83  --   2.34073557E+02  8.28244559E+01  4.19368010E+00  1.71969463E+01
  20   20   12     Bi   83  --   2.62207592E+02  8.31718277E+01 -2.63764341E-01  1.74752721E+01
  21   21   13     Bi   83  --   2.44560637E+02  1.01089482E+02  5.60772493E+00  1.78105081E+01
  22   22   14     Bi   83  --   2.08799836E+02  7.67926676E+01 -8.19941906E+00  1.74600950E+01
  23   23   15     Bi   83  --   2.34617449E+02  9.92951346E+01  1.15888304E+01  1.72438839E+01
  24   24   16     Bi   83  --   2.43446500E+02  8.17235171E+01 -1.23481987E+01  1.74604423E+01
  25   25   17     Bi   83  --   2.26431641E+02  7.67710130E+01  5.45333198E-01  1.68371310E+01
  26   26   18     Bi   83  --   2.39974569E+02  8.69322113E+01  4.60525426E-01  1.81296328E+01
  27   27   19     Bi   83  --   2.45267832E+02  8.77215825E+01  2.71189027E+00  1.74531285E+01
  28   28   20     Bi   83  --   2.42819337E+02  8.35328204E+01 -6.73108918E+00  1.78038760E+01
  29   29   21     Bi   83  --   2.57760817E+02  8.42819204E+01 -4.21377494E+00  1.74572101E+01
  30   30   22     Bi   83  --   2.42342839E+02  7.86400950E+01 -4.13348600E+00  1.74519827E+01
  31   31   23     Bi   83  --   2.12696323E+02  8.22526599E+01 -1.46822325E+00  1.74973312E+01
  32   32   24     Bi   83  --   2.12210152E+02  8.14743437E+01 -8.52032660E+00  1.75205773E+01
  33   33   9      Bi   83  --   2.26899922E+02  8.44408156E+01  2.23536725E-01  1.68601622E+01
  34   34   10     Bi   83  --   2.35538854E+02  8.75799347E+01  4.50229995E+00  1.72471904E+01
  35   35   11     Bi   83  --   2.34099562E+02  8.45563548E+01  4.52090729E+00  1.71971797E+01
  36   36   12     Bi   83  --   2.62195744E+02  8.32533170E+01 -2.81777485E-01  1.74753011E+01
  37   37   13     Bi   83  --   2.44533026E+02  9.96559176E+01  6.91278614E+00  1.78101704E+01
  38   38   14     Bi   83  --   2.08849562E+02  7.67900974E+01 -8.11088162E+00  1.74599518E+01
  39   39   15     Bi   83  --   2.34587780E+02  9.94670126E+01  1.23081380E+01  1.72436008E+01
  40   40   16     Bi   83  --   2.43530344E+02  8.11037587E+01 -1.23896136E+01  1.74610064E+01
  41   41   17     Bi   83  --   2.26402913E+02  7.66702139E+01  5.86771346E-01  1.68374062E+01
  42   42   18     Bi   83  --   2.40033405E+02  8.68212840E+01  8.39375356E-01  1.81291209E+01
  43   43   19     Bi   83  --   2.45292963E+02  8.70843064E+01  2.89092194E+00  1.74532197E+01
  44   44   20     Bi   83  --   2.42858054E+02  8.33042580E+01 -6.36371083E+00  1.78035873E+01
  45   45   21     Bi   83  --   2.57817519E+02  8.41923271E+01 -4.32743792E+00  1.74575231E+01
  46   46   22     Bi   83  --   2.42201231E+02  7.87012377E+01 -3.74770046E+00  1.74517528E+01
  47   47   23     Bi   83  --   2.12697722E+02  8.23059999E+01 -1.84004983E+00  1.74969382E+01
  48   48   24     Bi   83  --   2.12299415E+02  8.14020002E+01 -8.14183788E+00  1.75205553E+01
------------------------------------------------------------------------------------------------
  Sum                            9.91442840E+03  3.77264871E+03  1.33937306E-11  7.12000008E+02
```

critic2 took 16.6 s, reading the grids included, with 16 threads (AMD EPYC).

The basins hold 712.000 of the cell's 712 valence electrons, and fill 1469.17 of its 1469.17 Å³. An atom's charge is the valence count that the calculation gives it, less the electrons N in its basin. Its radius is that of a sphere of the basin's volume.

| Site | Atoms | Fractional position | Valence | N | Charge (e) | Volume (Å³) | Radius (Å) |
| --- | --- | --- | --- | --- | --- | --- | --- |
| Er1 | 2 | 0.536 0.538 0.069 | 9 | 7.522 | +1.478 | 18.91 | 1.65 |
| Er2 | 2 | 0.568 0.717 0.836 | 9 | 7.502 | +1.498 | 17.79 | 1.62 |
| Er3 | 2 | 0.553 0.211 0.788 | 9 | 7.547 | +1.453 | 17.61 | 1.61 |
| Er4 | 2 | 0.587 0.383 0.581 | 9 | 7.518 | +1.482 | 17.72 | 1.62 |
| Er5 | 2 | 0.609 0.905 0.624 | 9 | 7.523 | +1.477 | 18.24 | 1.63 |
| Er6 | 2 | 0.391 0.112 0.343 | 9 | 7.534 | +1.466 | 18.72 | 1.65 |
| Bi1 | 2 | 0.712 0.895 0.059 | 17 | 16.860 | +0.140 | 33.63 | 2.00 |
| Bi2 | 2 | 0.243 0.044 0.883 | 17 | 17.247 | -0.247 | 34.90 | 2.03 |
| Bi3 | 2 | 0.709 0.807 0.227 | 17 | 17.197 | -0.197 | 34.69 | 2.02 |
| Bi4 | 2 | 0.141 0.283 0.997 | 17 | 17.475 | -0.475 | 38.85 | 2.10 |
| Bi5 | 2 | 0.845 0.699 0.980 | 17 | 17.810 | -0.810 | 36.24 | 2.05 |
| Bi6 | 2 | 0.426 0.409 0.886 | 17 | 17.460 | -0.460 | 30.94 | 1.95 |
| Bi7 | 2 | 0.446 0.301 0.188 | 17 | 17.244 | -0.244 | 34.76 | 2.02 |
| Bi8 | 2 | 0.346 0.582 0.219 | 17 | 17.461 | -0.461 | 36.08 | 2.05 |
| Bi9 | 2 | 0.575 0.471 0.359 | 17 | 16.837 | +0.163 | 33.55 | 2.00 |
| Bi10 | 2 | 0.273 0.217 0.657 | 17 | 18.129 | -1.129 | 35.56 | 2.04 |
| Bi11 | 2 | 0.729 0.695 0.528 | 17 | 17.453 | -0.453 | 36.35 | 2.05 |
| Bi12 | 2 | 0.264 0.310 0.435 | 17 | 17.804 | -0.804 | 35.98 | 2.05 |
| Bi13 | 2 | 0.553 0.898 0.412 | 17 | 17.457 | -0.457 | 38.20 | 2.09 |
| Bi14 | 2 | 0.087 0.078 0.193 | 17 | 17.452 | -0.452 | 35.90 | 2.05 |
| Bi15 | 2 | 0.410 0.057 0.524 | 17 | 17.497 | -0.497 | 31.52 | 1.96 |
| Bi16 | 2 | 0.465 0.607 0.645 | 17 | 17.521 | -0.521 | 31.45 | 1.96 |
| Sb1 | 2 | 0.696 0.509 0.766 | 15 | 15.865 | -0.865 | 31.29 | 1.95 |
| Sb2 | 2 | 0.892 0.900 0.767 | 15 | 16.084 | -1.084 | 35.68 | 2.04 |

For an error bar the charges were found again in r²SCAN with lighter settings: 500 eV, a 3×3×2 mesh, a grid of 100×144×216 points and no rVV10.

```
* Integrated atomic properties
# Integrable properties 1 to 4
# Id   cp   ncp   Name  Z   mult     Volume            Pop             Lap          electrons
  1    1    1      Sb   51  --   2.11151859E+02  4.89353827E+01  1.59528217E+00  1.58666067E+01
  2    2    2      Sb   51  --   2.40399692E+02  4.95599157E+01 -2.45968647E+00  1.60812000E+01
  3    3    1      Sb   51  --   2.11168907E+02  4.89387949E+01  1.45184215E+00  1.58665094E+01
  4    4    2      Sb   51  --   2.40401406E+02  4.95908440E+01 -2.49645262E+00  1.60813172E+01
  5    5    3      Er   68  --   1.27829944E+02  6.30029633E+01 -5.62867012E-01  7.52437936E+00
  6    6    4      Er   68  --   1.20239855E+02  6.16907930E+01  4.59153249E+00  7.50266265E+00
  7    7    5      Er   68  --   1.19023067E+02  6.54766925E+01 -4.98374590E-01  7.54846640E+00
  8    8    6      Er   68  --   1.19745000E+02  6.11605964E+01  4.43362938E+00  7.51802642E+00
  9    9    7      Er   68  --   1.23410606E+02  6.43758422E+01  8.52717103E-01  7.52603404E+00
  10   10   8      Er   68  --   1.26583217E+02  1.36588689E+02  1.82645563E+00  7.53627267E+00
  11   11   3      Er   68  --   1.27831824E+02  6.30182445E+01 -5.95138264E-01  7.52439299E+00
  12   12   4      Er   68  --   1.20256841E+02  6.16973509E+01  5.34497732E+00  7.50252932E+00
  13   13   5      Er   68  --   1.19023262E+02  6.53378005E+01 -4.66674267E-01  7.54839526E+00
  14   14   6      Er   68  --   1.19734168E+02  6.13380179E+01  4.56637361E+00  7.51811753E+00
  15   15   7      Er   68  --   1.23414678E+02  6.42377169E+01  2.35743909E+00  7.52591432E+00
  16   16   8      Er   68  --   1.26581147E+02  1.29154464E+02  1.70828201E+00  7.53631749E+00
  17   17   9      Bi   83  --   2.27374308E+02  8.15197323E+01 -4.69197826E-01  1.68600929E+01
  18   18   10     Bi   83  --   2.35771423E+02  7.76172397E+01 -9.76764610E-01  1.72451063E+01
  19   19   11     Bi   83  --   2.34696371E+02  8.80324441E+01 -9.39534904E-01  1.72048928E+01
  20   20   12     Bi   83  --   2.61885682E+02  7.71131740E+01  2.13175039E+00  1.74723059E+01
  21   21   13     Bi   83  --   2.43908961E+02  7.75395070E+01 -4.04583899E+00  1.78081576E+01
  22   22   14     Bi   83  --   2.08869832E+02  7.65255009E+01 -4.51721988E-01  1.74603696E+01
  23   23   15     Bi   83  --   2.35195338E+02  7.60613601E+01 -1.27926460E+00  1.72506904E+01
  24   24   16     Bi   83  --   2.42768874E+02  7.73726077E+01  4.53470593E+00  1.74571804E+01
  25   25   17     Bi   83  --   2.26888031E+02  7.59535319E+01  1.14042228E+00  1.68376863E+01
  26   26   18     Bi   83  --   2.39830547E+02  8.29014202E+01 -1.43250199E+00  1.81300618E+01
  27   27   19     Bi   83  --   2.45548046E+02  1.85630443E+02 -5.92637540E+01  1.74546558E+01
  28   28   20     Bi   83  --   2.42131759E+02  7.70666256E+01 -3.63619576E+00  1.78003755E+01
  29   29   21     Bi   83  --   2.57391816E+02  8.87026282E+01  5.96834963E+00  1.74520404E+01
  30   30   22     Bi   83  --   2.41682303E+02  7.66201755E+01  4.04742637E+00  1.74475375E+01
  31   31   23     Bi   83  --   2.12682970E+02  9.22674799E+01  1.99257016E+01  1.74971643E+01
  32   32   24     Bi   83  --   2.12118357E+02  7.76988132E+01  1.52659549E+01  1.75185654E+01
  33   33   9      Bi   83  --   2.27339642E+02  8.09163455E+01 -9.21991474E-01  1.68600491E+01
  34   34   10     Bi   83  --   2.35765225E+02  7.75474131E+01 -1.01870187E+00  1.72450792E+01
  35   35   11     Bi   83  --   2.34718521E+02  9.07941374E+01  7.19992028E-01  1.72050469E+01
  36   36   12     Bi   83  --   2.61874762E+02  7.70895925E+01  2.34213833E+00  1.74723444E+01
  37   37   13     Bi   83  --   2.43882363E+02  7.75082681E+01 -3.98595688E+00  1.78078101E+01
  38   38   14     Bi   83  --   2.08917702E+02  7.65143544E+01 -5.15250110E-01  1.74602051E+01
  39   39   15     Bi   83  --   2.35163600E+02  7.60500634E+01 -1.30320255E+00  1.72503683E+01
  40   40   16     Bi   83  --   2.42851128E+02  7.74591771E+01  3.96249378E+00  1.74577224E+01
  41   41   17     Bi   83  --   2.26858145E+02  7.58446535E+01  6.70145316E-01  1.68379450E+01
  42   42   18     Bi   83  --   2.39890421E+02  8.29197678E+01 -1.23983384E+00  1.81295506E+01
  43   43   19     Bi   83  --   2.45572506E+02  2.41402299E+02 -2.65988304E+01  1.74547203E+01
  44   44   20     Bi   83  --   2.42170208E+02  7.70570343E+01 -3.81066599E+00  1.78000934E+01
  45   45   21     Bi   83  --   2.57446255E+02  8.90304333E+01  5.95142505E+00  1.74522877E+01
  46   46   22     Bi   83  --   2.41546682E+02  7.67356753E+01  4.58703281E+00  1.74474150E+01
  47   47   23     Bi   83  --   2.12684263E+02  9.19630558E+01  1.03434851E+01  1.74967637E+01
  48   48   24     Bi   83  --   2.12206888E+02  7.76135403E+01  8.64884648E+00  1.75185672E+01
------------------------------------------------------------------------------------------------
  Sum                            9.91442840E+03  3.92917260E+03 -1.50393475E-10  7.11999993E+02
```

critic2 took 12.7 s, reading the grids included, with 16 threads (AMD EPYC).

The error bar is the size of the change in each element's mean. It covers the settings, but neither the functional nor the choice of how to divide space.

| Element | First run (e) | Lighter settings (e) | ± |
| --- | --- | --- | --- |
| Er | +1.476 | +1.474 | 0.002 |
| Bi | -0.432 | -0.431 | 0.001 |
| Sb | -0.975 | -0.974 | 0.001 |

Hirshfeld's rule divides space otherwise. It shares the density at each point among the atoms in proportion to their free, neutral densities, and usually gives smaller charges. Here it was applied to the smooth valence density of the first run.

```
* Integrated atomic properties
# Integrable properties 1 to 4
# Id   cp   ncp   Name  Z   mult     Volume            Pop             Lap          electrons
  1    1    1      Sb   51  --   1.79347026E+02  4.92911688E+01 -4.26206014E-01  1.51515275E+01
  2    2    2      Sb   51  --   1.91958938E+02  4.99549577E+01 -5.77031359E-01  1.51798356E+01
  3    3    1      Sb   51  --   1.79359642E+02  4.92960822E+01 -4.26090078E-01  1.51514826E+01
  4    4    2      Sb   51  --   1.91954741E+02  5.00812590E+01 -5.77131779E-01  1.51798510E+01
  5    5    3      Er   68  --   1.97620453E+02  6.56204587E+01  1.17868742E+00  8.78580709E+00
  6    6    4      Er   68  --   1.85687203E+02  6.72541346E+01  1.09281656E+00  8.78248116E+00
  7    7    5      Er   68  --   1.80930954E+02  6.99755948E+01  1.05529861E+00  8.81127401E+00
  8    8    6      Er   68  --   1.82922661E+02  7.23708775E+01  1.12503833E+00  8.78156199E+00
  9    9    7      Er   68  --   1.88496577E+02  9.06124173E+01  1.00625340E+00  8.77874524E+00
  10   10   8      Er   68  --   1.94881280E+02  6.79931251E+01  1.17132754E+00  8.79736102E+00
  11   11   3      Er   68  --   1.97620281E+02  6.54956840E+01  1.17897664E+00  8.78576551E+00
  12   12   4      Er   68  --   1.85721650E+02  6.71996560E+01  1.09298635E+00  8.78237451E+00
  13   13   5      Er   68  --   1.80938920E+02  7.01741237E+01  1.05435517E+00  8.81125876E+00
  14   14   6      Er   68  --   1.82903717E+02  7.23080075E+01  1.12515688E+00  8.78165128E+00
  15   15   7      Er   68  --   1.88517073E+02  9.09921156E+01  1.00536626E+00  8.77866057E+00
  16   16   8      Er   68  --   1.94873185E+02  6.78312507E+01  1.17221177E+00  8.79738474E+00
  17   17   9      Bi   83  --   2.32002007E+02  8.48090326E+01 -2.89876104E-02  1.69166542E+01
  18   18   10     Bi   83  --   2.22421402E+02  8.89737905E+01 -3.32166806E-01  1.69878936E+01
  19   19   11     Bi   83  --   2.23029307E+02  8.26347112E+01 -2.13085171E-01  1.70029289E+01
  20   20   12     Bi   83  --   2.35784328E+02  8.27763056E+01 -3.62170059E-01  1.70733756E+01
  21   21   13     Bi   83  --   2.08397992E+02  1.00450374E+02 -5.59613861E-01  1.71550348E+01
  22   22   14     Bi   83  --   1.91311356E+02  7.63992723E+01 -4.46698007E-01  1.70512094E+01
  23   23   15     Bi   83  --   2.21902181E+02  9.90753608E+01 -2.23741211E-01  1.70189642E+01
  24   24   16     Bi   83  --   2.21762428E+02  8.13700440E+01 -3.07662160E-01  1.70998495E+01
  25   25   17     Bi   83  --   2.31945045E+02  7.68382150E+01 -1.76084557E-02  1.69020574E+01
  26   26   18     Bi   83  --   1.95125000E+02  8.60500708E+01 -6.98843994E-01  1.72203660E+01
  27   27   19     Bi   83  --   2.24083358E+02  8.73428138E+01 -3.35996318E-01  1.70652486E+01
  28   28   20     Bi   83  --   2.07435582E+02  8.28949231E+01 -5.62541951E-01  1.71494568E+01
  29   29   21     Bi   83  --   2.33479612E+02  8.39040474E+01 -3.42083067E-01  1.70723062E+01
  30   30   22     Bi   83  --   2.21519374E+02  7.82924189E+01 -3.08049165E-01  1.70971405E+01
  31   31   23     Bi   83  --   1.92954683E+02  8.18260200E+01 -4.23537970E-01  1.70550581E+01
  32   32   24     Bi   83  --   1.92128307E+02  8.10353170E+01 -4.61545634E-01  1.70640517E+01
  33   33   9      Bi   83  --   2.31977344E+02  8.44995480E+01 -2.92986775E-02  1.69166524E+01
  34   34   10     Bi   83  --   2.22421183E+02  8.73308798E+01 -3.33697820E-01  1.69878583E+01
  35   35   11     Bi   83  --   2.23044826E+02  8.43664464E+01 -2.12353520E-01  1.70029989E+01
  36   36   12     Bi   83  --   2.35770778E+02  8.28577560E+01 -3.62199853E-01  1.70733660E+01
  37   37   13     Bi   83  --   2.08384254E+02  9.90170634E+01 -5.60628398E-01  1.71549563E+01
  38   38   14     Bi   83  --   1.91356460E+02  7.63967801E+01 -4.46645659E-01  1.70511632E+01
  39   39   15     Bi   83  --   2.21890270E+02  9.92474237E+01 -2.23746164E-01  1.70188657E+01
  40   40   16     Bi   83  --   2.21812092E+02  8.07498685E+01 -3.08068752E-01  1.70999999E+01
  41   41   17     Bi   83  --   2.31907099E+02  7.67372524E+01 -1.76768721E-02  1.69021653E+01
  42   42   18     Bi   83  --   1.95180305E+02  8.59394873E+01 -6.98946432E-01  1.72202424E+01
  43   43   19     Bi   83  --   2.24105227E+02  8.67054320E+01 -3.36692578E-01  1.70652328E+01
  44   44   20     Bi   83  --   2.07470716E+02  8.26666059E+01 -5.62584910E-01  1.71494357E+01
  45   45   21     Bi   83  --   2.33521205E+02  8.38142069E+01 -3.42278939E-01  1.70723656E+01
  46   46   22     Bi   83  --   2.21408293E+02  7.83537488E+01 -3.07865518E-01  1.70970978E+01
  47   47   23     Bi   83  --   1.92964801E+02  8.18796421E+01 -4.23457332E-01  1.70549623E+01
  48   48   24     Bi   83  --   1.92197282E+02  8.09629431E+01 -4.61542832E-01  1.70640269E+01
------------------------------------------------------------------------------------------------
  Sum                            9.91442840E+03  3.77264871E+03  3.04485281E-09  7.12000008E+02
```

critic2 took 27.9 s, reading the grids included, with 16 threads (AMD EPYC).

| Element | Valence | Mean N | Hirshfeld charge (e) | Bader charge (e) |
| --- | --- | --- | --- | --- |
| Er | 9 | 8.790 | +0.210 | +1.476 |
| Bi | 17 | 17.058 | -0.058 | -0.432 |
| Sb | 15 | 15.166 | -0.166 | -0.975 |

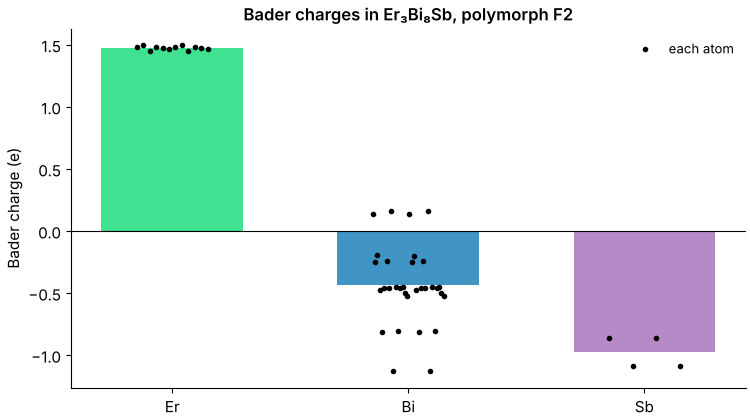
Ordering F2-169 (P1). The Bader charge of each atom (dots) and each element's mean (bars).

Neighbours are pairs with no third atom in the sphere that they span, and within 1.2 times either atom's nearest distance, with each distance scaled by the two covalent radii. A contact with under a fifth of the density of the densest one between the same elements is left out, as is one whose line dips twice. Along each pair's straight line the density of all electrons was interpolated, and its least value found. That lies close to the bond critical point of an unbent bond. It is low where closed shells touch, and higher where electrons are shared. Its place divides the distance into two radii.

| Pair | Distance (Å) | In the cell | Least density (e/Å³) | First radius (Å) | Second radius (Å) |
| --- | --- | --- | --- | --- | --- |
| Bi2–Sb2 | 3.120 | 1 | 0.245 | 1.56 | 1.56 |
| Bi2–Sb2 | 3.121 | 1 | 0.245 | 1.56 | 1.56 |
| Bi2–Sb2 | 3.122 | 2 | 0.244 | 1.56 | 1.56 |
| Bi6–Sb1 | 3.206 | 2 | 0.216 | 1.60 | 1.60 |
| Bi6–Sb1 | 3.207 | 1 | 0.215 | 1.60 | 1.60 |
| Bi6–Sb1 | 3.208 | 1 | 0.215 | 1.60 | 1.60 |
| Bi16–Sb1 | 3.219 | 2 | 0.209 | 1.61 | 1.61 |
| Bi16–Sb1 | 3.226 | 2 | 0.207 | 1.61 | 1.61 |
| Bi12–Bi9 | 3.085 | 1 | 0.274 | 1.54 | 1.54 |
| Bi12–Bi9 | 3.086 | 1 | 0.274 | 1.54 | 1.54 |
| Bi12–Bi9 | 3.088 | 2 | 0.273 | 1.54 | 1.54 |
| Bi1–Bi5 | 3.095 | 2 | 0.270 | 1.55 | 1.55 |
| Bi1–Bi5 | 3.096 | 2 | 0.269 | 1.55 | 1.55 |
| Bi1–Bi3 | 3.114 | 2 | 0.268 | 1.56 | 1.56 |
| Bi11–Bi16 | 3.116 | 2 | 0.255 | 1.56 | 1.56 |
| Bi11–Bi16 | 3.118 | 1 | 0.254 | 1.56 | 1.56 |
| Bi11–Bi16 | 3.119 | 1 | 0.254 | 1.56 | 1.56 |
| Bi3–Bi8 | 3.126 | 1 | 0.256 | 1.56 | 1.56 |
| Bi3–Bi8 | 3.127 | 1 | 0.256 | 1.56 | 1.56 |
| Bi14–Bi7 | 3.134 | 1 | 0.253 | 1.57 | 1.57 |
| Bi14–Bi7 | 3.135 | 1 | 0.253 | 1.57 | 1.57 |
| Bi13–Bi15 | 3.141 | 2 | 0.247 | 1.57 | 1.57 |
| Bi3–Bi8 | 3.142 | 1 | 0.250 | 1.57 | 1.57 |
| Bi13–Bi15 | 3.142 | 1 | 0.247 | 1.57 | 1.57 |
| Bi3–Bi8 | 3.143 | 1 | 0.250 | 1.57 | 1.57 |
| Bi13–Bi15 | 3.143 | 1 | 0.247 | 1.57 | 1.57 |
| Bi14–Bi7 | 3.148 | 2 | 0.248 | 1.57 | 1.57 |
| Bi7–Bi9 | 3.163 | 1 | 0.248 | 1.58 | 1.58 |
| Bi7–Bi9 | 3.164 | 1 | 0.248 | 1.58 | 1.58 |
| Bi4–Bi6 | 3.228 | 2 | 0.217 | 1.61 | 1.61 |
| Bi4–Bi6 | 3.230 | 2 | 0.216 | 1.61 | 1.61 |
| Bi10–Bi15 | 3.346 | 2 | 0.178 | 1.71 | 1.64 |
| Bi10–Bi15 | 3.347 | 1 | 0.178 | 1.71 | 1.64 |
| Bi10–Bi15 | 3.348 | 1 | 0.178 | 1.71 | 1.64 |
| Bi11–Bi9 | 3.413 | 1 | 0.160 | 1.74 | 1.67 |
| Bi11–Bi9 | 3.414 | 1 | 0.160 | 1.74 | 1.67 |
| Bi1–Bi14 | 3.460 | 2 | 0.144 | 1.70 | 1.76 |
| Bi1–Bi14 | 3.462 | 1 | 0.144 | 1.70 | 1.77 |
| Bi1–Bi14 | 3.463 | 1 | 0.144 | 1.70 | 1.77 |
| Bi8–Bi9 | 3.497 | 1 | 0.136 | 1.78 | 1.71 |
| Bi8–Bi9 | 3.498 | 2 | 0.136 | 1.78 | 1.71 |
| Bi8–Bi9 | 3.499 | 1 | 0.136 | 1.78 | 1.71 |
| Bi1–Bi2 | 3.550 | 1 | 0.130 | 1.74 | 1.81 |
| Bi1–Bi2 | 3.551 | 1 | 0.130 | 1.74 | 1.81 |
| Bi7–Bi8 | 3.567 | 1 | 0.124 | 1.78 | 1.78 |
| Bi7–Bi8 | 3.569 | 1 | 0.124 | 1.78 | 1.78 |
| Bi2–Bi4 | 3.596 | 1 | 0.124 | 1.76 | 1.83 |
| Bi2–Bi4 | 3.599 | 2 | 0.123 | 1.76 | 1.84 |
| Bi2–Bi4 | 3.602 | 1 | 0.123 | 1.76 | 1.84 |
| Bi14–Bi3 | 3.621 | 1 | 0.115 | 1.81 | 1.81 |
| Bi14–Bi3 | 3.624 | 1 | 0.114 | 1.81 | 1.81 |
| Bi14–Bi3 | 3.633 | 1 | 0.112 | 1.82 | 1.82 |
| Bi14–Bi3 | 3.635 | 1 | 0.111 | 1.82 | 1.82 |
| Er2–Sb1 | 3.127 | 2 | 0.218 | 1.44 | 1.69 |
| Er2–Sb1 | 3.129 | 1 | 0.217 | 1.44 | 1.69 |
| Er2–Sb1 | 3.130 | 1 | 0.217 | 1.44 | 1.69 |
| Er3–Sb1 | 3.157 | 2 | 0.197 | 1.45 | 1.70 |
| Er2–Sb2 | 3.173 | 2 | 0.189 | 1.46 | 1.71 |
| Er2–Sb2 | 3.179 | 1 | 0.187 | 1.46 | 1.72 |
| Er2–Sb2 | 3.180 | 1 | 0.187 | 1.46 | 1.72 |
| Er3–Sb2 | 3.192 | 2 | 0.183 | 1.47 | 1.72 |
| Er5–Sb2 | 3.219 | 1 | 0.168 | 1.48 | 1.74 |
| Er5–Sb2 | 3.220 | 1 | 0.168 | 1.48 | 1.74 |
| Er5–Sb2 | 3.222 | 1 | 0.167 | 1.48 | 1.74 |
| Er5–Sb2 | 3.223 | 1 | 0.167 | 1.48 | 1.74 |
| Er4–Sb1 | 3.231 | 2 | 0.179 | 1.49 | 1.74 |
| Er3–Bi10 | 3.076 | 1 | 0.229 | 1.41 | 1.66 |
| Er3–Bi10 | 3.077 | 1 | 0.229 | 1.42 | 1.66 |
| Er3–Bi10 | 3.079 | 1 | 0.228 | 1.42 | 1.66 |
| Er3–Bi10 | 3.080 | 1 | 0.228 | 1.42 | 1.66 |
| Er4–Bi10 | 3.117 | 1 | 0.220 | 1.43 | 1.68 |
| Er4–Bi10 | 3.118 | 1 | 0.220 | 1.43 | 1.68 |
| Er4–Bi10 | 3.119 | 1 | 0.219 | 1.43 | 1.68 |
| Er4–Bi10 | 3.120 | 1 | 0.219 | 1.44 | 1.68 |
| Er5–Bi16 | 3.160 | 2 | 0.191 | 1.45 | 1.71 |
| Er1–Bi6 | 3.187 | 2 | 0.185 | 1.47 | 1.72 |
| Er6–Bi12 | 3.193 | 1 | 0.188 | 1.47 | 1.72 |
| Er6–Bi12 | 3.194 | 1 | 0.187 | 1.47 | 1.72 |
| Er5–Bi10 | 3.197 | 2 | 0.198 | 1.47 | 1.73 |
| Er6–Bi12 | 3.200 | 2 | 0.185 | 1.47 | 1.73 |
| Er6–Bi15 | 3.201 | 1 | 0.176 | 1.47 | 1.73 |
| Er6–Bi15 | 3.202 | 1 | 0.176 | 1.47 | 1.73 |
| Er1–Bi5 | 3.204 | 2 | 0.185 | 1.47 | 1.73 |
| Er1–Bi5 | 3.206 | 2 | 0.184 | 1.44 | 1.76 |
| Er4–Bi16 | 3.209 | 2 | 0.177 | 1.44 | 1.76 |
| Er4–Bi16 | 3.211 | 1 | 0.177 | 1.44 | 1.77 |
| Er4–Bi16 | 3.212 | 1 | 0.176 | 1.45 | 1.77 |
| Er3–Bi6 | 3.233 | 1 | 0.167 | 1.45 | 1.78 |
| Er3–Bi6 | 3.234 | 1 | 0.167 | 1.46 | 1.78 |
| Er3–Bi6 | 3.238 | 1 | 0.166 | 1.46 | 1.78 |
| Er3–Bi6 | 3.239 | 1 | 0.165 | 1.46 | 1.78 |
| Er4–Bi12 | 3.250 | 1 | 0.165 | 1.46 | 1.79 |
| Er4–Bi12 | 3.252 | 3 | 0.164 | 1.46 | 1.79 |
| Er5–Bi15 | 3.252 | 1 | 0.165 | 1.46 | 1.79 |
| Er2–Bi5 | 3.253 | 3 | 0.164 | 1.46 | 1.79 |
| Er2–Bi5 | 3.254 | 1 | 0.164 | 1.46 | 1.79 |
| Er5–Bi15 | 3.254 | 1 | 0.165 | 1.46 | 1.79 |
| Er5–Bi15 | 3.255 | 2 | 0.164 | 1.46 | 1.79 |
| Er6–Bi14 | 3.282 | 2 | 0.168 | 1.48 | 1.81 |
| Er2–Bi16 | 3.283 | 2 | 0.154 | 1.48 | 1.81 |
| Er1–Bi8 | 3.285 | 2 | 0.169 | 1.48 | 1.81 |
| Er1–Bi8 | 3.286 | 2 | 0.169 | 1.48 | 1.81 |
| Er6–Bi14 | 3.286 | 2 | 0.167 | 1.48 | 1.81 |
| Er5–Bi11 | 3.291 | 1 | 0.167 | 1.48 | 1.81 |
| Er5–Bi11 | 3.292 | 1 | 0.166 | 1.48 | 1.81 |
| Er3–Bi2 | 3.294 | 2 | 0.158 | 1.48 | 1.81 |
| Er3–Bi2 | 3.295 | 2 | 0.158 | 1.48 | 1.81 |
| Er5–Bi11 | 3.297 | 1 | 0.165 | 1.48 | 1.81 |
| Er5–Bi11 | 3.298 | 1 | 0.165 | 1.48 | 1.81 |
| Er2–Bi2 | 3.364 | 1 | 0.143 | 1.51 | 1.85 |
| Er2–Bi2 | 3.366 | 1 | 0.143 | 1.51 | 1.85 |
| Er4–Bi15 | 3.368 | 2 | 0.135 | 1.52 | 1.85 |
| Er1–Bi7 | 3.389 | 1 | 0.130 | 1.53 | 1.86 |
| Er1–Bi7 | 3.390 | 1 | 0.130 | 1.53 | 1.86 |
| Er6–Bi13 | 3.390 | 2 | 0.148 | 1.53 | 1.86 |
| Er6–Bi13 | 3.399 | 2 | 0.146 | 1.53 | 1.87 |
| Er2–Bi6 | 3.416 | 1 | 0.124 | 1.54 | 1.88 |
| Er2–Bi6 | 3.417 | 1 | 0.123 | 1.54 | 1.88 |
| Er6–Bi3 | 3.461 | 2 | 0.112 | 1.56 | 1.90 |
| Er1–Bi4 | 3.466 | 3 | 0.127 | 1.56 | 1.91 |
| Er1–Bi4 | 3.467 | 1 | 0.127 | 1.56 | 1.91 |
| Er4–Bi11 | 3.469 | 1 | 0.133 | 1.56 | 1.91 |
| Er4–Bi11 | 3.471 | 1 | 0.133 | 1.56 | 1.91 |
| Er6–Bi7 | 3.496 | 2 | 0.114 | 1.57 | 1.92 |
| Er3–Bi4 | 3.514 | 1 | 0.121 | 1.58 | 1.93 |
| Er3–Bi4 | 3.515 | 1 | 0.121 | 1.58 | 1.93 |
| Er5–Bi13 | 3.573 | 1 | 0.112 | 1.57 | 2.00 |
| Er5–Bi13 | 3.574 | 1 | 0.112 | 1.57 | 2.00 |
| Er1–Bi3 | 3.577 | 1 | 0.103 | 1.61 | 1.97 |
| Er1–Bi3 | 3.578 | 1 | 0.103 | 1.61 | 1.97 |
| Er6–Bi9 | 3.686 | 1 | 0.090 | 1.66 | 2.03 |
| Er6–Bi9 | 3.687 | 1 | 0.090 | 1.66 | 2.03 |
| Er1–Bi1 | 3.725 | 2 | 0.087 | 1.64 | 2.09 |
| Er2–Bi1 | 3.954 | 2 | 0.064 | 1.78 | 2.17 |
| Er4–Bi9 | 3.989 | 2 | 0.063 | 1.80 | 2.19 |
| Er3–Er4 | 4.164 | 1 | 0.084 | 2.17 | 2.00 |
| Er3–Er4 | 4.165 | 1 | 0.084 | 2.17 | 2.00 |
| Er1–Er1 | 4.231 | 1 | 0.070 | 2.12 | 2.12 |
| Er5–Er5 | 4.231 | 1 | 0.070 | 2.12 | 2.12 |
| Er6–Er6 | 4.231 | 1 | 0.071 | 2.12 | 2.12 |
| Er2–Er2 | 4.232 | 2 | 0.073 | 2.12 | 2.12 |
| Er1–Er1 | 4.233 | 1 | 0.070 | 2.12 | 2.12 |
| Er5–Er5 | 4.233 | 1 | 0.070 | 2.12 | 2.12 |
| Er6–Er6 | 4.233 | 1 | 0.071 | 2.12 | 2.12 |

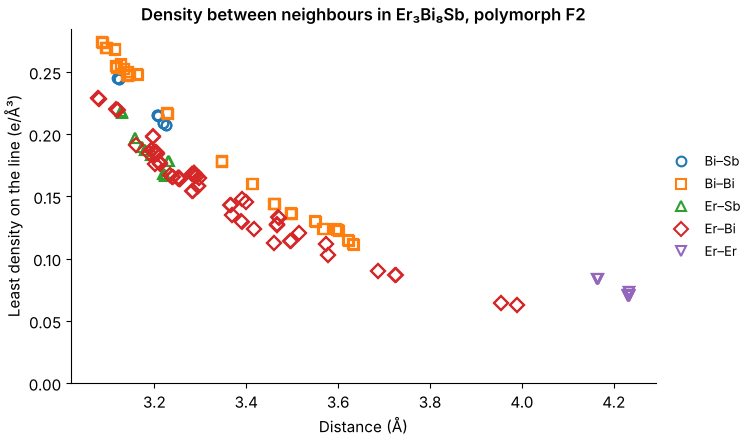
Ordering F2-169 (P1). The least electron density on the straight line between each pair of neighbours, against their distance.

This is the density in e/Å³ along the densest contact of each pair of elements, against the share of the way from the first atom to the second.

| Share | Bi–Sb, 3.12 Å | Bi–Bi, 3.09 Å | Er–Sb, 3.13 Å | Er–Bi, 3.08 Å | Er–Er, 4.16 Å |
| --- | --- | --- | --- | --- | --- |
| 0.15 | 17.4 | 18 | 14 | 14.9 | 5 |
| 0.20 | 6.29 | 6.57 | 5 | 5.31 | 1.57 |
| 0.25 | 2.25 | 2.38 | 2.14 | 2.31 | 0.487 |
| 0.30 | 0.957 | 1.03 | 0.915 | 1 | 0.183 |
| 0.35 | 0.509 | 0.563 | 0.431 | 0.475 | 0.106 |
| 0.40 | 0.333 | 0.377 | 0.262 | 0.282 | 0.088 |
| 0.45 | 0.263 | 0.297 | 0.219 | 0.231 | 0.0845 |
| 0.50 | 0.245 | 0.274 | 0.231 | 0.243 | 0.0839 |
| 0.55 | 0.264 | 0.293 | 0.276 | 0.297 | 0.084 |
| 0.60 | 0.32 | 0.37 | 0.354 | 0.404 | 0.0871 |
| 0.65 | 0.436 | 0.556 | 0.484 | 0.612 | 0.105 |
| 0.70 | 0.71 | 1.02 | 0.76 | 1.08 | 0.181 |
| 0.75 | 1.57 | 2.38 | 1.58 | 2.43 | 0.482 |
| 0.80 | 4.79 | 6.59 | 4.73 | 6.63 | 1.57 |
| 0.85 | 15.7 | 18 | 15.6 | 18.1 | 4.99 |

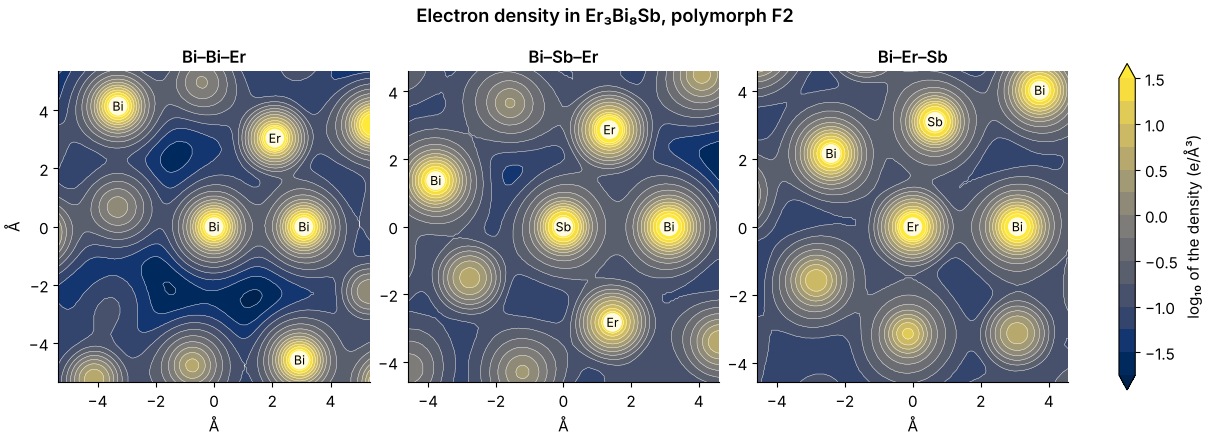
Ordering F2-169 (P1). The density of all electrons in planes through Bi–Bi–Er, Bi–Sb–Er and Bi–Er–Sb, with contours a quarter of a decade apart. Atoms within 0.35 Å of a plane are labelled.

The electron localisation function, ELF, is near 1 where electrons pair, 0.5 in a uniform gas, and near 0 between closed shells. It was found from the smooth valence orbitals on a grid of 54×70×108 points, so it is only qualitative near a nucleus, and means nothing inside the cores. These are its values along the same lines.

| Share | Bi–Sb | Bi–Bi | Er–Sb | Er–Bi | Er–Er |
| --- | --- | --- | --- | --- | --- |
| 0.25 | 0.34 | 0.33 | 0.36 | 0.38 | 0.21 |
| 0.30 | 0.42 | 0.43 | 0.34 | 0.37 | 0.08 |
| 0.35 | 0.36 | 0.40 | 0.26 | 0.28 | 0.06 |
| 0.40 | 0.33 | 0.40 | 0.21 | 0.22 | 0.11 |
| 0.45 | 0.38 | 0.46 | 0.32 | 0.28 | 0.17 |
| 0.50 | 0.44 | 0.47 | 0.56 | 0.47 | 0.19 |
| 0.55 | 0.50 | 0.44 | 0.70 | 0.57 | 0.17 |
| 0.60 | 0.48 | 0.39 | 0.67 | 0.53 | 0.11 |
| 0.65 | 0.43 | 0.40 | 0.57 | 0.50 | 0.06 |
| 0.70 | 0.43 | 0.44 | 0.52 | 0.49 | 0.08 |
| 0.75 | 0.36 | 0.34 | 0.42 | 0.36 | 0.20 |

| Pair | Mean ELF where the density is least |
| --- | --- |
| Bi–Sb | 0.39 |
| Bi–Bi | 0.35 |
| Er–Sb | 0.30 |
| Er–Bi | 0.22 |
| Er–Er | 0.20 |

Its maxima above 0.6 that lie over 0.45 Å from every nucleus mark bonding pairs, lone pairs, or the closed outer shell of an anion or a cation. One this close to a heavy atom can lie inside its core. In a void with almost no density the function is unreliable. This is the highest beside each site.

| Nearest site | ELF | Fractional position | Distance (Å) | Next nearest | Its distance (Å) |
| --- | --- | --- | --- | --- | --- |
| Sb2 | 0.73 | 0.907 0.800 0.806 | 1.38 | Er2 | 1.96 |
| Sb1 | 0.71 | 0.167 0.614 0.796 | 1.36 | Er2 | 1.80 |
| Bi5 | 0.65 | 0.815 0.600 0.037 | 1.51 | Er1 | 2.25 |
| Bi2 | 0.65 | 0.685 0.914 0.907 | 1.46 | Er2 | 2.22 |
| Bi12 | 0.65 | 0.241 0.371 0.509 | 1.46 | Er4 | 1.92 |
| Bi16 | 0.64 | 0.537 0.729 0.704 | 1.49 | Er2 | 2.27 |
| Bi15 | 0.64 | 0.389 0.986 0.593 | 1.47 | Er5 | 2.34 |
| Bi8 | 0.63 | 0.778 0.557 0.130 | 1.52 | Er1 | 2.10 |
| Bi6 | 0.63 | 0.000 0.514 0.954 | 1.46 | Er1 | 1.93 |
| Bi14 | 0.62 | 0.056 0.086 0.278 | 1.51 | Er6 | 1.97 |
| Bi10 | 0.62 | 0.722 0.300 0.611 | 1.41 | Er4 | 1.78 |
| Bi7 | 0.60 | 0.463 0.371 0.120 | 1.44 | Er1 | 2.04 |
| Bi13 | 0.60 | 0.981 0.757 0.407 | 1.45 | Bi11 | 3.07 |

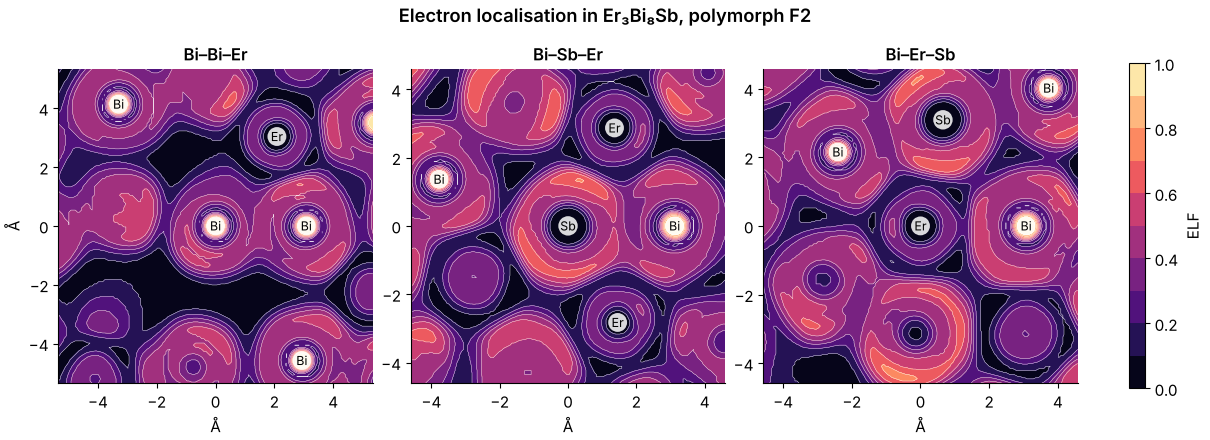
Ordering F2-169 (P1). The electron localisation function of the valence electrons in planes through Bi–Bi–Er, Bi–Sb–Er and Bi–Er–Sb. Atoms within 0.35 Å of a plane are labelled, and values inside their cores mean nothing. Any specks or ragged edges where the density is low are numerical noise.

VASP averages an electron's electrostatic energy in the smooth density over a small sphere round each nucleus. Between atoms of one element, a lower energy tends to bind the core electrons more tightly. It isn't a core level, which also feels exchange and correlation, and the true shape of the atom's own shells inside its sphere. So calculated core levels can split by more or less. These are VASP's values in eV, with the atoms in order of atomic number.

```
 average (electrostatic) potential at core
       1 -88.0318       2 -88.2943       3 -88.0319       4 -88.2946       5 -39.7184
       6 -39.3620       7 -39.1240       8 -39.3255       9 -39.4062      10 -39.5855
      11 -39.7189      12 -39.3627      13 -39.1242      14 -39.3249      15 -39.4066
      16 -39.5857      17 -63.2816      18 -63.0169      19 -63.0094      20 -62.6194
      21 -62.6632      22 -62.7912      23 -62.9560      24 -62.7193      25 -63.2931
      26 -62.1478      27 -62.5528      28 -62.6442      29 -62.5303      30 -62.7083
      31 -62.7746      32 -62.7351      33 -63.2816      34 -63.0169      35 -63.0090
      36 -62.6197      37 -62.6636      38 -62.7911      39 -62.9567      40 -62.7185
      41 -63.2928      42 -62.1474      43 -62.5527      44 -62.6436      45 -62.5300
      46 -62.7090      47 -62.7745      48 -62.7345
```

| Site | Energy at the core (eV) | Below the element's mean (eV) | Madelung potential of the Bader charges (V) |
| --- | --- | --- | --- |
| Er1 | -39.719 | +0.30 | -9.05 |
| Er2 | -39.362 | -0.06 | -10.56 |
| Er3 | -39.124 | -0.30 | -9.75 |
| Er4 | -39.325 | -0.10 | -10.45 |
| Er5 | -39.406 | -0.01 | -9.56 |
| Er6 | -39.586 | +0.17 | -9.10 |
| Bi1 | -63.282 | +0.50 | -2.39 |
| Bi2 | -63.017 | +0.24 | +1.68 |
| Bi3 | -63.009 | +0.23 | +0.28 |
| Bi4 | -62.620 | -0.16 | +2.79 |
| Bi5 | -62.663 | -0.11 | +7.35 |
| Bi6 | -62.791 | +0.01 | +3.76 |
| Bi7 | -62.956 | +0.18 | +0.75 |
| Bi8 | -62.719 | -0.06 | +2.59 |
| Bi9 | -63.293 | +0.52 | -2.79 |
| Bi10 | -62.148 | -0.63 | +10.04 |
| Bi11 | -62.553 | -0.22 | +2.74 |
| Bi12 | -62.644 | -0.13 | +7.25 |
| Bi13 | -62.530 | -0.25 | +2.45 |
| Bi14 | -62.709 | -0.07 | +2.55 |
| Bi15 | -62.775 | 0.00 | +4.22 |
| Bi16 | -62.735 | -0.04 | +4.06 |
| Sb1 | -88.032 | -0.13 | +6.39 |
| Sb2 | -88.294 | +0.13 | +9.70 |

The Madelung potentials are Ewald sums over point charges at the other nuclei. A higher one binds electrons more tightly, but it leaves out the atom's own charge and the shapes of its neighbours, so it need not follow small shifts. Their energy, E = ½ Σ qV, is -2.89 eV per atom with the Bader charges.

### Means over the orderings

The weights are scaled to add to one: 0.653, 0.328 and 0.019. The spread is the weighted standard deviation.

| Element | Bader charge (e) | Spread between orderings (e) | Volume (Å³) |
| --- | --- | --- | --- |
| Er | +1.479 | 0.001 | 18.23 |
| Bi | -0.414 | 0.006 | 34.79 |
| Sb | -1.130 | 0.052 | 35.28 |

| Pair | Distance (Å) | Least density (e/Å³) | Orderings that have it |
| --- | --- | --- | --- |
| Bi–Sb | 3.080 | 0.267 | F2-20 (Cm), F2-1 (Cm) and F2-169 (P1) |
| Bi–Bi | 3.263 | 0.211 | F2-20 (Cm), F2-1 (Cm) and F2-169 (P1) |
| Er–Sb | 3.133 | 0.206 | F2-20 (Cm), F2-1 (Cm) and F2-169 (P1) |
| Er–Bi | 3.357 | 0.151 | F2-20 (Cm), F2-1 (Cm) and F2-169 (P1) |
| Er–Er | 4.213 | 0.074 | F2-20 (Cm), F2-1 (Cm) and F2-169 (P1) |

## Elastic constants of Er3Bi8Sb, polymorph F2

The elastic tensor says how hard the crystal is to deform in each way, and so whether it is mechanically stable, how stiff a polycrystal or a film of it would be, and how fast sound travels in it. It is found here by straining the cell a little, relaxing the atoms and reading the stress.

### Ordering 1 of polymorph F2, which stands for 65% of the weight at 300 K

The calculations are in VASP, with the projector augmented-wave method, plane waves up to 600 eV and r²SCAN+rVV10. The cell has 24 atoms, and its k-mesh is 10×4×3, centred on Γ. Since it is treated as a metal, as this cell has no gap at rest in this functional without spin polarisation, the levels are filled by linear tetrahedra, without Blöchl's correction and ignoring SIGMA, and the strains are twice the usual ones. Both lessen the swing of the shear constants with the mesh. There is no spin polarisation or spin–orbit coupling. The 4f electrons of Er are frozen in the core, as in the trivalent ion, so any moment of theirs, its coupling to strain and any change of valence are left out. Every distorted cell keeps that mesh and the same Fourier grids, of which the finer is 64×150×250, so that the errors of the grids cancel between cells. VASP calculates one fixed geometry at a time, which is called a point, and a quasi-Newton optimiser outside it moves the atoms between points, with a first guess at the curvatures that it corrects as it goes. The first point of a run starts from rough orbitals in PBE.

These settings move the minimum a little, so the cell was relaxed again, from where an earlier relaxation had ended, and then the atoms alone. The points' volumes were 736.76, 751.59, 738.25, 736.11, 737.12, 737.12, 737.12, 737.12, 737.12, 737.12, 737.12, 737.12, 737.12, 737.12, 737.12, 737.12 and 737.12 Å³. The second is a deliberate change, which tests the stress against the energy. A soft crystal's stress depends strongly on where its atoms sit, so the limit on forces is 3 meV/Å, or 6 after eight points. A relaxation that never meets its limits ends by calculating its best geometry again. VASP's input for the last of these points was:

```
ENCUT = 600
PREC = Normal
LASPH = True
GGA_COMPAT = False
LMAXMIX = 6
LREAL = False
ISIF = 2
ALGO = Normal
EDIFF = 1.2e-06
NELM = 100
NELMIN = 14
NBANDS = 200
ISMEAR = -4
SIGMA = 0.03
NGXF = 64
NGYF = 150
NGZF = 250
NGX = 30
NGY = 72
NGZ = 108
AMIX = 0.4
AMIX_MAG = 0.6
BMIX_MAG = 0.3
AMIN = 0.1
METAGGA = R2SCAN
LUSE_VDW = True
IVDW_NL = 2
BPARAM = 11.95
CPARAM = 0.0093
```

The run was last resumed at point 8, which starts the electrons afresh. There they settled in these cycles, whose columns are the step, the energy in eV, its change, the change of the band energy, the number of evaluations, and the residuals of the orbitals and of the density:

```
DAV:   1    -0.118984708082E+04   -0.11898E+04   -0.63069E+00 37956   0.173E+01    0.227E+00
DAV:   2    -0.118992638004E+04   -0.79299E-01   -0.93331E-01 50184   0.744E+00    0.178E+00
DAV:   3    -0.118994451160E+04   -0.18132E-01   -0.15314E-01 43020   0.302E+00    0.128E+00
DAV:   4    -0.118995546836E+04   -0.10957E-01   -0.54425E-02 44412   0.218E+00    0.394E-01
DAV:   5    -0.118995478884E+04    0.67952E-03   -0.24559E-02 45420   0.151E+00    0.948E-02
DAV:   6    -0.118995569442E+04   -0.90558E-03   -0.79765E-03 47076   0.626E-01    0.107E-01
DAV:   7    -0.118995585276E+04   -0.15834E-03   -0.16684E-03 46224   0.307E-01    0.806E-02
DAV:   8    -0.118995590949E+04   -0.56731E-04   -0.53992E-04 49200   0.164E-01    0.218E-02
DAV:   9    -0.118995592678E+04   -0.17296E-04   -0.15599E-04 42960   0.102E-01    0.119E-02
DAV:  10    -0.118995593265E+04   -0.58670E-05   -0.53664E-05 38484   0.504E-02    0.572E-03
DAV:  11    -0.118995593031E+04    0.23355E-05   -0.14939E-05 23736   0.321E-02    0.264E-03
DAV:  12    -0.118995593043E+04   -0.11820E-06   -0.71683E-06 22296   0.223E-02
```

For each point the next listing has VASP's last cycle, its energy in eV and its stress, and then the largest force. The stress is in kbar, in the order xx, yy, zz, xy, yz, zx, and is positive in compression. Below, stresses are multiplied by −0.1, to be in GPa and positive in tension, and are put in the order xx, yy, zz, yz, xz, xy.

```
point 1
DAV:  14    -0.118995266819E+04   -0.33653E-06   -0.71970E-06 18704   0.190E-02
   1 F= -.11899527E+04 E0= -.11899527E+04  d E =0.000000E+00
  in kB      -1.12666    -0.58743    -1.36886     0.00000     0.00000    -0.42219
  largest force 44.4 meV/Å
point 2
DAV:  15    -0.118990322355E+04   -0.63524E-06   -0.19088E-06 18432   0.164E-02
   1 F= -.11899032E+04 E0= -.11899032E+04  d E =0.000000E+00
  in kB      -7.72073    -9.85130    -9.51973     0.00000     0.00000    -0.07677
  largest force 171.4 meV/Å
point 3
DAV:  17    -0.118995305174E+04   -0.50088E-06   -0.80640E-07 17688   0.129E-02
   1 F= -.11899531E+04 E0= -.11899531E+04  d E =0.000000E+00
  in kB      -1.70688    -1.70184    -0.84831     0.00000     0.00000     0.01915
  largest force 61.1 meV/Å
point 4
DAV:  13    -0.118995239760E+04   -0.10142E-05   -0.33292E-06 19840   0.225E-02
   1 F= -.11899524E+04 E0= -.11899524E+04  d E =0.000000E+00
  in kB       0.43804    -0.54411    -0.14570    -0.00000     0.00000     0.39622
  largest force 69.9 meV/Å
point 5
DAV:  12    -0.118995504120E+04   -0.57988E-06   -0.58914E-06 20696   0.222E-02
   1 F= -.11899550E+04 E0= -.11899550E+04  d E =0.000000E+00
  in kB      -1.03557    -0.74192    -1.29128     0.00000     0.00000    -0.18938
  largest force 20.1 meV/Å
point 6
DAV:  10    -0.118995592933E+04    0.11477E-06   -0.90201E-06 20704   0.295E-02
   1 F= -.11899559E+04 E0= -.11899559E+04  d E =0.000000E+00
  in kB      -0.86374    -0.92493    -0.83722    -0.00000     0.00000     0.05251
  largest force 5.4 meV/Å
point 7
DAV:   5    -0.118995592911E+04   -0.78828E-07   -0.10343E-06 16352   0.192E-02
   1 F= -.11899559E+04 E0= -.11899559E+04  d E =0.000000E+00
  in kB      -0.82900    -0.88518    -0.83393     0.00000    -0.00000     0.04196
  largest force 9.1 meV/Å
point 8
DAV:  12    -0.118995593043E+04   -0.11820E-06   -0.71683E-06 22296   0.223E-02
   1 F= -.11899559E+04 E0= -.11899559E+04  d E =0.000000E+00
  in kB      -0.80136    -0.85966    -0.81459    -0.00000    -0.00000     0.04135
  largest force 3.7 meV/Å
point 9
DAV:   8    -0.118995592676E+04   -0.70012E-06   -0.62469E-06 26892   0.225E-02
   1 F= -.11899559E+04 E0= -.11899559E+04  d E =0.000000E+00
  in kB      -0.78442    -0.79654    -0.79756    -0.00000     0.00000    -0.01574
  largest force 6.3 meV/Å
point 10
DAV:  15    -0.118992818616E+04   -0.10687E-05   -0.69473E-06 20520   0.182E-02
   1 F= -.11899282E+04 E0= -.11899282E+04  d E =0.000000E+00
  in kB       0.19933     1.02183     0.38876     0.00000     0.00000    -0.86316
  largest force 89.3 meV/Å
point 11
DAV:  16    -0.118995560306E+04   -0.11866E-05   -0.24262E-06 19068   0.191E-02
   1 F= -.11899556E+04 E0= -.11899556E+04  d E =0.000000E+00
  in kB      -0.74310    -0.70738    -0.74565     0.00000     0.00000    -0.04633
  largest force 6.8 meV/Å
point 12
DAV:  14    -0.118995588337E+04   -0.72709E-07   -0.46545E-07 16968   0.119E-02
   1 F= -.11899559E+04 E0= -.11899559E+04  d E =0.000000E+00
  in kB      -0.78260    -0.77901    -0.77820     0.00000     0.00000    -0.02356
  largest force 5.6 meV/Å
point 13
DAV:  14    -0.118995577537E+04   -0.15403E-07   -0.40028E-07 14904   0.108E-02
   1 F= -.11899558E+04 E0= -.11899558E+04  d E =0.000000E+00
  in kB      -0.73737    -0.75915    -0.79834    -0.00000     0.00000     0.00208
  largest force 13.8 meV/Å
point 14
DAV:  14    -0.118995587317E+04   -0.23712E-07   -0.30140E-07 14880   0.103E-02
   1 F= -.11899559E+04 E0= -.11899559E+04  d E =0.000000E+00
  in kB      -0.76849    -0.77927    -0.78256    -0.00000     0.00000    -0.00867
  largest force 5.0 meV/Å
point 15
DAV:  14    -0.118995581939E+04   -0.19601E-07   -0.17900E-07 14880   0.767E-03
   1 F= -.11899558E+04 E0= -.11899558E+04  d E =0.000000E+00
  in kB      -0.75762    -0.79577    -0.81782    -0.00000    -0.00000     0.02893
  largest force 12.9 meV/Å
point 16
DAV:  14    -0.118995586724E+04   -0.15250E-07   -0.10446E-07 14880   0.542E-03
   1 F= -.11899559E+04 E0= -.11899559E+04  d E =0.000000E+00
  in kB      -0.76394    -0.78291    -0.79051    -0.00000    -0.00000     0.00275
  largest force 4.2 meV/Å
point 17
DAV:  14    -0.118995586740E+04   -0.13570E-07   -0.75190E-08 14868   0.449E-03
   1 F= -.11899559E+04 E0= -.11899559E+04  d E =0.000000E+00
  in kB      -0.76368    -0.78395    -0.79129    -0.00000    -0.00000     0.00280
  largest force 6.0 meV/Å
```

The last point's cell, and its atoms' positions in Å and forces in eV/Å, follow. The atoms are in the order 2 Sb, 6 Er and 16 Bi.

```
  volume of cell :      737.12
      direct lattice vectors                 reciprocal lattice vectors
     0.000000006  4.230153300  0.000000001     0.029591558  0.236398052  0.004470065
    -1.557843700  0.000000000 10.312830500     0.000116828 -0.000000000  0.096984237
    16.899786097 -2.115076675 -0.020357700     0.059183116 -0.000000000  0.008940130

 POSITION                                       TOTAL-FORCE (eV/Angst)
 -----------------------------------------------------------------------------------
     10.71834     -0.00000      2.19535         0.003140     -0.000000     -0.005105
      6.83284     -0.00000      3.23360         0.002921     -0.000000     -0.001578
      0.33644      2.11508      5.49938        -0.000257      0.000000     -0.000105
     13.09354     -0.00000      7.39199        -0.000154      0.000000     -0.000004
     12.91834      2.11508      2.14626        -0.000652      0.000000      0.000246
      9.15399      2.11508      3.86956        -0.000084      0.000000     -0.000141
      9.01106     -0.00000      9.34013        -0.000639      0.000000     -0.000264
      5.64062      2.11508      1.25742        -0.000229      0.000000     -0.000034
     -0.36179      2.11508      9.19792        -0.000928      0.000000      0.000693
     12.14079      2.11508      5.24356        -0.000320      0.000000     -0.001370
     14.83614     -0.00000      0.43990        -0.001269      0.000000     -0.000909
      2.61226      2.11508      8.27634         0.000218     -0.000000      0.002220
     16.39858      2.11508      2.89742         0.002641     -0.000000      0.001488
     15.51463      2.11508      7.16020        -0.001174      0.000000     -0.000348
     11.50718      2.11508      9.21524        -0.000341      0.000000     -0.002671
     14.34647     -0.00000      4.17341         0.000445     -0.000000     -0.001586
      2.68235      2.11508      3.06047         0.000389     -0.000000      0.002404
      2.80331     -0.00000      5.98720         0.000641     -0.000000      0.002632
      5.32501      2.11508      4.83081         0.003690     -0.000000      0.003321
      7.78074      2.11508      7.13968        -0.001303      0.000000      0.000120
      5.51584     -0.00000      9.32376        -0.001786      0.000000      0.000554
      3.14460     -0.00000      0.81674        -0.002774      0.000000      0.002281
      8.74406      2.11508      0.60045        -0.001332      0.000000      0.000073
      9.88587     -0.00000      6.25923        -0.000842      0.000000     -0.001918
 -----------------------------------------------------------------------------------
    total drift:                                0.003918     -0.000076      0.001234
```

This is the unstrained structure of ordering 1 of polymorph F2. Reduced by its symmetry, with the conventional cell in Å and degrees and one atom of each site, it is:

```
Cm; a 33.800, b 4.230, c 10.430, α 90.0, β 98.7, γ 90.0
Er 2a 0.465 0.000 0.467
Er 2a 0.079 0.500 0.282
Er 2a 0.108 0.000 0.790
Er 2a 0.212 0.000 0.624
Er 2a 0.192 0.500 0.093
Er 2a 0.327 0.000 0.877
Bi 2a 0.470 0.000 0.108
Bi 2a 0.117 0.000 0.490
Bi 2a 0.059 0.500 0.956
Bi 2a 0.386 0.000 0.197
Bi 2a 0.002 0.000 0.717
Bi 2a 0.009 0.000 0.304
Bi 2a 0.118 0.000 0.105
Bi 2a 0.057 0.500 0.594
Bi 2a 0.407 0.000 0.703
Bi 2a 0.390 0.500 0.419
Bi 2a 0.321 0.000 0.531
Bi 2a 0.238 0.000 0.307
Bi 2a 0.295 0.500 0.095
Bi 2a 0.403 0.500 0.920
Bi 2a 0.239 0.000 0.941
Bi 2a 0.179 0.500 0.392
Sb 2a 0.173 0.500 0.786
Sb 2a 0.283 0.500 0.686
Er has 10 to 12 neighbours at 3.05–4.23 Å; Bi has 4 to 8 neighbours at 3.05–3.95 Å; Sb has 5 or 6 neighbours at 3.05–3.20 Å.
```

Tensors and directions refer to the frame that has x along a and y along b. In it the conventional cell's vectors, in Å, are:

```
a = -33.7996 0.0000 0.0407
b = 0.0000 4.2302 0.0000
c = 1.5578 0.0000 -10.3128
```

### The strained cells

Hooke's law in Voigt's notation is σ = C ε, where the indices 1 to 6 stand for xx, yy, zz, yz, xz and xy, and a shear is the engineering strain, twice the tensor's entry. The symmetry of this cell leaves 13 independent constants. Each strain gives six stresses, and 4 strains fix them all. Each is taken with both signs, and half the difference of the two stresses is used, which cancels the stress at rest and the term of second order. In each run the first point has the atoms carried along by the strain, and the later ones relax them at a fixed cell. The last geometry is calculated again, from its own orbitals, since the stress settles later than the energy. The forces' change between such repeats is their noise, and can take them a little over the limit.

Strain 1 is ε₃ = 2%, ε₄ = 3%.

```
point 1
DAV:  14    -0.118979988027E+04   -0.27563E-06   -0.72282E-06 18720   0.151E-02
   1 F= -.11897999E+04 E0= -.11897999E+04  d E =0.000000E+00
  in kB      -7.47620    -8.50558   -17.18856    -0.02502   -11.01247    -0.24222
  largest force 210.1 meV/Å
point 2
DAV:  16    -0.118983563615E+04   -0.82883E-06   -0.26304E-06 21220   0.171E-02
   1 F= -.11898356E+04 E0= -.11898356E+04  d E =0.000000E+00
  in kB      -5.42359    -6.31253   -11.36333    -0.04606    -8.28018     0.19328
  largest force 78.1 meV/Å
point 3
DAV:  13    -0.118983911459E+04   -0.50216E-06   -0.41444E-06 21640   0.231E-02
   1 F= -.11898391E+04 E0= -.11898391E+04  d E =0.000000E+00
  in kB      -6.02502    -6.86414   -12.60329     0.16059    -7.95748     0.44641
  largest force 45.5 meV/Å
point 4
DAV:  11    -0.118984090091E+04   -0.88177E-06   -0.30942E-06 21410   0.199E-02
   1 F= -.11898409E+04 E0= -.11898409E+04  d E =0.000000E+00
  in kB      -5.87823    -6.85004   -12.63058     0.09888    -8.40687     0.33162
  largest force 12.2 meV/Å
point 5
DAV:  14    -0.118984095658E+04   -0.19420E-07   -0.22819E-07 15810   0.937E-03
   1 F= -.11898410E+04 E0= -.11898410E+04  d E =0.000000E+00
  in kB      -5.89636    -6.80168   -12.52321     0.09299    -8.28501     0.30670
  largest force 6.7 meV/Å
point 6
DAV:  14    -0.118984098066E+04   -0.13279E-07   -0.15873E-07 15110   0.812E-03
   1 F= -.11898410E+04 E0= -.11898410E+04  d E =0.000000E+00
  in kB      -5.85949    -6.79309   -12.50801     0.10501    -8.29954     0.35663
  largest force 5.5 meV/Å
point 7
DAV:  14    -0.118984097745E+04   -0.18714E-07   -0.16981E-07 14300   0.775E-03
   1 F= -.11898410E+04 E0= -.11898410E+04  d E =0.000000E+00
  in kB      -5.87753    -6.82039   -12.56273     0.09804    -8.32064     0.31923
  largest force 6.7 meV/Å
point 8
DAV:  14    -0.118984097499E+04    0.76325E-08   -0.21411E-07 14300   0.819E-03
   1 F= -.11898410E+04 E0= -.11898410E+04  d E =0.000000E+00
  in kB      -5.86686    -6.79286   -12.52174     0.10095    -8.32110     0.33408
  largest force 5.9 meV/Å
point 9
DAV:  14    -0.118984098033E+04    0.12806E-07   -0.33347E-07 14410   0.103E-02
   1 F= -.11898410E+04 E0= -.11898410E+04  d E =0.000000E+00
  in kB      -5.85075    -6.79919   -12.50884     0.10509    -8.28502     0.35822
  largest force 7.4 meV/Å
point 10
DAV:  14    -0.118984097131E+04   -0.29082E-07   -0.28955E-07 14730   0.103E-02
   1 F= -.11898410E+04 E0= -.11898410E+04  d E =0.000000E+00
  in kB      -5.87074    -6.80177   -12.53820     0.09944    -8.31029     0.31156
  largest force 7.1 meV/Å
point 11
DAV:  14    -0.118984097817E+04    0.54060E-08   -0.21889E-07 14360   0.885E-03
   1 F= -.11898410E+04 E0= -.11898410E+04  d E =0.000000E+00
  in kB      -5.87529    -6.81574   -12.55254     0.10033    -8.32421     0.34048
  largest force 5.8 meV/Å
point 12
DAV:  14    -0.118984098176E+04   -0.10907E-07   -0.14344E-07 14260   0.714E-03
   1 F= -.11898410E+04 E0= -.11898410E+04  d E =0.000000E+00
  in kB      -5.86195    -6.80238   -12.52447     0.10292    -8.29809     0.33461
  largest force 3.6 meV/Å
point 13
DAV:  14    -0.118984098184E+04   -0.93569E-08   -0.54697E-08 14240   0.423E-03
   1 F= -.11898410E+04 E0= -.11898410E+04  d E =0.000000E+00
  in kB      -5.86006    -6.80083   -12.52261     0.10286    -8.29811     0.33513
  largest force 2.5 meV/Å
```

The last point's cell, positions and forces are:

```
  volume of cell :      751.69
      direct lattice vectors                 reciprocal lattice vectors
     0.000000000  4.230153300  0.063452300     0.029591559  0.236384459  0.000906174
    -1.557843700  0.154692500 10.519087100     0.000116828 -0.001426553  0.095103564
    16.899786100 -2.115382100 -0.052491000     0.059183116 -0.000131502  0.008766767

 POSITION                                       TOTAL-FORCE (eV/Angst)
 -----------------------------------------------------------------------------------
     10.72567      0.05640      2.23602        -0.000199     -0.000057     -0.000493
      6.84769      0.03474      3.30929         0.000110     -0.000926      0.000538
      0.33143      2.21105      5.61186         0.000042      0.000037     -0.000004
     13.07802      0.10874      7.52686         0.000174      0.000187      0.000063
     12.93151      2.16905      2.22659        -0.000254      0.000101      0.000080
      9.17403      2.17780      3.98240        -0.000105     -0.000029      0.000131
      8.98942      0.15568      9.53707        -0.000150      0.000098      0.000295
      5.64915      2.14820      1.35323        -0.000325     -0.000251      0.000433
     -0.33069      2.18086      9.34210         0.000448      0.000895      0.000783
     12.12745      2.21805      5.38283         0.002344     -0.000045     -0.000782
     14.82229      0.00028      0.42203        -0.000818      0.000304     -0.000205
      2.63113      2.17919      8.40965        -0.000887      0.000563      0.000643
     16.37994     -2.02285      2.94881        -0.001525     -0.000150     -0.001598
     15.51710      2.21494      7.31178        -0.000315     -0.000118     -0.000881
     11.50488      2.27417      9.43942         0.001665      0.000730     -0.000811
     14.33846      0.07313      4.25311        -0.000908     -0.000268     -0.000045
      2.69947      2.12067      3.13567         0.000549      0.000934      0.001928
      2.79967      0.07355      6.09669         0.000106     -0.000778     -0.000305
      5.33628      2.12134      4.93549         0.000261     -0.000155      0.000363
      7.75539      2.22963      7.34382         0.001579      0.000433      0.000331
      5.51292      0.20075      9.58487        -0.000597     -0.000721     -0.000391
      3.14627      0.01576      0.85844        -0.001209     -0.000806      0.000196
      8.75463      2.12472      0.67380        -0.001497      0.000036      0.000197
      9.85918      0.10834      6.40603         0.001511     -0.000016     -0.000466
 -----------------------------------------------------------------------------------
    total drift:                                0.006588     -0.002201      0.002527
```

Strain 1 reversed is ε₃ = −2%, ε₄ = −3%.

```
point 1
DAV:  12    -0.118977078312E+04    0.43233E-06   -0.80867E-06 22356   0.213E-02
   1 F= -.11897708E+04 E0= -.11897708E+04  d E =0.000000E+00
  in kB       7.26545     9.51122    20.64203     0.08072    13.37537     0.41257
  largest force 252.0 meV/Å
point 2
DAV:  14    -0.118981376276E+04   -0.37512E-06   -0.95967E-06 23460   0.287E-02
   1 F= -.11898138E+04 E0= -.11898138E+04  d E =0.000000E+00
  in kB       6.16740     6.69468    14.56531    -0.14736     9.90635    -0.40798
  largest force 53.9 meV/Å
point 3
DAV:  14    -0.118981528450E+04   -0.51515E-06   -0.45936E-06 20364   0.192E-02
   1 F= -.11898153E+04 E0= -.11898153E+04  d E =0.000000E+00
  in kB       6.22011     7.26959    15.08641    -0.06980     9.53800    -0.21714
  largest force 55.4 meV/Å
point 4
DAV:  13    -0.118981845165E+04   -0.33988E-06   -0.17294E-06 19980   0.168E-02
   1 F= -.11898185E+04 E0= -.11898185E+04  d E =0.000000E+00
  in kB       6.09669     6.93543    15.16352    -0.15394     9.85322    -0.20647
  largest force 8.3 meV/Å
point 5
DAV:  14    -0.118981849399E+04   -0.11979E-06   -0.84388E-07 16524   0.151E-02
   1 F= -.11898185E+04 E0= -.11898185E+04  d E =0.000000E+00
  in kB       6.15362     7.03886    15.15440    -0.12714     9.80777    -0.24182
  largest force 11.5 meV/Å
point 6
DAV:  14    -0.118981851027E+04   -0.56854E-07   -0.66820E-07 16176   0.145E-02
   1 F= -.11898185E+04 E0= -.11898185E+04  d E =0.000000E+00
  in kB       6.15022     6.98518    15.14494    -0.13039     9.77721    -0.22346
  largest force 9.6 meV/Å
point 7
DAV:  14    -0.118981852044E+04   -0.14246E-07   -0.17173E-07 15132   0.781E-03
   1 F= -.11898185E+04 E0= -.11898185E+04  d E =0.000000E+00
  in kB       6.10974     6.98815    15.16097    -0.13789     9.83440    -0.23516
  largest force 4.9 meV/Å
point 8
DAV:  14    -0.118981852989E+04   -0.60027E-08   -0.16701E-07 14880   0.731E-03
   1 F= -.11898185E+04 E0= -.11898185E+04  d E =0.000000E+00
  in kB       6.15828     6.99626    15.14174    -0.12918     9.80954    -0.23154
  largest force 2.8 meV/Å
point 9
DAV:  14    -0.118981847407E+04   -0.19209E-08   -0.15674E-07 14952   0.772E-03
   1 F= -.11898185E+04 E0= -.11898185E+04  d E =0.000000E+00
  in kB       6.23378     7.01437    15.08501    -0.10756     9.75469    -0.25079
  largest force 8.5 meV/Å
point 10
DAV:  14    -0.118981853001E+04   -0.17470E-07   -0.10994E-07 14880   0.605E-03
   1 F= -.11898185E+04 E0= -.11898185E+04  d E =0.000000E+00
  in kB       6.16417     6.99742    15.12572    -0.12583     9.79704    -0.23280
  largest force 1.2 meV/Å
point 11
DAV:  14    -0.118981853016E+04   -0.61627E-08   -0.47801E-08 14880   0.417E-03
   1 F= -.11898185E+04 E0= -.11898185E+04  d E =0.000000E+00
  in kB       6.16589     6.99893    15.12689    -0.12581     9.79716    -0.23307
  largest force 2.3 meV/Å
```

The last point's cell, positions and forces are:

```
  volume of cell :      722.21
      direct lattice vectors                 reciprocal lattice vectors
     0.000000000  4.230153300 -0.063452300     0.029591558  0.236520775  0.008181508
    -1.557843700 -0.154692500 10.106573900     0.000116828  0.001484794  0.098986234
    16.899786100 -2.114771300  0.011775600     0.059183116  0.000136870  0.009124676

 POSITION                                       TOTAL-FORCE (eV/Angst)
 -----------------------------------------------------------------------------------
     10.71725     -0.06050      2.14846        -0.000312     -0.000105      0.000305
      6.82105     -0.03429      3.16634         0.001686     -0.000218     -0.000559
      0.34629      2.01398      5.40440        -0.000869     -0.000041     -0.000274
     13.11540     -0.11067      7.23934        -0.000064     -0.000244     -0.000402
     12.90998      2.06100      2.05556        -0.000428     -0.000268      0.000051
      9.13673      2.04807      3.74336         0.000040     -0.000098     -0.000183
      9.02329     -0.14601      9.14082        -0.000473     -0.000180     -0.000434
      5.62976      2.08534      1.18044        -0.000058      0.000090     -0.000217
     -0.40430      2.03128      9.06030        -0.001538     -0.000204      0.000541
     12.15337      2.00877      5.09206         0.000758      0.001031      0.001486
     14.83757     -0.01013      0.43038         0.000219     -0.000172      0.000749
      2.58339      2.03767      8.14468         0.000989     -0.000500     -0.001099
     16.43469      2.02267      2.79881         0.000286      0.000781     -0.000316
     15.51084      2.00904      7.01266        -0.000677      0.000134     -0.000256
     11.49738      1.96128      8.97141        -0.000990      0.000090      0.000129
     14.37093     -0.07750      4.08421         0.000074      0.001092      0.000401
      2.66674      2.11623      3.00502         0.000868     -0.000661      0.000193
      2.80709     -0.06831      5.87959         0.000913     -0.000175      0.000306
      5.32317      2.10289      4.73935         0.002037     -0.000261     -0.000984
      7.80878      2.00287      6.93151        -0.001932     -0.000376      0.001011
      5.50404     -0.19377      9.06924         0.000089      0.001001     -0.000905
      3.14477      0.00823      0.79590        -0.000318     -0.000395      0.000234
      8.72349      2.11226      0.52005         0.000689     -0.000521      0.000221
      9.91960     -0.10271      6.10684        -0.000989      0.000199      0.000001
 -----------------------------------------------------------------------------------
    total drift:                                0.008894      0.002205     -0.002741
```

Strain 2 is ε₅ = 3%, ε₆ = 3%.

```
point 1
DAV:  13    -0.118979875754E+04    0.42720E-06   -0.21205E-06 20028   0.169E-02
   1 F= -.11897988E+04 E0= -.11897988E+04  d E =0.000000E+00
  in kB       1.23368     0.62746    -0.13404   -12.95446     0.57698    -9.68630
  largest force 302.3 meV/Å
point 2
DAV:  16    -0.118985293924E+04   -0.82959E-06   -0.11784E-06 19572   0.131E-02
   1 F= -.11898529E+04 E0= -.11898529E+04  d E =0.000000E+00
  in kB      -0.03511    -0.57323     0.65785    -8.29008     0.36460    -5.25887
  largest force 49.6 meV/Å
point 3
DAV:  12    -0.118985430648E+04   -0.94224E-06   -0.23199E-06 21804   0.196E-02
   1 F= -.11898543E+04 E0= -.11898543E+04  d E =0.000000E+00
  in kB       0.11114    -0.55585     0.47988    -8.53426     0.29372    -5.83787
  largest force 48.8 meV/Å
point 4
DAV:  12    -0.118985504519E+04   -0.56816E-06   -0.14337E-06 19188   0.168E-02
   1 F= -.11898550E+04 E0= -.11898550E+04  d E =0.000000E+00
  in kB      -0.08355    -0.60047     0.24712    -8.64264     0.29224    -5.96119
  largest force 21.6 meV/Å
point 5
DAV:  14    -0.118985536553E+04   -0.15003E-07   -0.70376E-07 17100   0.150E-02
   1 F= -.11898554E+04 E0= -.11898554E+04  d E =0.000000E+00
  in kB       0.05299    -0.52759     0.49846    -8.58619     0.30174    -5.75454
  largest force 15.8 meV/Å
point 6
DAV:  14    -0.118985533021E+04   -0.24898E-07   -0.41295E-07 16980   0.111E-02
   1 F= -.11898553E+04 E0= -.11898553E+04  d E =0.000000E+00
  in kB       0.04842    -0.55747     0.40164    -8.56539     0.30459    -5.85633
  largest force 13.3 meV/Å
point 7
DAV:  14    -0.118985538086E+04   -0.37238E-07   -0.49933E-07 16956   0.137E-02
   1 F= -.11898554E+04 E0= -.11898554E+04  d E =0.000000E+00
  in kB      -0.01322    -0.58061     0.38212    -8.63075     0.29451    -5.81161
  largest force 13.7 meV/Å
point 8
DAV:  14    -0.118985541953E+04   -0.23741E-07   -0.46235E-07 16056   0.109E-02
   1 F= -.11898554E+04 E0= -.11898554E+04  d E =0.000000E+00
  in kB       0.04002    -0.57749     0.38523    -8.56964     0.29610    -5.81119
  largest force 7.3 meV/Å
point 9
DAV:  14    -0.118985538225E+04   -0.45264E-07   -0.71218E-07 16296   0.130E-02
   1 F= -.11898554E+04 E0= -.11898554E+04  d E =0.000000E+00
  in kB       0.03636    -0.50988     0.45658    -8.57499     0.29682    -5.82883
  largest force 10.6 meV/Å
point 10
DAV:  14    -0.118985542074E+04   -0.39043E-07   -0.38524E-07 16044   0.101E-02
   1 F= -.11898554E+04 E0= -.11898554E+04  d E =0.000000E+00
  in kB       0.00793    -0.58390     0.39680    -8.61159     0.30507    -5.79357
  largest force 8.2 meV/Å
point 11
DAV:  14    -0.118985543543E+04   -0.23116E-07   -0.27090E-07 14880   0.865E-03
   1 F= -.11898554E+04 E0= -.11898554E+04  d E =0.000000E+00
  in kB       0.03227    -0.55276     0.40424    -8.57909     0.29052    -5.81473
  largest force 7.9 meV/Å
point 12
DAV:  14    -0.118985543203E+04   -0.12304E-07   -0.13744E-07 14880   0.650E-03
   1 F= -.11898554E+04 E0= -.11898554E+04  d E =0.000000E+00
  in kB       0.04102    -0.54635     0.43199    -8.59379     0.30831    -5.79552
  largest force 3.2 meV/Å
point 13
DAV:  14    -0.118985543219E+04   -0.20300E-08   -0.13237E-07 14880   0.504E-03
   1 F= -.11898554E+04 E0= -.11898554E+04  d E =0.000000E+00
  in kB       0.04058    -0.54729     0.43155    -8.59375     0.30862    -5.79566
  largest force 4.8 meV/Å
```

The last point's cell, positions and forces are:

```
  volume of cell :      736.78
      direct lattice vectors                 reciprocal lattice vectors
     0.063452300  4.230153300  0.000000000     0.025990232  0.236008199  0.004080212
    -1.403151200 -0.023367700 10.289462800    -0.001338537  0.000020078  0.097004316
    16.867754600 -1.861579900  0.233139100     0.059075598 -0.000886134  0.008053996

 POSITION                                       TOTAL-FORCE (eV/Angst)
 -----------------------------------------------------------------------------------
     10.75236      0.16170      2.34600         0.003975      0.000862     -0.002581
      6.88552      0.10713      3.37885         0.000964     -0.000113     -0.000318
      0.43831      2.10821      5.45511        -0.000720     -0.000306     -0.000215
     13.19003      0.17568      7.54338        -0.000048     -0.000189     -0.000415
     12.98770      2.27143      2.32244        -0.000376     -0.000024      0.000058
      9.24332      2.27426      4.02789        -0.000194     -0.000026      0.000154
      9.14611      0.14170      9.47644        -0.000508     -0.000216      0.000162
      5.68248      2.22209      1.41857        -0.000074     -0.000049      0.000009
     -0.19773      2.08235      9.17441        -0.001742     -0.000297      0.001247
     12.25302      2.29405      5.40500         0.001658     -0.000470     -0.000792
     14.82252      0.14663      0.59200         0.001910      0.000325      0.001620
      2.78135      2.15996      8.31661         0.000525      0.000640     -0.000324
     16.50966      2.28093      3.07157        -0.000042      0.000077     -0.000169
     15.65580      2.34493      7.38906        -0.001345     -0.001537      0.000828
     11.66136      2.26970      9.36820        -0.000342     -0.000828     -0.000004
     14.43259      0.17763      4.33851         0.000592     -0.000564     -0.000441
      2.79869      2.17246      3.13971        -0.001510      0.001428     -0.000757
      2.86377      0.03790      6.02947         0.001641      0.000045     -0.000337
      5.43462      2.24424      4.98479        -0.003922      0.001048      0.001249
      7.89256      2.30353      7.28956         0.001556      0.000069      0.000003
      5.66951      0.14437      9.46440        -0.000948     -0.000079     -0.000408
      3.16553      0.06724      0.86616        -0.000707      0.000705      0.001185
      8.78220      2.26626      0.76761        -0.000831     -0.000097     -0.000153
      9.96753      0.16538      6.39899         0.000488     -0.000406      0.000398
 -----------------------------------------------------------------------------------
    total drift:                               -0.000646      0.000482      0.007789
```

Strain 2 reversed is ε₅ = −3%, ε₆ = −3%.

```
point 1
DAV:  12    -0.118979803723E+04    0.41923E-06   -0.74966E-06 22044   0.207E-02
   1 F= -.11897980E+04 E0= -.11897980E+04  d E =0.000000E+00
  in kB      -0.13338     0.43112     0.79319    12.82594     0.62757    10.02483
  largest force 269.9 meV/Å
point 2
DAV:  16    -0.118984897260E+04   -0.70372E-06   -0.12345E-06 20940   0.122E-02
   1 F= -.11898490E+04 E0= -.11898490E+04  d E =0.000000E+00
  in kB       1.06414     0.70558    -0.15134     8.33354     0.24090     5.47550
  largest force 97.2 meV/Å
point 3
DAV:  13    -0.118985264814E+04   -0.13797E-06   -0.17597E-06 19356   0.155E-02
   1 F= -.11898526E+04 E0= -.11898526E+04  d E =0.000000E+00
  in kB       0.00352     0.07602    -0.40376     8.68148     0.08138     6.12009
  largest force 30.9 meV/Å
point 4
DAV:  10    -0.118985328203E+04   -0.67785E-06   -0.62413E-06 25680   0.233E-02
   1 F= -.11898533E+04 E0= -.11898533E+04  d E =0.000000E+00
  in kB       0.38566     0.26045    -0.24549     8.83555     0.00142     6.02306
  largest force 19.1 meV/Å
point 5
DAV:  14    -0.118985346962E+04   -0.70781E-07   -0.53657E-07 17112   0.131E-02
   1 F= -.11898535E+04 E0= -.11898535E+04  d E =0.000000E+00
  in kB       0.34534     0.22084    -0.38343     8.71270     0.06283     5.96474
  largest force 15.7 meV/Å
point 6
DAV:  14    -0.118985354875E+04   -0.19332E-07   -0.30473E-07 16956   0.856E-03
   1 F= -.11898535E+04 E0= -.11898535E+04  d E =0.000000E+00
  in kB       0.32785     0.26380    -0.27917     8.74112     0.06098     5.97150
  largest force 6.3 meV/Å
point 7
DAV:  14    -0.118985355116E+04   -0.72112E-07   -0.68591E-07 16104   0.127E-02
   1 F= -.11898536E+04 E0= -.11898536E+04  d E =0.000000E+00
  in kB       0.29785     0.16768    -0.35491     8.73837     0.04106     6.00902
  largest force 10.6 meV/Å
point 8
DAV:  14    -0.118985357229E+04   -0.16087E-07   -0.37150E-07 15684   0.980E-03
   1 F= -.11898536E+04 E0= -.11898536E+04  d E =0.000000E+00
  in kB       0.31916     0.23655    -0.33368     8.74751     0.04196     5.97805
  largest force 9.5 meV/Å
point 9
DAV:  14    -0.118985357746E+04   -0.65484E-09   -0.12790E-07 14892   0.702E-03
   1 F= -.11898536E+04 E0= -.11898536E+04  d E =0.000000E+00
  in kB       0.31201     0.22338    -0.32599     8.73709     0.06091     5.98082
  largest force 5.5 meV/Å
point 10
DAV:  14    -0.118985357755E+04   -0.13533E-07   -0.66793E-08 14856   0.381E-03
   1 F= -.11898536E+04 E0= -.11898536E+04  d E =0.000000E+00
  in kB       0.30921     0.22012    -0.32846     8.73704     0.06091     5.98073
  largest force 2.7 meV/Å
```

The last point's cell, positions and forces are:

```
  volume of cell :      736.78
      direct lattice vectors                 reciprocal lattice vectors
    -0.063452300  4.230153300  0.000000000     0.033219529  0.236896345  0.004968357
    -1.712536200  0.023367700 10.336198200     0.001572300  0.000023584  0.097007821
    16.931817600 -2.368573500 -0.273854500     0.059343923  0.000890159  0.009830289

 POSITION                                       TOTAL-FORCE (eV/Angst)
 -----------------------------------------------------------------------------------
     10.68672     -0.16333      2.03322         0.001362     -0.000273     -0.001460
      6.78033     -0.10789      3.08272         0.002325     -0.001083     -0.000761
      0.23220      2.12356      5.55968        -0.000352     -0.000172     -0.000237
     12.98964     -0.17942      7.22909         0.000107     -0.000003     -0.000350
     12.85130      1.95597      1.95819         0.000884     -0.000325      0.000642
      9.07236      1.95819      3.70113        -0.000030     -0.000220      0.000566
      8.88108     -0.14539      9.19657         0.000148      0.000304     -0.000224
      5.60084      2.01156      1.09041         0.000197     -0.000219     -0.000005
     -0.55067      2.14434      9.23872        -0.001817      0.000266     -0.000419
     12.02930      1.93128      5.06801        -0.000641      0.000083      0.001622
     14.84427     -0.15103      0.27564        -0.002218     -0.000602      0.001061
      2.42156      2.07397      8.26164        -0.001345      0.000903      0.000293
     16.36048     -2.28675      2.72618         0.001334     -0.000941     -0.000998
     15.37079      1.88364      6.93631         0.000803      0.001158     -0.001358
     11.34993      1.95717      9.05191        -0.000819      0.000030     -0.000879
     14.26887     -0.17965      3.99748        -0.000544      0.000226      0.000434
      2.57562      2.06419      3.00810        -0.000371      0.002335      0.000025
      2.74084     -0.02552      5.96795         0.000872      0.000414      0.000207
      5.23784      1.98592      4.68824         0.000028     -0.001620      0.000713
      7.67454      1.92062      6.98872        -0.001225      0.001417      0.000346
      5.36386     -0.14102      9.17164         0.000460     -0.000183     -0.000639
      3.11188     -0.05479      0.78615         0.001020     -0.000070      0.000053
      8.70723      1.96439      0.42367        -0.000257     -0.000472      0.000735
      9.80646     -0.16785      6.10596         0.000077     -0.000952      0.000635
 -----------------------------------------------------------------------------------
    total drift:                               -0.004602     -0.001894      0.002315
```

Strain 3 is ε₁ = 2%.

```
point 1
DAV:  14    -0.118987377308E+04   -0.23524E-06   -0.81696E-06 18880   0.162E-02
   1 F= -.11898738E+04 E0= -.11898738E+04  d E =0.000000E+00
  in kB     -18.78928    -8.77401    -7.65137     0.00000    -0.00000     0.46345
  largest force 178.1 meV/Å
point 2
DAV:  14    -0.118989897040E+04   -0.11859E-05   -0.67931E-06 21000   0.237E-02
   1 F= -.11898990E+04 E0= -.11898990E+04  d E =0.000000E+00
  in kB     -11.39683    -6.64521    -5.71173     0.00000     0.00000    -0.36565
  largest force 49.3 meV/Å
point 3
DAV:  13    -0.118990128994E+04   -0.92259E-06   -0.20772E-06 19800   0.176E-02
   1 F= -.11899013E+04 E0= -.11899013E+04  d E =0.000000E+00
  in kB     -12.59858    -7.07868    -6.15101     0.00000    -0.00000    -0.03152
  largest force 25.1 meV/Å
point 4
DAV:  10    -0.118990181043E+04   -0.75883E-06   -0.68034E-06 24730   0.239E-02
   1 F= -.11899018E+04 E0= -.11899018E+04  d E =0.000000E+00
  in kB     -12.80121    -6.97242    -5.78926     0.00000    -0.00000    -0.08986
  largest force 18.8 meV/Å
point 5
DAV:  14    -0.118990196760E+04   -0.21901E-07   -0.20122E-07 16180   0.811E-03
   1 F= -.11899020E+04 E0= -.11899020E+04  d E =0.000000E+00
  in kB     -12.61225    -7.04387    -6.02267     0.00000    -0.00000    -0.09706
  largest force 6.3 meV/Å
point 6
DAV:  14    -0.118990203753E+04   -0.64865E-07   -0.64485E-07 16020   0.132E-02
   1 F= -.11899020E+04 E0= -.11899020E+04  d E =0.000000E+00
  in kB     -12.63839    -7.01105    -5.94147     0.00000    -0.00000    -0.07578
  largest force 8.4 meV/Å
point 7
DAV:  14    -0.118990201604E+04   -0.97134E-08   -0.51521E-07 15080   0.143E-02
   1 F= -.11899020E+04 E0= -.11899020E+04  d E =0.000000E+00
  in kB     -12.66979    -7.04342    -5.96360     0.00000    -0.00000    -0.08595
  largest force 9.3 meV/Å
point 8
DAV:  14    -0.118990203296E+04   -0.23712E-07   -0.34153E-07 14320   0.108E-02
   1 F= -.11899020E+04 E0= -.11899020E+04  d E =0.000000E+00
  in kB     -12.63788    -7.02318    -5.98974     0.00000    -0.00000    -0.09187
  largest force 12.9 meV/Å
point 9
DAV:  14    -0.118990203123E+04   -0.82509E-08   -0.13913E-07 14310   0.701E-03
   1 F= -.11899020E+04 E0= -.11899020E+04  d E =0.000000E+00
  in kB     -12.67924    -7.02890    -5.94339     0.00000    -0.00000    -0.08109
  largest force 5.4 meV/Å
point 10
DAV:  14    -0.118990203131E+04    0.73414E-08   -0.79407E-08 14260   0.475E-03
   1 F= -.11899020E+04 E0= -.11899020E+04  d E =0.000000E+00
  in kB     -12.68011    -7.02927    -5.94385     0.00000    -0.00000    -0.08138
  largest force 3.3 meV/Å
```

The last point's cell, positions and forces are:

```
  volume of cell :      751.86
      direct lattice vectors                 reciprocal lattice vectors
     0.000000006  4.230153300  0.000000001     0.029011332  0.236398052  0.004470065
    -1.589000600 -0.000000000 10.312830500     0.000114538 -0.000000000  0.096984237
    17.237781797 -2.115076675 -0.020357700     0.058022663 -0.000000000  0.008940130

 POSITION                                       TOTAL-FORCE (eV/Angst)
 -----------------------------------------------------------------------------------
     10.93392     -0.00000      2.18139         0.000481     -0.000000      0.001811
      6.97980     -0.00000      3.25157         0.001643     -0.000000     -0.000251
      0.31425      2.11508      5.50327         0.000369     -0.000000     -0.000292
     13.35479     -0.00000      7.40107         0.000255     -0.000000      0.000816
     13.16185      2.11508      2.15618         0.000047     -0.000000      0.000446
      9.36543      2.11508      3.86946         0.000193     -0.000000      0.000492
      9.16063     -0.00000      9.33115         0.000297     -0.000000      0.000637
      5.78674      2.11508      1.25432         0.000719     -0.000000     -0.000235
     -0.35289      2.11508      9.19976        -0.002547      0.000000      0.000705
     12.39519      2.11508      5.24701         0.000973     -0.000000      0.000284
     15.07771     -0.00000      0.42341        -0.001092      0.000000     -0.000502
      2.61673      2.11508      8.26851        -0.000981      0.000000     -0.000994
     16.67702      2.11508      2.91340        -0.000077      0.000000     -0.000550
     15.81630      2.11508      7.18283         0.000491     -0.000000      0.001059
     11.71395      2.11508      9.21510        -0.001025      0.000000      0.000116
     14.63078     -0.00000      4.18723        -0.000483      0.000000      0.000790
      2.77611      2.11508      3.06229        -0.003183      0.000000     -0.001023
      2.81160     -0.00000      5.98473         0.000464     -0.000000     -0.000914
      5.43064      2.11508      4.81501        -0.001184      0.000000     -0.001115
      7.98982      2.11508      7.09293        -0.000118      0.000000     -0.001200
      5.65660     -0.00000      9.32275         0.000858     -0.000000     -0.000779
      3.26247     -0.00000      0.83156         0.003077     -0.000000     -0.000546
      8.91023      2.11508      0.59716         0.000317     -0.000000      0.001045
     10.12319     -0.00000      6.26394         0.000507     -0.000000      0.000200
 -----------------------------------------------------------------------------------
    total drift:                               -0.007927     -0.000270      0.002630
```

Strain 3 reversed is ε₁ = −2%.

```
point 1
DAV:  12    -0.118986026646E+04    0.52357E-06   -0.69292E-06 21540   0.204E-02
   1 F= -.11898603E+04 E0= -.11898603E+04  d E =0.000000E+00
  in kB      19.94670     8.42282     7.03902    -0.00000     0.00000    -0.47911
  largest force 225.0 meV/Å
point 2
DAV:  13    -0.118988899086E+04   -0.61368E-06   -0.11048E-05 29112   0.320E-02
   1 F= -.11898890E+04 E0= -.11898890E+04  d E =0.000000E+00
  in kB      12.34711     6.55031     6.20204    -0.00000    -0.00000     0.14017
  largest force 42.6 meV/Å
point 3
DAV:  12    -0.118989016255E+04   -0.48018E-06   -0.26146E-06 21264   0.196E-02
   1 F= -.11898902E+04 E0= -.11898902E+04  d E =0.000000E+00
  in kB      12.85729     6.81062     6.27471    -0.00000    -0.00000     0.22120
  largest force 30.8 meV/Å
point 4
DAV:  10    -0.118989069945E+04   -0.10562E-05   -0.72554E-06 25788   0.241E-02
   1 F= -.11898907E+04 E0= -.11898907E+04  d E =0.000000E+00
  in kB      13.09937     6.86577     6.03015    -0.00000     0.00000    -0.03852
  largest force 35.0 meV/Å
point 5
DAV:  14    -0.118989097709E+04   -0.34728E-07   -0.33272E-07 17112   0.936E-03
   1 F= -.11898910E+04 E0= -.11898910E+04  d E =0.000000E+00
  in kB      12.94615     6.74194     6.06554    -0.00000    -0.00000     0.13022
  largest force 21.1 meV/Å
point 6
DAV:  14    -0.118989108894E+04   -0.23661E-07   -0.48938E-07 16356   0.130E-02
   1 F= -.11898911E+04 E0= -.11898911E+04  d E =0.000000E+00
  in kB      12.96937     6.81038     6.06804    -0.00000     0.00000     0.07159
  largest force 13.8 meV/Å
point 7
DAV:  14    -0.118989102459E+04   -0.54861E-07   -0.57657E-07 16932   0.128E-02
   1 F= -.11898910E+04 E0= -.11898910E+04  d E =0.000000E+00
  in kB      12.98828     6.72946     6.00474    -0.00000     0.00000     0.04661
  largest force 13.5 meV/Å
point 8
DAV:  14    -0.118989107525E+04   -0.62770E-07   -0.58934E-07 16956   0.120E-02
   1 F= -.11898911E+04 E0= -.11898911E+04  d E =0.000000E+00
  in kB      12.92860     6.77837     6.07464    -0.00000     0.00000     0.07816
  largest force 11.5 meV/Å
point 9
DAV:  14    -0.118989110530E+04    0.61118E-08   -0.21683E-07 15372   0.859E-03
   1 F= -.11898911E+04 E0= -.11898911E+04  d E =0.000000E+00
  in kB      12.98452     6.75073     6.01295    -0.00000     0.00000     0.08053
  largest force 5.3 meV/Å
point 10
DAV:  14    -0.118989110535E+04   -0.92259E-08   -0.89546E-08 14880   0.491E-03
   1 F= -.11898911E+04 E0= -.11898911E+04  d E =0.000000E+00
  in kB      12.98500     6.75283     6.01460    -0.00000     0.00000     0.08019
  largest force 3.0 meV/Å
```

The last point's cell, positions and forces are:

```
  volume of cell :      722.37
      direct lattice vectors                 reciprocal lattice vectors
     0.000000006  4.230153300  0.000000001     0.030195468  0.236398052  0.004470065
    -1.526686800 -0.000000000 10.312830500     0.000119213 -0.000000000  0.096984237
    16.561790397 -2.115076675 -0.020357700     0.060390935 -0.000000000  0.008940130

 POSITION                                       TOTAL-FORCE (eV/Angst)
 -----------------------------------------------------------------------------------
     10.50328     -0.00000      2.20543         0.002374     -0.000000      0.001231
      6.68624     -0.00000      3.20330        -0.000924      0.000000     -0.001748
      0.36153      2.11508      5.50107        -0.000475      0.000000      0.000164
     12.82860     -0.00000      7.38058         0.000023     -0.000000      0.000952
     12.67321      2.11508      2.13462         0.000474     -0.000000     -0.000640
      8.94376      2.11508      3.86512        -0.000508      0.000000      0.000127
      8.86155     -0.00000      9.35027         0.000983     -0.000000      0.000698
      5.48652      2.11508      1.25250         0.000034     -0.000000     -0.000125
     -0.37765      2.11508      9.19402         0.000182      0.000000     -0.001662
     11.88274      2.11508      5.23705        -0.002377      0.000000     -0.001138
     14.58896     -0.00000      0.46048        -0.000059     -0.000000      0.000761
      2.59940      2.11508      8.28864         0.000697     -0.000000     -0.001461
     16.12381      2.11508      2.88694         0.000029     -0.000000      0.001735
     15.21030      2.11508      7.13431         0.000867     -0.000000     -0.000309
     11.30083      2.11508      9.21252         0.000710     -0.000000     -0.001213
     14.06353     -0.00000      4.15864        -0.002134      0.000000      0.000828
      2.60827      2.11508      3.07000         0.000648     -0.000000     -0.000403
      2.79863     -0.00000      5.99884         0.000727     -0.000000      0.000197
      5.23943      2.11508      4.84615         0.000556     -0.000000      0.000406
      7.57278      2.11508      7.19405        -0.001309      0.000000      0.002654
      5.37412     -0.00000      9.32137         0.000460     -0.000000     -0.001179
      3.01797     -0.00000      0.80674        -0.000348      0.000000      0.000313
      8.57456      2.11508      0.60182        -0.001391      0.000000     -0.000790
      9.64724     -0.00000      6.25155         0.000761     -0.000000      0.000604
 -----------------------------------------------------------------------------------
    total drift:                                0.002034     -0.000110     -0.004899
```

Strain 4 is ε₂ = 2%.

```
point 1
DAV:  14    -0.118987272141E+04   -0.69750E-06   -0.83513E-06 18630   0.149E-02
   1 F= -.11898727E+04 E0= -.11898727E+04  d E =0.000000E+00
  in kB      -8.77736   -18.98511    -9.01570    -0.00000     0.00000     0.11270
  largest force 108.7 meV/Å
point 2
DAV:  13    -0.118987879532E+04   -0.77892E-06   -0.54238E-06 21920   0.226E-02
   1 F= -.11898788E+04 E0= -.11898788E+04  d E =0.000000E+00
  in kB      -6.72541   -16.43422    -7.20977     0.00000     0.00000    -0.67603
  largest force 114.7 meV/Å
point 3
DAV:  13    -0.118987420503E+04   -0.99486E-06   -0.93363E-06 26720   0.230E-02
   1 F= -.11898742E+04 E0= -.11898742E+04  d E =0.000000E+00
  in kB      -6.33931   -15.95235    -6.21887     0.00000     0.00000    -0.10606
  largest force 130.8 meV/Å
point 4
DAV:  13    -0.118988220108E+04   -0.99918E-06   -0.40486E-06 22140   0.191E-02
   1 F= -.11898822E+04 E0= -.11898822E+04  d E =0.000000E+00
  in kB      -7.07068   -16.71674    -7.30187     0.00000     0.00000    -0.35408
  largest force 31.7 meV/Å
point 5
DAV:  14    -0.118988286092E+04   -0.26877E-07   -0.55523E-07 16310   0.123E-02
   1 F= -.11898829E+04 E0= -.11898829E+04  d E =0.000000E+00
  in kB      -7.03675   -16.76209    -7.13858     0.00000     0.00000    -0.15722
  largest force 16.8 meV/Å
point 6
DAV:  14    -0.118988284692E+04   -0.43117E-07   -0.39296E-07 16070   0.113E-02
   1 F= -.11898828E+04 E0= -.11898828E+04  d E =0.000000E+00
  in kB      -7.09063   -16.74672    -7.18161     0.00000     0.00000    -0.20035
  largest force 16.9 meV/Å
point 7
DAV:  14    -0.118988293076E+04   -0.61205E-07   -0.55632E-07 16000   0.128E-02
   1 F= -.11898829E+04 E0= -.11898829E+04  d E =0.000000E+00
  in kB      -7.07381   -16.78815    -7.23311     0.00000     0.00000    -0.21091
  largest force 8.3 meV/Å
point 8
DAV:  14    -0.118988288070E+04   -0.14668E-07   -0.31462E-07 15950   0.103E-02
   1 F= -.11898829E+04 E0= -.11898829E+04  d E =0.000000E+00
  in kB      -7.08040   -16.76447    -7.14655     0.00000     0.00000    -0.17191
  largest force 10.3 meV/Å
point 9
DAV:  14    -0.118988291822E+04   -0.24920E-07   -0.19598E-07 15590   0.873E-03
   1 F= -.11898829E+04 E0= -.11898829E+04  d E =0.000000E+00
  in kB      -7.10255   -16.78657    -7.20230     0.00000     0.00000    -0.18552
  largest force 6.0 meV/Å
point 10
DAV:  14    -0.118988294211E+04   -0.12806E-08   -0.12975E-07 14330   0.691E-03
   1 F= -.11898829E+04 E0= -.11898829E+04  d E =0.000000E+00
  in kB      -7.07433   -16.77824    -7.21147     0.00000     0.00000    -0.19229
  largest force 6.6 meV/Å
point 11
DAV:  14    -0.118988294184E+04   -0.15803E-07   -0.11924E-07 14260   0.639E-03
   1 F= -.11898829E+04 E0= -.11898829E+04  d E =0.000000E+00
  in kB      -7.08656   -16.78779    -7.20760     0.00000     0.00000    -0.18363
  largest force 2.9 meV/Å
point 12
DAV:  14    -0.118988294200E+04   -0.16676E-07   -0.12380E-07 14260   0.577E-03
   1 F= -.11898829E+04 E0= -.11898829E+04  d E =0.000000E+00
  in kB      -7.08729   -16.78835    -7.20811     0.00000     0.00000    -0.18333
  largest force 4.6 meV/Å
```

The last point's cell, positions and forces are:

```
  volume of cell :      751.86
      direct lattice vectors                 reciprocal lattice vectors
     0.000000000  4.314756400 -0.000000000     0.029591558  0.231762794  0.004470065
    -1.557843700 -0.000000000 10.312830500     0.000116828  0.000000000  0.096984237
    16.899786100 -2.157378200 -0.020357700     0.059183116  0.000000000  0.008940130

 POSITION                                       TOTAL-FORCE (eV/Angst)
 -----------------------------------------------------------------------------------
     10.71965     -0.00000      2.20586         0.001116     -0.000000      0.001128
      6.83735     -0.00000      3.23285         0.001508      0.000000     -0.002151
      0.33226      2.15738      5.49676         0.000310     -0.000000      0.000483
     13.09065     -0.00000      7.40343         0.000088      0.000000      0.000131
     12.90351      2.15738      2.16192         0.000181     -0.000000      0.000388
      9.16333      2.15738      3.87744        -0.000108      0.000000     -0.000243
      9.00138     -0.00000      9.34988        -0.000217      0.000000     -0.000025
      5.64307      2.15738      1.27194         0.000102     -0.000000      0.000429
     -0.35543      2.15738      9.16284         0.000389     -0.000000      0.002061
     12.14122      2.15738      5.26530         0.003167      0.000000     -0.003401
     14.81415     -0.00000      0.44654         0.000885      0.000000     -0.000572
      2.62188      2.15738      8.23091        -0.002574     -0.000000      0.001097
     16.36349      2.15738      2.91300         0.000975      0.000000     -0.002390
     15.51317      2.15738      7.14939         0.000269     -0.000000      0.000203
     11.50537      2.15738      9.22825        -0.003270     -0.000000     -0.002085
     14.32966     -0.00000      4.18533         0.000803      0.000000     -0.000738
      2.68539      2.15738      3.03099        -0.000943     -0.000000     -0.001011
      2.80177     -0.00000      5.96657         0.000484     -0.000000      0.001029
      5.33834      2.15738      4.81619         0.000311      0.000000     -0.000141
      7.80687      2.15738      7.13378        -0.000435     -0.000000      0.001760
      5.53931     -0.00000      9.34553         0.000758     -0.000000      0.002071
      3.14699     -0.00000      0.81089        -0.000344     -0.000000      0.001044
      8.74392      2.15738      0.60503        -0.001208     -0.000000     -0.000596
      9.89393     -0.00000      6.26540        -0.002247      0.000000      0.001529
 -----------------------------------------------------------------------------------
    total drift:                               -0.002480     -0.000235     -0.005640
```

Strain 4 reversed is ε₂ = −2%.

```
point 1
DAV:  12    -0.118986105742E+04    0.49746E-06   -0.76591E-06 22740   0.206E-02
   1 F= -.11898611E+04 E0= -.11898611E+04  d E =0.000000E+00
  in kB       8.46442    19.69498     8.76371     0.00000    -0.00000    -0.03453
  largest force 132.8 meV/Å
point 2
DAV:  14    -0.118986836418E+04   -0.63201E-06   -0.57336E-06 21828   0.220E-02
   1 F= -.11898684E+04 E0= -.11898684E+04  d E =0.000000E+00
  in kB       6.32872    15.59010     5.87001     0.00000    -0.00000     0.52618
  largest force 88.5 meV/Å
point 3
DAV:  13    -0.118987290942E+04   -0.22924E-06   -0.39783E-06 21252   0.198E-02
   1 F= -.11898729E+04 E0= -.11898729E+04  d E =0.000000E+00
  in kB       6.39704    16.21431     6.86663     0.00000    -0.00000     0.52404
  largest force 41.4 meV/Å
point 4
DAV:  10    -0.118987440605E+04   -0.10575E-05   -0.45678E-06 24936   0.197E-02
   1 F= -.11898744E+04 E0= -.11898744E+04  d E =0.000000E+00
  in kB       6.75254    16.74596     6.69859     0.00000    -0.00000     0.35210
  largest force 11.3 meV/Å
point 5
DAV:  14    -0.118987461539E+04   -0.26193E-07   -0.46061E-07 17028   0.108E-02
   1 F= -.11898746E+04 E0= -.11898746E+04  d E =0.000000E+00
  in kB       6.65382    16.51719     6.66414     0.00000    -0.00000     0.38116
  largest force 8.4 meV/Å
point 6
DAV:  14    -0.118987457550E+04   -0.46515E-07   -0.52021E-07 16440   0.117E-02
   1 F= -.11898746E+04 E0= -.11898746E+04  d E =0.000000E+00
  in kB       6.62272    16.52745     6.66656     0.00000    -0.00000     0.39473
  largest force 8.3 meV/Å
point 7
DAV:  14    -0.118987462981E+04   -0.45577E-07   -0.55536E-07 15012   0.120E-02
   1 F= -.11898746E+04 E0= -.11898746E+04  d E =0.000000E+00
  in kB       6.67121    16.52453     6.60047     0.00000    -0.00000     0.37152
  largest force 8.3 meV/Å
point 8
DAV:  14    -0.118987461492E+04   -0.12289E-07   -0.13309E-07 14880   0.681E-03
   1 F= -.11898746E+04 E0= -.11898746E+04  d E =0.000000E+00
  in kB       6.63126    16.53649     6.65944     0.00000    -0.00000     0.37247
  largest force 5.3 meV/Å
point 9
DAV:  14    -0.118987461337E+04   -0.16153E-07   -0.17661E-07 14880   0.675E-03
   1 F= -.11898746E+04 E0= -.11898746E+04  d E =0.000000E+00
  in kB       6.63702    16.52436     6.65651     0.00000    -0.00000     0.37927
  largest force 5.6 meV/Å
point 10
DAV:  14    -0.118984439354E+04    0.62886E-06   -0.35788E-06 24600   0.178E-02
   1 F= -.11898444E+04 E0= -.11898444E+04  d E =0.000000E+00
  in kB       7.46665    15.89091     6.84610     0.00000    -0.00000     0.81002
  largest force 409.4 meV/Å
point 11
DAV:  14    -0.118987460151E+04    0.13057E-06   -0.28118E-06 21636   0.203E-02
   1 F= -.11898746E+04 E0= -.11898746E+04  d E =0.000000E+00
  in kB       6.65158    16.51951     6.65083     0.00000    -0.00000     0.37756
  largest force 6.9 meV/Å
point 12
DAV:  14    -0.118987323582E+04    0.15280E-08   -0.73260E-07 17076   0.157E-02
   1 F= -.11898732E+04 E0= -.11898732E+04  d E =0.000000E+00
  in kB       6.99343    16.31238     6.69334     0.00000    -0.00000     0.42060
  largest force 77.3 meV/Å
point 13
DAV:  14    -0.118987459360E+04   -0.47745E-07   -0.59966E-07 17088   0.146E-02
   1 F= -.11898746E+04 E0= -.11898746E+04  d E =0.000000E+00
  in kB       6.66734    16.51406     6.65662     0.00000    -0.00000     0.38211
  largest force 8.7 meV/Å
point 14
DAV:  14    -0.118987426566E+04    0.19187E-07   -0.25187E-07 16308   0.875E-03
   1 F= -.11898743E+04 E0= -.11898743E+04  d E =0.000000E+00
  in kB       6.81528    16.45958     6.62299     0.00000    -0.00000     0.37702
  largest force 44.9 meV/Å
point 15
DAV:  14    -0.118987457364E+04   -0.31956E-07   -0.20390E-07 15720   0.798E-03
   1 F= -.11898746E+04 E0= -.11898746E+04  d E =0.000000E+00
  in kB       6.70472    16.50393     6.63572     0.00000    -0.00000     0.37809
  largest force 7.1 meV/Å
point 16
DAV:  14    -0.118987458309E+04   -0.19194E-07   -0.13858E-07 14820   0.481E-03
   1 F= -.11898746E+04 E0= -.11898746E+04  d E =0.000000E+00
  in kB       6.69273    16.49844     6.62992     0.00000    -0.00000     0.37140
  largest force 14.0 meV/Å
point 17
DAV:  14    -0.118987452204E+04   -0.21384E-07   -0.21236E-07 15864   0.829E-03
   1 F= -.11898745E+04 E0= -.11898745E+04  d E =0.000000E+00
  in kB       6.62263    16.48311     6.59079     0.00000    -0.00000     0.34265
  largest force 12.6 meV/Å
point 18
DAV:  14    -0.118987461022E+04   -0.16611E-07   -0.10720E-07 15012   0.583E-03
   1 F= -.11898746E+04 E0= -.11898746E+04  d E =0.000000E+00
  in kB       6.67338    16.49781     6.60347     0.00000    -0.00000     0.35570
  largest force 8.8 meV/Å
point 19
DAV:  14    -0.118987461485E+04   -0.34146E-07   -0.18990E-07 14892   0.752E-03
   1 F= -.11898746E+04 E0= -.11898746E+04  d E =0.000000E+00
  in kB       6.62496    16.53020     6.65476     0.00000    -0.00000     0.37310
  largest force 9.6 meV/Å
point 20
DAV:  14    -0.118987461481E+04    0.18648E-07   -0.11914E-07 14880   0.381E-03
   1 F= -.11898746E+04 E0= -.11898746E+04  d E =0.000000E+00
  in kB       6.61932    16.52434     6.64804     0.00000    -0.00000     0.37216
  largest force 6.9 meV/Å
```

The last point's cell, positions and forces are:

```
  volume of cell :      722.37
      direct lattice vectors                 reciprocal lattice vectors
     0.000000000  4.145550200 -0.000000000     0.029591558  0.241222504  0.004470065
    -1.557843700 -0.000000000 10.312830500     0.000116828  0.000000000  0.096984237
    16.899786100 -2.072775100 -0.020357700     0.059183116  0.000000000  0.008940130

 POSITION                                       TOTAL-FORCE (eV/Angst)
 -----------------------------------------------------------------------------------
     10.71987      0.00000      2.17905        -0.003409      0.000000     -0.005985
      6.82843     -0.00000      3.22917         0.004218      0.000000     -0.000011
      0.34728      2.07278      5.50796         0.000084     -0.000000      0.000489
     13.09645     -0.00000      7.37386         0.000067      0.000000     -0.000316
     12.93797      2.07278      2.12451        -0.000866     -0.000000      0.000749
      9.14447      2.07278      3.85797        -0.000174     -0.000000      0.000228
      9.01828     -0.00000      9.33100        -0.000168     -0.000000      0.000336
      5.63047      2.07278      1.24052        -0.000319     -0.000000      0.000092
     -0.37701      2.07278      9.23753        -0.000077     -0.000000      0.002160
     12.13674      2.07278      5.21088        -0.000470      0.000000     -0.000411
     14.85567     -0.00000      0.42220        -0.002426     -0.000000      0.001621
      2.59437      2.07278      8.33147        -0.000708     -0.000000      0.002344
     16.44209      2.07278      2.88668         0.000212      0.000000     -0.002100
     15.51588      2.07278      7.17007         0.000097     -0.000000     -0.000021
     11.50649      2.07278      9.19441         0.000760      0.000000     -0.000581
     14.37064      0.00000      4.15809         0.001677      0.000000     -0.000467
      2.68507      2.07278      3.10749         0.000684     -0.000000      0.002033
      2.81314     -0.00000      6.01962        -0.000998     -0.000000      0.001518
      5.32303      2.07278      4.85004         0.001165      0.000000     -0.001191
      7.75389      2.07278      7.14578         0.000698      0.000000      0.000203
      5.49058     -0.00000      9.29834        -0.000075      0.000000     -0.000286
      3.12898      0.00000      0.83607        -0.000931     -0.000000      0.000893
      8.73942      2.07278      0.59424        -0.001648     -0.000000     -0.000479
      9.87903      0.00000      6.24908         0.002610      0.000000     -0.000819
 -----------------------------------------------------------------------------------
    total drift:                                0.001092     -0.000106      0.000747
```

### From the stresses to their changes

With a finite basis, VASP's normal stresses carry an offset, which its energies don't, and which falls as one over the volume. It can be read from any strain that changes the volume, provided that both its cells settled and stayed in the same state. Between the two signs, Simpson's rule gives the work per volume as (σ₊ + 4σ₀ + σ₋)·ε/3, and the excess of that over the rise in energy per volume, divided by the change in relative volume, is the offset.

| strain | work (MPa) | rise in energy (MPa) | change in relative volume | offset (GPa) |
| --- | --- | --- | --- | --- |
| 1 | -1.13 | -4.88 | 0.040 | 0.094 |
| 3 | 1.83 | -2.37 | 0.040 | 0.105 |
| 4 | 2.27 | -1.81 | 0.040 | 0.102 |

Their median, 0.102 GPa, times the unstrained volume over the cell's own, is taken off every normal stress from here on. The values span 0.011 GPa. That leaves the unstrained cell with a stress of -0.026 -0.024 -0.023 0.000 0.000 0.000 GPa.

Strain 1. Less the offset, the relaxed stress is 0.486 0.580 1.152 0.830 -0.034 -0.010 GPa, and the opposite strain's -0.721 -0.804 -1.617 -0.980 0.023 0.013. Half their difference is 0.603 0.692 1.385 0.905 -0.028 -0.011 GPa. From the first points, with the atoms clamped, it is 0.739 0.903 1.894 1.219 0.033 0.005 GPa. The atoms relaxed away from where the strain put them. Taking half the difference between the two signs, the root mean square and the largest shift of each element are, in mÅ: Sb 23.3 and 25.9; Er 28.8 and 41.9; Bi 54.0 and 104.6.

Strain 2. Less the offset, the relaxed stress is -0.106 -0.047 -0.145 -0.031 0.580 0.859 GPa, and the opposite strain's -0.133 -0.124 -0.069 -0.006 -0.598 -0.874. Half their difference is 0.013 0.038 -0.038 -0.012 0.589 0.867 GPa. From the first points, with the atoms clamped, it is -0.068 -0.010 0.046 0.003 0.986 1.289 GPa. The atoms relaxed away from where the strain put them. Taking half the difference between the two signs, the root mean square and the largest shift of each element are, in mÅ: Sb 32.7 and 46.0; Er 50.3 and 82.7; Bi 60.0 and 110.9.

Strain 3. Less the offset, the relaxed stress is 1.168 0.603 0.494 0.000 0.008 0.000 GPa, and the opposite strain's -1.402 -0.779 -0.705 0.000 -0.008 0.000. Half their difference is 1.285 0.691 0.600 0.000 0.008 0.000 GPa. From the first points, with the atoms clamped, it is 1.939 0.862 0.737 0.000 -0.047 0.000 GPa. The atoms relaxed away from where the strain put them. Taking half the difference between the two signs, the root mean square and the largest shift of each element are, in mÅ: Sb 20.4 and 26.2; Er 27.5 and 37.3; Bi 39.9 and 73.2.

Strain 4. Less the offset, the relaxed stress is 0.609 1.579 0.621 0.000 0.018 0.000 GPa, and the opposite strain's -0.766 -1.756 -0.769 0.000 -0.037 0.000. Half their difference is 0.687 1.668 0.695 0.000 0.028 0.000 GPa. From the first points, with the atoms clamped, it is 0.864 1.936 0.891 0.000 -0.007 0.000 GPa. The atoms relaxed away from where the strain put them. Taking half the difference between the two signs, the root mean square and the largest shift of each element are, in mÅ: Sb 10.1 and 13.4; Er 16.3 and 25.4; Bi 28.6 and 52.1.

### Checks

The energies give a second estimate of each strain's stiffness, ε·Cε/|ε|², which owes nothing to the stresses. It can be much noisier, since the number of plane waves changes in steps with the cell, and so is only a check against gross errors. The sag is the work done on a cell, by the trapezoid rule, less its rise in energy, as a mean over the two signs. It is near zero if the response is linear, and large if the atoms or electrons fell into another state.

| strain | stiffness from the stresses (GPa) | from the energies (GPa) | mean sag (meV/atom) | largest shift of an atom (mÅ) | largest stress that the fit misses (GPa) |
| --- | --- | --- | --- | --- | --- |
| 1 | 42.2 | 42.2 | 0.001 | 106.3 | 0.002 |
| 2 | 24.3 | 24.5 | -0.039 | 113.4 | 0.001 |
| 3 | 64.3 | 64.4 | -0.007 | 75.5 | 0.002 |
| 4 | 83.4 | 83.8 | -0.015 | 58.0 | 0.002 |

To test the k-mesh, strain 1's relaxed cells were calculated again on a 14×6×4 mesh, without relaxing further. Less the offset, the stress came out, in GPa, as:

```
strain 1          0.4748 0.5971 1.1539 0.8286 -0.0429 -0.0127
strain 1 reversed -0.7315 -0.7843 -1.6069 -0.9930 0.0202 0.0128
```

Divided by the strain's smallest component, 2%, the change in half their difference moves a constant by at most 0.30 GPa.

To test the strain's size, strain 2 was repeated at half of it.

For ε₅ = 1.5%, ε₆ = 1.5%, the points were:

```
point 1
DAV:  12    -0.118991647513E+04    0.16856E-06   -0.72747E-06 21432   0.244E-02
   1 F= -.11899165E+04 E0= -.11899165E+04  d E =0.000000E+00
  in kB      -0.06123    -0.39201    -0.74283    -6.47288     0.00290    -4.93525
  largest force 147.5 meV/Å
point 2
DAV:  13    -0.118993004651E+04   -0.11920E-05   -0.40357E-06 25548   0.185E-02
   1 F= -.11899300E+04 E0= -.11899300E+04  d E =0.000000E+00
  in kB      -0.71421    -1.01122    -0.43526    -4.26135    -0.02947    -2.70098
  largest force 31.3 meV/Å
point 3
DAV:  10    -0.118993041244E+04   -0.22795E-06   -0.47379E-06 27876   0.180E-02
   1 F= -.11899304E+04 E0= -.11899304E+04  d E =0.000000E+00
  in kB      -0.57162    -0.76235    -0.27631    -4.37420    -0.01422    -3.08649
  largest force 14.0 meV/Å
point 4
DAV:  10    -0.118993055127E+04    0.61007E-06   -0.10139E-05 32796   0.220E-02
   1 F= -.11899306E+04 E0= -.11899306E+04  d E =0.000000E+00
  in kB      -0.61353    -0.90854    -0.49543    -4.41291    -0.00548    -3.05093
  largest force 9.4 meV/Å
point 5
DAV:  14    -0.118993059207E+04   -0.27991E-07   -0.47998E-07 16848   0.113E-02
   1 F= -.11899306E+04 E0= -.11899306E+04  d E =0.000000E+00
  in kB      -0.61915    -0.85720    -0.36670    -4.37373    -0.01300    -2.93529
  largest force 12.8 meV/Å
point 6
DAV:  14    -0.118993060388E+04   -0.34408E-07   -0.40962E-07 15600   0.106E-02
   1 F= -.11899306E+04 E0= -.11899306E+04  d E =0.000000E+00
  in kB      -0.61763    -0.87244    -0.38315    -4.35774    -0.01434    -2.99698
  largest force 9.2 meV/Å
point 7
DAV:  14    -0.118993061475E+04   -0.17164E-07   -0.22233E-07 14940   0.865E-03
   1 F= -.11899306E+04 E0= -.11899306E+04  d E =0.000000E+00
  in kB      -0.62978    -0.86904    -0.40128    -4.37906    -0.01200    -2.98111
  largest force 7.0 meV/Å
point 8
DAV:  14    -0.118993061891E+04   -0.23792E-07   -0.18215E-07 14880   0.766E-03
   1 F= -.11899306E+04 E0= -.11899306E+04  d E =0.000000E+00
  in kB      -0.60860    -0.87313    -0.38407    -4.36418    -0.01441    -2.95978
  largest force 5.1 meV/Å
point 9
DAV:  14    -0.118993055524E+04    0.51223E-08   -0.32527E-07 15024   0.969E-03
   1 F= -.11899306E+04 E0= -.11899306E+04  d E =0.000000E+00
  in kB      -0.57338    -0.88552    -0.40091    -4.32464    -0.02249    -2.93987
  largest force 12.7 meV/Å
point 10
DAV:  14    -0.118993061611E+04   -0.32313E-07   -0.20389E-07 14892   0.804E-03
   1 F= -.11899306E+04 E0= -.11899306E+04  d E =0.000000E+00
  in kB      -0.61466    -0.88016    -0.40197    -4.34619    -0.02028    -2.96607
  largest force 5.1 meV/Å
point 11
DAV:  14    -0.118993061620E+04   -0.56243E-08   -0.48279E-08 14808   0.380E-03
   1 F= -.11899306E+04 E0= -.11899306E+04  d E =0.000000E+00
  in kB      -0.60968    -0.87541    -0.39799    -4.34599    -0.02023    -2.96589
  largest force 2.8 meV/Å
```

For ε₅ = −1.5%, ε₆ = −1.5%, the points were:

```
point 1
DAV:  12    -0.118991647299E+04    0.16877E-06   -0.67936E-06 21876   0.210E-02
   1 F= -.11899165E+04 E0= -.11899165E+04  d E =0.000000E+00
  in kB      -0.75696    -0.49487    -0.23983     6.41825     0.05470     5.02084
  largest force 139.1 meV/Å
point 2
DAV:  13    -0.118992950862E+04   -0.41591E-06   -0.30603E-06 24648   0.179E-02
   1 F= -.11899295E+04 E0= -.11899295E+04  d E =0.000000E+00
  in kB      -0.22437    -0.29711    -0.68710     4.21937    -0.02420     2.79864
  largest force 46.7 meV/Å
point 3
DAV:  10    -0.118993022479E+04   -0.22783E-06   -0.56260E-06 28752   0.185E-02
   1 F= -.11899302E+04 E0= -.11899302E+04  d E =0.000000E+00
  in kB      -0.52114    -0.48789    -0.78429     4.39808    -0.11608     3.13868
  largest force 12.8 meV/Å
point 4
DAV:   9    -0.118993027232E+04    0.10947E-05   -0.29700E-06 22488   0.183E-02
   1 F= -.11899303E+04 E0= -.11899303E+04  d E =0.000000E+00
  in kB      -0.48284    -0.50328    -0.79904     4.41150    -0.12289     3.09904
  largest force 4.5 meV/Å
point 5
DAV:  14    -0.118993030203E+04   -0.11772E-07   -0.23185E-07 14880   0.833E-03
   1 F= -.11899303E+04 E0= -.11899303E+04  d E =0.000000E+00
  in kB      -0.44523    -0.44682    -0.76829     4.38520    -0.10679     3.04468
  largest force 8.2 meV/Å
point 6
DAV:  14    -0.118993029320E+04   -0.48822E-08   -0.15275E-07 14880   0.702E-03
   1 F= -.11899303E+04 E0= -.11899303E+04  d E =0.000000E+00
  in kB      -0.47971    -0.49427    -0.81953     4.37471    -0.11062     3.06194
  largest force 4.4 meV/Å
point 7
DAV:  14    -0.118993030515E+04   -0.14705E-07   -0.13742E-07 14868   0.707E-03
   1 F= -.11899303E+04 E0= -.11899303E+04  d E =0.000000E+00
  in kB      -0.49634    -0.49183    -0.79716     4.39331    -0.11924     3.08127
  largest force 2.9 meV/Å
point 8
DAV:  14    -0.118993023054E+04   -0.58637E-07   -0.46555E-07 16416   0.109E-02
   1 F= -.11899302E+04 E0= -.11899302E+04  d E =0.000000E+00
  in kB      -0.54540    -0.46634    -0.73845     4.42572    -0.14185     3.09040
  largest force 10.7 meV/Å
point 9
DAV:  14    -0.118993030524E+04    0.40692E-06   -0.85350E-07 19368   0.121E-02
   1 F= -.11899303E+04 E0= -.11899303E+04  d E =0.000000E+00
  in kB      -0.49320    -0.48898    -0.79489     4.39353    -0.11916     3.08205
  largest force 3.1 meV/Å
point 10
DAV:  14    -0.118993031230E+04   -0.54351E-08   -0.11716E-07 17112   0.618E-03
   1 F= -.11899303E+04 E0= -.11899303E+04  d E =0.000000E+00
  in kB      -0.47181    -0.46347    -0.80644     4.38705    -0.11167     3.05199
  largest force 3.8 meV/Å
point 11
DAV:  14    -0.118993031232E+04   -0.15469E-07   -0.11066E-07 15348   0.425E-03
   1 F= -.11899303E+04 E0= -.11899303E+04  d E =0.000000E+00
  in kB      -0.48152    -0.47521    -0.81874     4.38708    -0.11186     3.05165
  largest force 4.8 meV/Å
```

Less the offset, the relaxed stress is -0.041 -0.014 -0.062 0.002 0.297 0.435 GPa, and the opposite strain's -0.054 -0.054 -0.020 0.011 -0.305 -0.439. Half their difference is 0.006 0.020 -0.021 -0.005 0.301 0.437 GPa. Doubled, that is 0.013 0.040 -0.042 -0.009 0.602 0.873 GPa, against the whole strain's 0.013 0.038 -0.038 -0.012 0.589 0.867. The difference has a part of 0.0010 GPa that is common to the three normal stresses, and at most 0.0129 GPa besides. The first is read as noise in the pressure, which any strain would have, and over a normal strain of 2% it is 0.05 GPa in a constant. The second holds noise as well as any curvature, and over the whole strain's smallest component, 3%, it is 0.43 GPa.

### The tensor

A least-squares fit of a tensor with the crystal's symmetry to all these stresses has 7 to spare. It leaves at most 0.11 GPa unexplained in a constant, and a standard deviation of 0.10 GPa. With the atoms relaxed it is, in GPa:

```
    64.3     34.5     30.1      0.0      0.4      0.0
    34.5     83.4     34.7      0.0      1.3      0.0
    30.1     34.7     69.2      0.0     -1.3      0.0
     0.0      0.0      0.0     30.2      0.0     -0.4
     0.4      1.3     -1.3      0.0     19.6      0.0
     0.0      0.0      0.0     -0.4      0.0     28.9
```

With the atoms clamped it is:

```
    96.9     43.2     36.9      0.0     -2.3      0.0
    43.2     96.8     44.8      0.0     -0.3      0.0
    36.9     44.8     94.7      0.0      1.6      0.0
     0.0      0.0      0.0     40.6      0.0      0.1
    -2.3     -0.3      1.6      0.0     32.9      0.0
     0.0      0.0      0.0      0.1      0.0     43.0
```

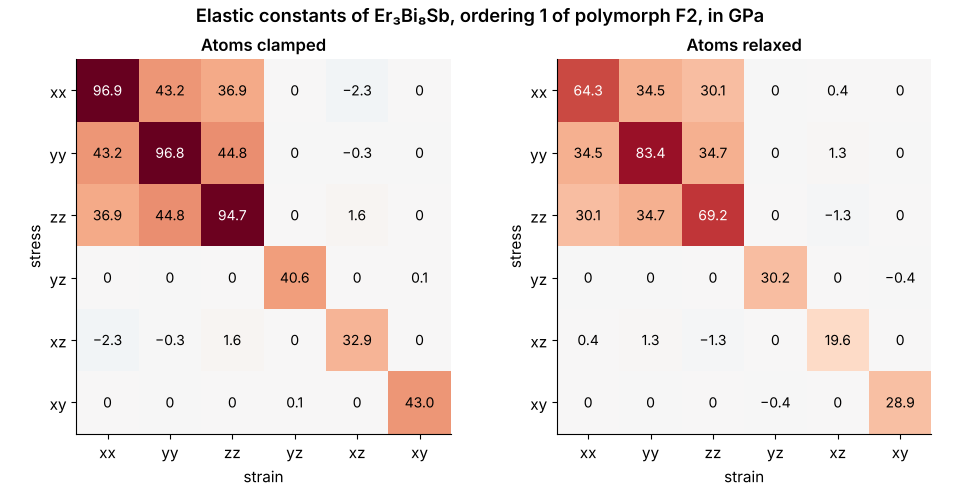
The elastic constants of ordering 1 of polymorph F2 in GPa, with the atoms carried along by the strain (left) and after they relax (right). The atoms' own relaxation lowers the six diagonal constants by 14 to 40%.

The error bar of a constant is taken as the root of the summed squares of the fit's scatter, the change with the mesh and the change with the size of the strain, which is √(0.10² + 0.30² + 0.43²) = 0.54 GPa. A constant with an index of 1, 2 or 3 also has the noise in the pressure, which makes √(0.54² + 0.05²) = 0.54 GPa. It covers those alone, as far as the runs here test them. It leaves out the cutoff, the Fourier grids, the limit on forces, the stress left in the unstrained cell, the functional's error and the effect of temperature.

A crystal is mechanically stable if every strain costs energy, which needs all six eigenvalues to be positive in Kelvin's form, where each shear's row and column is multiplied by √2. They are 35.7, 38.0, 42.9, 57.5, 60.5 and 139.5 GPa. It is mechanically stable, since the tensor's least eigenvalue is 35.7 GPa, for a strain in the proportions ε₁ = 1, ε₂ = −0.11, ε₃ = −0.81, ε₅ = −0.75. This tests uniform strains only. The atoms relax within each strained cell's own size and symmetry, so an unstable vibration need not show.

In 1 of the 11 cells the relaxation stopped above the limit on forces, at up to 7 meV/Å.

### A polycrystal's moduli

The compliance is the tensor's inverse. In 1/TPa it is:

```
   21.99    -6.44    -6.34     0.00    -0.48     0.00
   -6.44    17.08    -5.78     0.00    -1.39     0.00
   -6.34    -5.78    20.13     0.00     1.87     0.00
    0.00     0.00     0.00    33.16     0.00     0.46
   -0.48    -1.39     1.87     0.00    51.18     0.00
    0.00     0.00     0.00     0.46     0.00    34.63
```

Voigt's bound gives every grain the same strain. With A = C₁₁ + C₂₂ + C₃₃ = 216.9, B = C₁₂ + C₁₃ + C₂₃ = 99.2 and D = C₄₄ + C₅₅ + C₆₆ = 78.7 GPa, the bulk modulus is (A + 2B)/9 = 46.1 GPa and the shear modulus (A − B + 3D)/15 = 23.6 GPa. Reuss's bound gives every grain the same stress. The same sums of the compliance are A′ = 59.20, B′ = -18.56 and D′ = 118.97 per TPa, so the bulk modulus is 1/(A′ + 2B′) = 45.3 GPa and the shear modulus 15/(4A′ − 4B′ + 3D′) = 22.5 GPa.

Hill's means of the two bounds are K = 45.7 GPa and G = 23.0 GPa. Young's modulus is then 9KG/(3K + G) = 59.1 GPa, and Poisson's ratio (3K − 2G)/(6K + 2G) = 0.284. The universal index of anisotropy comes from the ratios of the bounds, as 5 × 23.578/22.457 + 46.145/45.301 − 6 = 0.27, where an isotropic solid has 0.

Pugh's ratio K/G is 1.99. The larger it is, the more easily the crystal shears for its resistance to compression.

### How it depends on direction

Written with four indices, C_ijkl is the entry of Voigt's matrix, and S_ijkl is that of the compliance above, halved for each of its two pairs of indices that is a shear. Along a unit vector n, Young's modulus is 1/(S_ijkl n_i n_j n_k n_l), and the linear compressibility, by which a pressure shortens that direction, is S_ijkk n_i n_j. The shear modulus and Poisson's ratio also depend on a second direction at right angles, so the table has their ranges. The squares of the three sound speeds are the eigenvalues of C_ijkl n_j n_l over the density. The directions are those of the conventional cell.

| direction | Young's modulus (GPa) | linear compressibility (1/TPa) | shear modulus (GPa) | Poisson's ratio | sound speeds (km/s) |
| --- | --- | --- | --- | --- | --- |
| [1 0 0] | 45.5 | 9.21 | 19.5 to 28.9 | 0.29 | 1.38, 1.67, 2.49 |
| [0 1 0] | 58.5 | 4.86 | 28.8 to 30.3 | 0.31 to 0.40 | 1.67, 1.71, 2.84 |
| [0 0 1] | 51.1 | 8.04 | 18.9 to 30.2 | 0.29 to 0.30 | 1.36, 1.71, 2.60 |
| [1 1 0] | 46.2 | 9.14 | 19.6 to 28.0 | 0.28 to 0.29 | 1.38, 1.65, 2.52 |
| [1 0 1] | 46.8 | 9.10 | 18.3 to 28.8 | 0.26 to 0.32 | 1.33, 1.67, 2.52 |
| [1 0 −1] | 46.0 | 9.11 | 20.0 to 29.2 | 0.28 to 0.30 | 1.39, 1.68, 2.50 |
| [0 1 1] | 57.4 | 7.59 | 19.8 to 25.1 | 0.22 to 0.35 | 1.40, 1.56, 2.73 |
| [1 1 1] | 47.5 | 9.03 | 18.4 to 27.9 | 0.26 to 0.31 | 1.34, 1.64, 2.54 |
| [1 1 −1] | 46.6 | 9.05 | 20.0 to 28.5 | 0.27 to 0.31 | 1.40, 1.66, 2.52 |

Over all directions, given as Cartesian unit vectors, Young's modulus runs from 45.4 GPa along (1.00, 0.00, -0.08) to 69.2 GPa along (-0.45, 0.78, -0.43), and the linear compressibility runs from 4.86 per TPa along (0.00, 1.00, 0.00) to 9.21 per TPa along (1.00, 0.00, 0.00). The shear modulus runs from 17.9 to 30.3 GPa, and Poisson's ratio from 0.12 to 0.44.

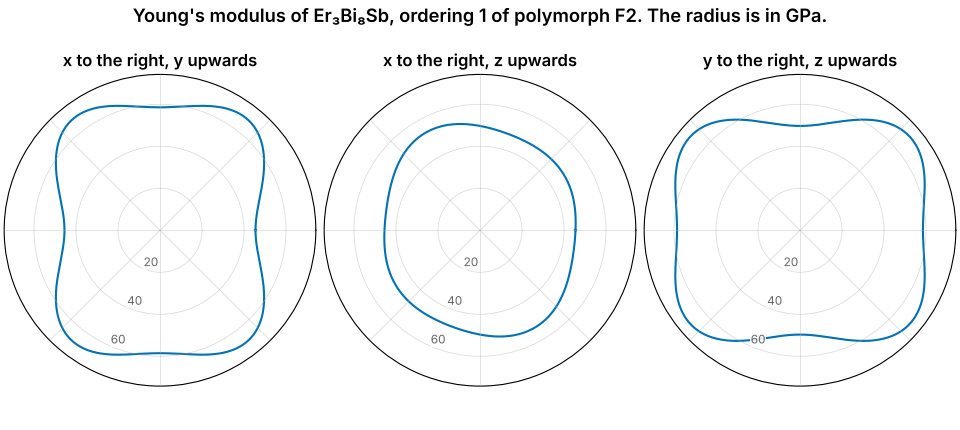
Young's modulus of ordering 1 of polymorph F2 along each direction in the three Cartesian planes. An isotropic solid would give three equal circles. Over all directions, in these planes or not, it runs from 45.4 to 69.2 GPa.

### Sound and the Debye temperature

With the standard atomic masses, the cell's 4590.76 u in 737.12 Å³ make a density ρ of 10.342 g/cm³. In a polycrystal the longitudinal speed is √((K + 4G/3)/ρ) = 2.718 km/s and the transverse √(G/ρ) = 1.492 km/s. With these as v_l and v_t, Debye's mean speed is v = [(2/v_t³ + 1/v_l³)/3]^(−1/3) = 1.663 km/s. Averaging the single crystal's own 1/v³ over directions gives 1.654 km/s instead. With 24 atoms in the cell, Debye's wave number is k_D = (6π² N/V)^(1/3) = 1.2446 per Å, and the Debye temperature is ħ k_D v/k_B = 158 K. It governs the lattice's heat capacity at low temperatures, and ignores the optical branches.

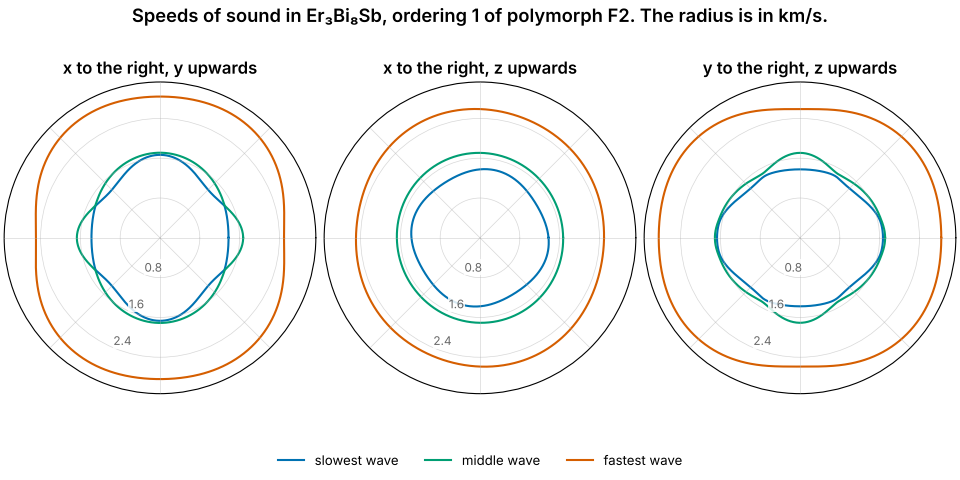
The phase speeds of the three sound waves of ordering 1 of polymorph F2 along each direction in the three Cartesian planes. In these planes the slowest falls to 1.31 km/s, and the fastest reaches 2.90 km/s.

For error bars, the working above was repeated on 1,000 tensors. In each, every independent constant was shifted by a Gaussian draw with a standard deviation of 0.54 GPa. The noise in the pressure, 0.05 GPa, was drawn once for all the constants whose indices are both at most 3, and separately for each that has one such index. Half the range that holds the middle 68% of the results gives K = 45.7 ± 0.2 GPa, G = 23.0 ± 0.2 GPa, a Young's modulus of 59.1 ± 0.4 GPa, a Poisson's ratio of 0.284 ± 0.002, a longitudinal speed of 2.72 ± 0.01 km/s, a transverse speed of 1.49 ± 0.01 km/s and a Debye temperature of 158 ± 1 K. These leave out the uncertainty of Hill's mean itself, which the bounds put within ±0.4 GPa for K and ±0.6 GPa for G.

### Films

A film that is held to a substrate has an equal strain e in its plane and no stress on its faces. Its energy per volume is M e², where M is the plane's biaxial modulus, and its strain along the normal is proportional to e. The tensor gives these for the low-index planes:

| plane | biaxial modulus (GPa) | normal strain over e | energy at a misfit of 2% (meV/atom) |
| --- | --- | --- | --- |
| (1 0 0) | 79.0 | -0.99 | 6.1 |
| (0 1 0) | 68.2 | -0.83 | 5.2 |
| (0 0 1) | 77.8 | -0.94 | 6.0 |
| (1 1 0) | 68.9 | -0.82 | 5.3 |
| (1 0 1) | 75.9 | -0.97 | 5.8 |
| (1 0 −1) | 81.6 | -0.89 | 6.3 |
| (0 1 1) | 74.9 | -0.75 | 5.7 |
| (1 1 1) | 76.0 | -0.74 | 5.8 |
| (1 1 −1) | 75.0 | -0.75 | 5.7 |

### Ordering 2 of polymorph F2, which stands for 33% of the weight at 300 K

The calculations are in VASP, with the projector augmented-wave method, plane waves up to 600 eV and r²SCAN+rVV10. The cell has 24 atoms, and its k-mesh is 10×4×3, centred on Γ. Since it is treated as a metal, as this cell has no gap at rest in this functional without spin polarisation, the levels are filled by linear tetrahedra, without Blöchl's correction and ignoring SIGMA, and the strains are twice the usual ones. Both lessen the swing of the shear constants with the mesh. There is no spin polarisation or spin–orbit coupling. The 4f electrons of Er are frozen in the core, as in the trivalent ion, so any moment of theirs, its coupling to strain and any change of valence are left out. Every distorted cell keeps that mesh and the same Fourier grids, of which the finer is 64×150×250, so that the errors of the grids cancel between cells. VASP calculates one fixed geometry at a time, which is called a point, and a quasi-Newton optimiser outside it moves the atoms between points, with a first guess at the curvatures that it corrects as it goes. The first point of a run starts from rough orbitals in PBE.

These settings move the minimum a little, so the cell was relaxed again, from where an earlier relaxation had ended, and then the atoms alone. The points' volumes were 736.31, 751.13, 737.49, 736.13, 736.13, 750.95, 737.03, 736.95, 736.95, 736.95, 736.95, 736.95, 736.95, 736.95, 736.95, 736.95, 736.95, 736.95 and 736.95 Å³. The second is a deliberate change, which tests the stress against the energy. A soft crystal's stress depends strongly on where its atoms sit, so the limit on forces is 3 meV/Å, or 6 after eight points. VASP's input for the last of these points was:

```
ENCUT = 600
PREC = Normal
LASPH = True
GGA_COMPAT = False
LMAXMIX = 6
LREAL = False
ISIF = 2
ALGO = Normal
EDIFF = 1.2e-06
NELM = 100
NELMIN = 14
NBANDS = 200
ISMEAR = -4
SIGMA = 0.03
NGXF = 64
NGYF = 150
NGZF = 250
NGX = 30
NGY = 72
NGZ = 108
AMIX = 0.4
AMIX_MAG = 0.6
BMIX_MAG = 0.3
AMIN = 0.1
METAGGA = R2SCAN
LUSE_VDW = True
IVDW_NL = 2
BPARAM = 11.95
CPARAM = 0.0093
```

The run was last resumed at point 5, which starts the electrons afresh. There they settled in these cycles, whose columns are the step, the energy in eV, its change, the change of the band energy, the number of evaluations, and the residuals of the orbitals and of the density:

```
DAV:   1    -0.118988793846E+04   -0.11899E+04   -0.63155E+00 38556   0.176E+01    0.222E+00
DAV:   2    -0.118995912862E+04   -0.71190E-01   -0.94179E-01 49884   0.786E+00    0.168E+00
DAV:   3    -0.118997792169E+04   -0.18793E-01   -0.18496E-01 44688   0.348E+00    0.127E+00
DAV:   4    -0.118998750378E+04   -0.95821E-02   -0.58661E-02 45216   0.205E+00    0.532E-01
DAV:   5    -0.118998909871E+04   -0.15949E-02   -0.21720E-02 44940   0.140E+00    0.960E-02
DAV:   6    -0.118998987688E+04   -0.77817E-03   -0.69024E-03 45720   0.582E-01    0.803E-02
DAV:   7    -0.118999002687E+04   -0.14999E-03   -0.14803E-03 50016   0.264E-01    0.624E-02
DAV:   8    -0.118999007532E+04   -0.48447E-04   -0.42025E-04 47520   0.132E-01    0.193E-02
DAV:   9    -0.118999008936E+04   -0.14036E-04   -0.13047E-04 40236   0.972E-02    0.894E-03
DAV:  10    -0.118999009419E+04   -0.48371E-05   -0.51051E-05 34908   0.521E-02    0.663E-03
DAV:  11    -0.118999009082E+04    0.33718E-05   -0.16165E-05 25656   0.338E-02    0.257E-03
DAV:  12    -0.118999009063E+04    0.19154E-06   -0.76748E-06 24156   0.260E-02
```

For each point the next listing has VASP's last cycle, its energy in eV and its stress, and then the largest force. The stress is in kbar, in the order xx, yy, zz, xy, yz, zx, and is positive in compression. Below, stresses are multiplied by −0.1, to be in GPa and positive in tension, and are put in the order xx, yy, zz, yz, xz, xy.

```
point 1
DAV:  14    -0.118998932696E+04   -0.40876E-06   -0.67416E-06 19000   0.188E-02
   1 F= -.11899893E+04 E0= -.11899893E+04  d E =0.000000E+00
  in kB      -0.69792    -0.73406    -1.73821    -0.00000    -0.00000    -0.37875
  largest force 54.0 meV/Å
point 2
DAV:  14    -0.118994618846E+04   -0.66520E-06   -0.22195E-06 18184   0.178E-02
   1 F= -.11899462E+04 E0= -.11899462E+04  d E =0.000000E+00
  in kB      -7.86068   -10.02889   -10.26242     0.00000    -0.00000    -0.17147
  largest force 140.3 meV/Å
point 3
DAV:  14    -0.118999136386E+04   -0.11846E-05   -0.78141E-06 19664   0.277E-02
   1 F= -.11899914E+04 E0= -.11899914E+04  d E =0.000000E+00
  in kB      -1.45063    -1.37916    -0.94018     0.00000    -0.00000    -0.10230
  largest force 30.5 meV/Å
point 4
DAV:  12    -0.118999008819E+04   -0.10263E-05   -0.59609E-06 20072   0.237E-02
   1 F= -.11899901E+04 E0= -.11899901E+04  d E =0.000000E+00
  in kB      -0.14505    -0.41756    -0.37570     0.00000    -0.00000     0.45073
  largest force 55.1 meV/Å
point 5
DAV:  12    -0.118999009063E+04    0.19154E-06   -0.76748E-06 24156   0.260E-02
   1 F= -.11899901E+04 E0= -.11899901E+04  d E =0.000000E+00
  in kB      -0.07145    -0.33663    -0.29845    -0.00000     0.00000     0.44514
  largest force 60.5 meV/Å
point 6
DAV:  14    -0.118995512376E+04   -0.53740E-07   -0.14898E-06 19080   0.171E-02
   1 F= -.11899551E+04 E0= -.11899551E+04  d E =0.000000E+00
  in kB      -8.22141    -9.67956    -8.40808    -0.00000     0.00000     0.19279
  largest force 63.6 meV/Å
point 7
DAV:  13    -0.118999173448E+04    0.97391E-06   -0.51499E-06 23544   0.265E-02
   1 F= -.11899917E+04 E0= -.11899917E+04  d E =0.000000E+00
  in kB      -0.98403    -0.72657    -0.80170     0.00000     0.00000    -0.15193
  largest force 17.9 meV/Å
point 8
DAV:  10    -0.118999220412E+04   -0.10173E-05   -0.27805E-06 21024   0.186E-02
   1 F= -.11899922E+04 E0= -.11899922E+04  d E =0.000000E+00
  in kB      -0.93868    -0.93853    -1.01715     0.00000     0.00000    -0.01475
  largest force 9.4 meV/Å
point 9
DAV:   5    -0.118999220527E+04   -0.73633E-08   -0.69472E-07 17088   0.128E-02
   1 F= -.11899922E+04 E0= -.11899922E+04  d E =0.000000E+00
  in kB      -0.95334    -0.93998    -1.01642     0.00000     0.00000    -0.02123
  largest force 11.3 meV/Å
point 10
DAV:   9    -0.118999225003E+04   -0.14029E-06   -0.32682E-06 22476   0.172E-02
   1 F= -.11899923E+04 E0= -.11899923E+04  d E =0.000000E+00
  in kB      -0.70472    -0.83419    -0.99091     0.00000     0.00000    -0.03165
  largest force 6.7 meV/Å
point 11
DAV:   8    -0.118999225650E+04    0.23470E-06   -0.20302E-06 19284   0.146E-02
   1 F= -.11899923E+04 E0= -.11899923E+04  d E =0.000000E+00
  in kB      -0.79660    -0.88545    -1.00695     0.00000     0.00000    -0.02520
  largest force 3.1 meV/Å
point 12
DAV:   7    -0.118999224969E+04   -0.71304E-07   -0.24987E-06 21828   0.141E-02
   1 F= -.11899922E+04 E0= -.11899922E+04  d E =0.000000E+00
  in kB      -0.82563    -0.89557    -1.00098     0.00000     0.00000    -0.01885
  largest force 4.5 meV/Å
point 13
DAV:  14    -0.118995885131E+04   -0.37857E-06   -0.60062E-06 27684   0.208E-02
   1 F= -.11899589E+04 E0= -.11899589E+04  d E =0.000000E+00
  in kB      -1.88304    -1.35777    -0.39773    -0.00000     0.00000     0.31581
  largest force 165.5 meV/Å
point 14
DAV:  14    -0.118999219533E+04   -0.11232E-05   -0.69045E-06 22548   0.247E-02
   1 F= -.11899922E+04 E0= -.11899922E+04  d E =0.000000E+00
  in kB      -0.88450    -0.93701    -1.02326     0.00000     0.00000    -0.01253
  largest force 4.2 meV/Å
point 15
DAV:  14    -0.118999216354E+04   -0.15789E-07   -0.17714E-07 15168   0.732E-03
   1 F= -.11899922E+04 E0= -.11899922E+04  d E =0.000000E+00
  in kB      -0.85966    -0.92251    -1.01791     0.00000     0.00000    -0.02224
  largest force 5.4 meV/Å
point 16
DAV:  14    -0.118999219422E+04   -0.25000E-07   -0.18239E-07 14880   0.642E-03
   1 F= -.11899922E+04 E0= -.11899922E+04  d E =0.000000E+00
  in kB      -0.83478    -0.92092    -1.03314     0.00000     0.00000    -0.03177
  largest force 8.8 meV/Å
point 17
DAV:  14    -0.118999209851E+04   -0.13933E-07   -0.14361E-07 15720   0.642E-03
   1 F= -.11899921E+04 E0= -.11899921E+04  d E =0.000000E+00
  in kB      -0.76521    -0.92399    -1.11224     0.00000     0.00000    -0.07850
  largest force 8.4 meV/Å
point 18
DAV:  14    -0.118999220565E+04   -0.19463E-07   -0.12696E-07 14988   0.601E-03
   1 F= -.11899922E+04 E0= -.11899922E+04  d E =0.000000E+00
  in kB      -0.81232    -0.91541    -1.05578     0.00000     0.00000    -0.03968
  largest force 4.8 meV/Å
point 19
DAV:  14    -0.118999220571E+04   -0.54642E-08   -0.67711E-08 14880   0.443E-03
   1 F= -.11899922E+04 E0= -.11899922E+04  d E =0.000000E+00
  in kB      -0.81166    -0.91449    -1.05539     0.00000     0.00000    -0.03991
  largest force 4.0 meV/Å
```

The last point's cell, and its atoms' positions in Å and forces in eV/Å, follow. The atoms are in the order 2 Sb, 6 Er and 16 Bi.

```
  volume of cell :      736.95
      direct lattice vectors                 reciprocal lattice vectors
    -0.000000000  4.238597342 -0.000000000     0.029580160  0.235927105  0.004417333
    -1.536057577 -0.000000000 10.286032948     0.000066013  0.000000000  0.097229068
    16.904935637 -2.119298671 -0.011477464     0.059160320  0.000000000  0.008834665

 POSITION                                       TOTAL-FORCE (eV/Angst)
 -----------------------------------------------------------------------------------
     11.57762      2.11930      9.28201        -0.001283      0.000000     -0.000102
     10.75810     -0.00000      2.19639         0.000824      0.000000     -0.002675
      0.35141      2.11930      5.50254        -0.000962      0.000000     -0.000189
     13.05270     -0.00000      7.46074         0.001346     -0.000000      0.001673
     12.94172      2.11930      2.16280        -0.000982     -0.000000      0.001047
      9.24634      2.11930      3.87590        -0.000250     -0.000000      0.001129
      9.16351     -0.00000      9.33222         0.001991     -0.000000      0.001808
      5.61842      2.11930      1.14475         0.003295     -0.000000      0.000847
     -0.36548      2.11930      9.17953        -0.000657      0.000000     -0.001925
     12.18828      2.11930      5.27144        -0.002409     -0.000000      0.000527
     14.86185     -0.00000      0.50071        -0.002465      0.000000     -0.000102
      2.60665      2.11930      8.26006         0.000857      0.000000     -0.000440
     16.41830      2.11930      2.85857         0.001388     -0.000000      0.000643
     15.50732      2.11930      7.16416        -0.000774      0.000000     -0.000682
     14.36747     -0.00000      4.19485        -0.000899     -0.000000      0.000519
      2.71558      2.11930      3.07224         0.002777      0.000000     -0.002787
      2.82495     -0.00000      5.98842         0.001118      0.000000     -0.001647
      5.36449      2.11930      4.81060        -0.003458      0.000000     -0.001693
      7.83145      2.11930      7.14052        -0.003708     -0.000000      0.001576
      6.88858     -0.00000      3.16048        -0.000585     -0.000000      0.000808
      5.59015     -0.00000      9.24882         0.002993      0.000000     -0.000918
      3.11949     -0.00000      0.82082         0.001542      0.000000     -0.000101
      8.77976      2.11930      0.57930         0.000585     -0.000000      0.001061
      9.91819     -0.00000      6.24981        -0.000283     -0.000000      0.001623
 -----------------------------------------------------------------------------------
    total drift:                                0.003916     -0.000109     -0.001118
```

This is the unstrained structure of ordering 2 of polymorph F2. Reduced by its symmetry, with the conventional cell in Å and degrees and one atom of each site, it is:

```
Cm; a 33.810, b 4.239, c 10.400, α 90.0, β 98.5, γ 90.0
Er 2a 0.465 0.000 0.465
Er 2a 0.081 0.500 0.274
Er 2a 0.108 0.000 0.789
Er 2a 0.209 0.000 0.623
Er 2a 0.188 0.500 0.092
Er 2a 0.329 0.000 0.888
Bi 2a 0.470 0.000 0.108
Bi 2a 0.116 0.000 0.487
Bi 2a 0.058 0.500 0.950
Bi 2a 0.386 0.000 0.197
Bi 2a 0.002 0.000 0.721
Bi 2a 0.010 0.000 0.302
Bi 2a 0.056 0.500 0.591
Bi 2a 0.406 0.000 0.701
Bi 2a 0.390 0.500 0.418
Bi 2a 0.320 0.000 0.532
Bi 2a 0.237 0.000 0.305
Bi 2a 0.282 0.500 0.692
Bi 2a 0.294 0.500 0.100
Bi 2a 0.404 0.500 0.920
Bi 2a 0.238 0.000 0.943
Bi 2a 0.179 0.500 0.392
Sb 2a 0.117 0.000 0.097
Sb 2a 0.172 0.500 0.786
Er has 10 to 12 neighbours at 3.04–4.24 Å; Bi has 4 to 8 neighbours at 3.09–3.99 Å; Sb has 5 or 7 neighbours at 3.04–3.21 Å.
```

Tensors and directions refer to the frame that has x along a and y along b. In it the conventional cell's vectors, in Å, are:

```
a = -33.8099 0.0000 0.0230
b = 0.0000 4.2386 0.0000
c = 1.5361 0.0000 -10.2860
```

### The strained cells

Hooke's law in Voigt's notation is σ = C ε, where the indices 1 to 6 stand for xx, yy, zz, yz, xz and xy, and a shear is the engineering strain, twice the tensor's entry. The symmetry of this cell leaves 13 independent constants. Each strain gives six stresses, and 4 strains fix them all. Each is taken with both signs, and half the difference of the two stresses is used, which cancels the stress at rest and the term of second order. In each run the first point has the atoms carried along by the strain, and the later ones relax them at a fixed cell. The last geometry is calculated again, from its own orbitals, since the stress settles later than the energy. The forces' change between such repeats is their noise, and can take them a little over the limit.

Strain 1 is ε₃ = 2%, ε₄ = 3%.

```
point 1
DAV:  14    -0.118983242846E+04   -0.54194E-06   -0.79505E-06 18610   0.144E-02
   1 F= -.11898324E+04 E0= -.11898324E+04  d E =0.000000E+00
  in kB      -7.48957    -8.76807   -17.58156     0.25004   -11.10497    -0.19998
  largest force 209.3 meV/Å
point 2
DAV:  16    -0.118986539924E+04   -0.50379E-06   -0.23245E-06 20870   0.165E-02
   1 F= -.11898654E+04 E0= -.11898654E+04  d E =0.000000E+00
  in kB      -5.29091    -6.67126   -12.26338    -0.08759    -8.08938    -0.16809
  largest force 95.2 meV/Å
point 3
DAV:  13    -0.118986811412E+04   -0.63836E-06   -0.11334E-05 22240   0.253E-02
   1 F= -.11898681E+04 E0= -.11898681E+04  d E =0.000000E+00
  in kB      -5.96309    -7.04064   -13.30526     0.29365    -8.14574     0.38268
  largest force 70.5 meV/Å
point 4
DAV:  13    -0.118987156896E+04   -0.54366E-06   -0.29599E-06 21900   0.159E-02
   1 F= -.11898716E+04 E0= -.11898716E+04  d E =0.000000E+00
  in kB      -5.90830    -7.34451   -13.64953     0.09649    -8.56033     0.12520
  largest force 18.8 meV/Å
point 5
DAV:  14    -0.118987180356E+04   -0.85740E-07   -0.73350E-07 16190   0.155E-02
   1 F= -.11898718E+04 E0= -.11898718E+04  d E =0.000000E+00
  in kB      -5.81023    -7.09892   -13.30525     0.10390    -8.46478     0.10128
  largest force 15.4 meV/Å
point 6
DAV:  14    -0.118987178968E+04   -0.47490E-07   -0.49466E-07 16160   0.123E-02
   1 F= -.11898718E+04 E0= -.11898718E+04  d E =0.000000E+00
  in kB      -5.81505    -7.19042   -13.37211     0.10049    -8.39937     0.13209
  largest force 11.6 meV/Å
point 7
DAV:  14    -0.118987184347E+04   -0.26819E-07   -0.55510E-07 16080   0.137E-02
   1 F= -.11898718E+04 E0= -.11898718E+04  d E =0.000000E+00
  in kB      -5.84800    -7.20460   -13.45686     0.11101    -8.48766     0.11687
  largest force 10.2 meV/Å
point 8
DAV:  14    -0.118987182767E+04   -0.77962E-07   -0.51222E-07 16000   0.118E-02
   1 F= -.11898718E+04 E0= -.11898718E+04  d E =0.000000E+00
  in kB      -5.91465    -7.22486   -13.42631     0.10319    -8.45605     0.12661
  largest force 11.7 meV/Å
point 9
DAV:  14    -0.118987186467E+04    0.41815E-07   -0.23560E-07 15990   0.882E-03
   1 F= -.11898719E+04 E0= -.11898719E+04  d E =0.000000E+00
  in kB      -5.77461    -7.16548   -13.39551     0.09730    -8.43649     0.11924
  largest force 8.2 meV/Å
point 10
DAV:  14    -0.118987185974E+04   -0.33171E-07   -0.19633E-07 15510   0.851E-03
   1 F= -.11898719E+04 E0= -.11898719E+04  d E =0.000000E+00
  in kB      -5.88314    -7.19481   -13.41904     0.11354    -8.45235     0.10755
  largest force 6.3 meV/Å
point 11
DAV:  14    -0.118987187829E+04   -0.10623E-07   -0.18815E-07 14660   0.798E-03
   1 F= -.11898719E+04 E0= -.11898719E+04  d E =0.000000E+00
  in kB      -5.85503    -7.19275   -13.40538     0.10281    -8.46278     0.12569
  largest force 5.3 meV/Å
point 12
DAV:  14    -0.118987187845E+04   -0.30130E-07   -0.71718E-08 14260   0.508E-03
   1 F= -.11898719E+04 E0= -.11898719E+04  d E =0.000000E+00
  in kB      -5.85884    -7.19615   -13.40819     0.10297    -8.46265     0.12515
  largest force 3.7 meV/Å
```

The last point's cell, positions and forces are:

```
  volume of cell :      751.53
      direct lattice vectors                 reciprocal lattice vectors
     0.000000000  4.238597300  0.063579000     0.029580161  0.235914186  0.000861392
    -1.536057600  0.154290500 10.491753600     0.000066013 -0.001430156  0.095343648
    16.904935600 -2.119470900 -0.043496500     0.059160320 -0.000129950  0.008663348

 POSITION                                       TOTAL-FORCE (eV/Angst)
 -----------------------------------------------------------------------------------
     11.57965      2.28181      9.51577         0.003199     -0.000090      0.001891
     10.76213      0.05729      2.24185         0.000571     -0.000127     -0.000196
      0.34763      2.21752      5.61753        -0.000206      0.000049     -0.000234
     13.03481      0.11345      7.60704        -0.000241     -0.000077      0.000060
     12.95225      2.17512      2.24736        -0.000578     -0.000054      0.000130
      9.26321      2.18100      3.99493        -0.000226     -0.000105     -0.000450
      9.15102      0.15857      9.53271         0.000295     -0.000018     -0.000178
      5.62823      2.14628      1.22027        -0.000301      0.000129      0.000077
     -0.33752      2.19181      9.32438        -0.000978     -0.000209     -0.000138
     12.17534      2.21620      5.41580        -0.000492      0.000733      0.002375
     14.84925      0.01991      0.49394         0.000047     -0.000399      0.000847
      2.62453      2.18502      8.40362        -0.000177     -0.000735     -0.001284
     16.39747     -2.03893      2.90752        -0.001600     -0.000065     -0.000160
     15.50755      2.22277      7.31707         0.000455      0.000015     -0.000662
     14.36111      0.07097      4.27476         0.001861     -0.000429     -0.000467
      2.73028      2.11906      3.13766        -0.000445     -0.000740     -0.001384
      2.82081      0.07534      6.10252         0.000910      0.000348      0.000182
      5.36825      2.12407      4.90010         0.000340     -0.000245     -0.001073
      7.80122      2.22455      7.34793        -0.001163      0.000292      0.000630
      6.90036      0.03187      3.22502         0.000066      0.000120     -0.000431
      5.60326      0.20383      9.49664         0.001378     -0.000170     -0.000860
      3.12244      0.00829      0.85069        -0.000831      0.001131      0.000745
      8.79603      2.13484      0.65191        -0.001603      0.000791      0.000353
      9.88753      0.10282      6.40129        -0.000280     -0.000146      0.000227
 -----------------------------------------------------------------------------------
    total drift:                                0.005767      0.002755      0.003453
```

Strain 1 reversed is ε₃ = −2%, ε₄ = −3%.

```
point 1
DAV:  12    -0.118980736856E+04    0.43592E-06   -0.84975E-06 22848   0.215E-02
   1 F= -.11898074E+04 E0= -.11898074E+04  d E =0.000000E+00
  in kB       7.16254     9.38174    20.63972    -0.26669    13.52879     0.31806
  largest force 253.6 meV/Å
point 2
DAV:  16    -0.118984739257E+04   -0.67791E-06   -0.12307E-06 19848   0.129E-02
   1 F= -.11898474E+04 E0= -.11898474E+04  d E =0.000000E+00
  in kB       5.98562     6.62956    14.71264    -0.19256    10.00198    -0.16536
  largest force 67.5 meV/Å
point 3
DAV:  14    -0.118984889051E+04   -0.60973E-06   -0.26828E-06 20688   0.164E-02
   1 F= -.11898489E+04 E0= -.11898489E+04  d E =0.000000E+00
  in kB       6.22930     7.29919    15.45805    -0.00710     9.64050    -0.25961
  largest force 44.2 meV/Å
point 4
DAV:  13    -0.118985258809E+04   -0.28012E-06   -0.11434E-06 19260   0.153E-02
   1 F= -.11898526E+04 E0= -.11898526E+04  d E =0.000000E+00
  in kB       5.93981     6.96633    15.55028    -0.14131    10.00251    -0.14417
  largest force 8.4 meV/Å
point 5
DAV:  14    -0.118985254093E+04   -0.44987E-07   -0.48078E-07 15960   0.120E-02
   1 F= -.11898525E+04 E0= -.11898525E+04  d E =0.000000E+00
  in kB       6.07147     7.06157    15.47848    -0.12689     9.96425    -0.21048
  largest force 9.9 meV/Å
point 6
DAV:  14    -0.118985259904E+04   -0.59605E-07   -0.49724E-07 15444   0.115E-02
   1 F= -.11898526E+04 E0= -.11898526E+04  d E =0.000000E+00
  in kB       6.05003     6.99155    15.46569    -0.12790     9.94392    -0.18759
  largest force 9.7 meV/Å
point 7
DAV:  14    -0.118985257931E+04   -0.35703E-07   -0.30519E-07 15660   0.110E-02
   1 F= -.11898526E+04 E0= -.11898526E+04  d E =0.000000E+00
  in kB       5.94442     6.99851    15.51151    -0.15067     9.99434    -0.17338
  largest force 9.2 meV/Å
point 8
DAV:  14    -0.118985260638E+04   -0.90295E-08   -0.18754E-07 15048   0.808E-03
   1 F= -.11898526E+04 E0= -.11898526E+04  d E =0.000000E+00
  in kB       6.05744     7.01228    15.47088    -0.13635     9.97095    -0.18872
  largest force 4.5 meV/Å
point 9
DAV:  14    -0.118985261350E+04   -0.27110E-07   -0.10885E-07 14868   0.575E-03
   1 F= -.11898526E+04 E0= -.11898526E+04  d E =0.000000E+00
  in kB       6.01084     7.01246    15.49213    -0.13290     9.96133    -0.19470
  largest force 3.1 meV/Å
point 10
DAV:  14    -0.118985261376E+04    0.70868E-08   -0.45622E-08 14880   0.409E-03
   1 F= -.11898526E+04 E0= -.11898526E+04  d E =0.000000E+00
  in kB       6.01402     7.01568    15.49491    -0.13283     9.96132    -0.19462
  largest force 2.4 meV/Å
```

The last point's cell, positions and forces are:

```
  volume of cell :      722.05
      direct lattice vectors                 reciprocal lattice vectors
    -0.000000000  4.238597300 -0.063579000     0.029580160  0.236048915  0.008120476
    -1.536057600 -0.154290500 10.080312200     0.000066013  0.001488543  0.099236120
    16.904935600 -2.119126500  0.020541500     0.059160320  0.000135256  0.009017035

 POSITION                                       TOTAL-FORCE (eV/Angst)
 -----------------------------------------------------------------------------------
     11.56959      1.96646      9.04429        -0.000077     -0.000830      0.000435
     10.75724     -0.06299      2.15643         0.000456      0.000312     -0.001922
      0.35275      2.01756      5.40007        -0.000355      0.000185     -0.000449
     13.07300     -0.11227      7.31329        -0.000027      0.000005     -0.000462
     12.93559      2.05890      2.07740         0.000120      0.000002      0.000614
      9.22684      2.05350      3.75432         0.000022     -0.000006      0.000130
      9.18171     -0.14858      9.13864        -0.001431     -0.000125     -0.000735
      5.62011      2.09270      1.07650         0.000117      0.000235      0.000012
     -0.39706      2.03399      9.03300        -0.000860     -0.000014      0.001830
     12.19298      2.01971      5.12668        -0.000012      0.000649     -0.000456
     14.87288     -0.03910      0.50264         0.000093      0.000082     -0.000151
      2.58520      2.04596      8.10315        -0.000728     -0.000504      0.000427
     16.44413      2.04272      2.75812         0.001884      0.001027     -0.000482
     15.50180      2.01193      7.01427         0.000761      0.000074     -0.000434
     14.37629     -0.07624      4.11671         0.000638      0.000276     -0.000309
      2.69858      2.12346      2.99816        -0.000742     -0.000259      0.000698
      2.81874     -0.06894      5.85795         0.000443     -0.000585     -0.000522
      5.35243      2.10949      4.71632        -0.000283     -0.000288      0.000068
      7.85388      2.01744      6.93705        -0.002275     -0.000600      0.000189
      6.87812     -0.03310      3.10154         0.000663      0.000079      0.001604
      5.58213     -0.19720      9.00109        -0.000168      0.000228      0.001329
      3.13629      0.00890      0.78621         0.001594      0.000105      0.000507
      8.76858      2.10908      0.50592         0.000039      0.000389     -0.000534
      9.94504     -0.09506      6.10374         0.000132     -0.000437     -0.001387
 -----------------------------------------------------------------------------------
    total drift:                                0.011202      0.002630     -0.000612
```

Strain 2 is ε₅ = 3%, ε₆ = 3%.

```
point 1
DAV:  12    -0.118983586875E+04    0.76268E-06   -0.81270E-06 22692   0.193E-02
   1 F= -.11898359E+04 E0= -.11898359E+04  d E =0.000000E+00
  in kB       0.97819     0.73969    -0.24828   -12.79763     0.88066    -9.66596
  largest force 308.0 meV/Å
point 2
DAV:  16    -0.118988809418E+04   -0.11097E-05   -0.13083E-06 19836   0.148E-02
   1 F= -.11898881E+04 E0= -.11898881E+04  d E =0.000000E+00
  in kB      -0.10306    -0.24496     0.50564    -7.80187     0.24599    -5.56590
  largest force 72.5 meV/Å
point 3
DAV:  14    -0.118987124053E+04   -0.75095E-07   -0.74669E-06 23676   0.189E-02
   1 F= -.11898712E+04 E0= -.11898712E+04  d E =0.000000E+00
  in kB      -0.53720    -1.14680     0.18107    -8.34576     0.43705    -4.97464
  largest force 206.0 meV/Å
point 4
DAV:  13    -0.118989161589E+04   -0.95221E-06   -0.11304E-05 23820   0.246E-02
   1 F= -.11898916E+04 E0= -.11898916E+04  d E =0.000000E+00
  in kB      -0.40385    -0.60470    -0.02219    -8.21260     0.25097    -6.20969
  largest force 28.4 meV/Å
point 5
DAV:  14    -0.118989203654E+04   -0.48320E-07   -0.46584E-07 17232   0.102E-02
   1 F= -.11898920E+04 E0= -.11898920E+04  d E =0.000000E+00
  in kB      -0.31026    -0.51795     0.08027    -8.40691     0.31288    -5.94771
  largest force 37.0 meV/Å
point 6
DAV:  14    -0.118989242062E+04   -0.43146E-08   -0.28716E-07 17124   0.873E-03
   1 F= -.11898924E+04 E0= -.11898924E+04  d E =0.000000E+00
  in kB      -0.24844    -0.55239     0.13114    -8.21141     0.27311    -5.93142
  largest force 7.7 meV/Å
point 7
DAV:  14    -0.118989246901E+04   -0.35194E-07   -0.53016E-07 16116   0.118E-02
   1 F= -.11898925E+04 E0= -.11898925E+04  d E =0.000000E+00
  in kB      -0.25333    -0.51007     0.11745    -8.23660     0.27775    -5.97055
  largest force 9.4 meV/Å
point 8
DAV:  14    -0.118989245183E+04   -0.26863E-07   -0.33259E-07 15216   0.105E-02
   1 F= -.11898925E+04 E0= -.11898925E+04  d E =0.000000E+00
  in kB      -0.32220    -0.58853     0.06954    -8.24224     0.28670    -5.95786
  largest force 7.6 meV/Å
point 9
DAV:  14    -0.118989246187E+04   -0.23923E-07   -0.21306E-07 14952   0.882E-03
   1 F= -.11898925E+04 E0= -.11898925E+04  d E =0.000000E+00
  in kB      -0.26003    -0.52358     0.14454    -8.22742     0.27164    -5.95875
  largest force 7.3 meV/Å
point 10
DAV:  14    -0.118989247963E+04   -0.12937E-07   -0.13129E-07 14880   0.646E-03
   1 F= -.11898925E+04 E0= -.11898925E+04  d E =0.000000E+00
  in kB      -0.31486    -0.56036     0.10088    -8.23780     0.28467    -5.94986
  largest force 5.3 meV/Å
point 11
DAV:  14    -0.118989247980E+04   -0.28595E-08   -0.73207E-08 14868   0.379E-03
   1 F= -.11898925E+04 E0= -.11898925E+04  d E =0.000000E+00
  in kB      -0.30725    -0.55143     0.11013    -8.23808     0.28457    -5.94918
  largest force 3.4 meV/Å
```

The last point's cell, positions and forces are:

```
  volume of cell :      736.62
      direct lattice vectors                 reciprocal lattice vectors
     0.063579000  4.238597300  0.000000000     0.025986688  0.235537307  0.004027533
    -1.381767100 -0.023040900 10.262992000    -0.001393050  0.000020896  0.097249965
    16.872974000 -1.865724700  0.242096500     0.059054374 -0.000885816  0.007948850

 POSITION                                       TOTAL-FORCE (eV/Angst)
 -----------------------------------------------------------------------------------
     11.73383      2.27030      9.44472         0.001888     -0.000589      0.001061
     10.79219      0.16123      2.35281        -0.001220      0.000448     -0.003132
      0.45717      2.12078      5.45754        -0.000164     -0.000056      0.000490
     13.14397      0.16903      7.62014        -0.000370     -0.000093      0.001162
     13.01095      2.27313      2.34457         0.000337     -0.000207      0.000137
      9.33347      2.27950      4.03828        -0.000012      0.000038     -0.000011
      9.30128      0.14297      9.47420         0.000358      0.000039     -0.000250
      5.65774      2.22751      1.30118         0.000345     -0.000065      0.000294
     -0.20263      2.09310      9.14749         0.001742     -0.000458     -0.001560
     12.29938      2.29344      5.43757         0.001081     -0.000018      0.002141
     14.85774      0.14274      0.66527        -0.001398     -0.000299     -0.001109
      2.77757      2.16850      8.30201         0.001250      0.000356     -0.000996
     16.52239      2.27558      3.01932        -0.000760     -0.000116      0.001710
     15.64736      2.35628      7.38609        -0.000584     -0.000090      0.000728
     14.45261      0.17099      4.36493        -0.001048      0.000208      0.000638
      2.83145      2.18255      3.14397        -0.000463      0.000224      0.000433
      2.88957      0.04253      6.02945        -0.001502      0.000328     -0.001159
      5.47036      2.25084      4.95966        -0.001394     -0.000041     -0.000026
      7.94012      2.30857      7.29170        -0.000062      0.000142     -0.000700
      6.93954      0.11184      3.30218         0.000393      0.000088      0.000133
      5.75008      0.14198      9.38751         0.000594      0.000130      0.000695
      3.14015      0.07570      0.86381         0.000039      0.000146     -0.000153
      8.81995      2.26669      0.74956         0.001020     -0.000063      0.000060
      9.99752      0.16428      6.39361        -0.000070     -0.000052     -0.000586
 -----------------------------------------------------------------------------------
    total drift:                               -0.000940     -0.000387     -0.003913
```

Strain 2 reversed is ε₅ = −3%, ε₆ = −3%.

```
point 1
DAV:  12    -0.118983583155E+04    0.31987E-06   -0.74925E-06 22128   0.198E-02
   1 F= -.11898358E+04 E0= -.11898358E+04  d E =0.000000E+00
  in kB       0.01080    -0.09855     0.45488    12.66949     0.29513    10.00845
  largest force 266.8 meV/Å
point 2
DAV:  15    -0.118988729430E+04   -0.88463E-06   -0.18567E-06 21672   0.117E-02
   1 F= -.11898873E+04 E0= -.11898873E+04  d E =0.000000E+00
  in kB       1.32432     0.53730     0.20276     8.18367     0.19039     5.77758
  largest force 89.8 meV/Å
point 3
DAV:  12    -0.118989045088E+04   -0.11261E-05   -0.20377E-06 21156   0.169E-02
   1 F= -.11898905E+04 E0= -.11898905E+04  d E =0.000000E+00
  in kB       0.14011    -0.21804    -0.36468     8.29702     0.06172     6.25163
  largest force 27.9 meV/Å
point 4
DAV:  11    -0.118989119339E+04   -0.65823E-06   -0.36300E-06 21900   0.191E-02
   1 F= -.11898912E+04 E0= -.11898912E+04  d E =0.000000E+00
  in kB       0.65828     0.01187    -0.20312     8.56124    -0.01047     6.21181
  largest force 19.1 meV/Å
point 5
DAV:  14    -0.118989147315E+04   -0.13470E-06   -0.77674E-07 17076   0.142E-02
   1 F= -.11898915E+04 E0= -.11898915E+04  d E =0.000000E+00
  in kB       0.63266    -0.02213    -0.22937     8.41479     0.03030     6.12005
  largest force 13.5 meV/Å
point 6
DAV:  14    -0.118989146461E+04   -0.62639E-07   -0.63450E-07 16944   0.141E-02
   1 F= -.11898915E+04 E0= -.11898915E+04  d E =0.000000E+00
  in kB       0.58556     0.03815    -0.19468     8.44062     0.04099     6.11106
  largest force 11.4 meV/Å
point 7
DAV:  14    -0.118989148288E+04   -0.34015E-07   -0.57069E-07 17004   0.141E-02
   1 F= -.11898915E+04 E0= -.11898915E+04  d E =0.000000E+00
  in kB       0.64638    -0.04293    -0.26951     8.44991     0.01497     6.12823
  largest force 11.6 meV/Å
point 8
DAV:  14    -0.118989154008E+04   -0.29257E-07   -0.26254E-07 16284   0.935E-03
   1 F= -.11898915E+04 E0= -.11898915E+04  d E =0.000000E+00
  in kB       0.61074     0.00420    -0.22037     8.43901     0.02344     6.10398
  largest force 6.2 meV/Å
point 9
DAV:  14    -0.118989155365E+04    0.11933E-08   -0.10775E-07 14880   0.614E-03
   1 F= -.11898916E+04 E0= -.11898916E+04  d E =0.000000E+00
  in kB       0.64321    -0.01185    -0.24328     8.42949     0.03653     6.11114
  largest force 3.6 meV/Å
point 10
DAV:  14    -0.118989155361E+04    0.56971E-08   -0.11414E-07 14868   0.455E-03
   1 F= -.11898916E+04 E0= -.11898916E+04  d E =0.000000E+00
  in kB       0.65488     0.00001    -0.23058     8.42929     0.03665     6.11103
  largest force 4.4 meV/Å
```

The last point's cell, positions and forces are:

```
  volume of cell :      736.62
      direct lattice vectors                 reciprocal lattice vectors
    -0.063579000  4.238597300  0.000000000     0.033200267  0.236425112  0.004915336
    -1.690348100  0.023040900 10.309073800     0.001525135  0.000022877  0.097251945
    16.936897200 -2.372872700 -0.265051500     0.059319534  0.000889794  0.009724458

 POSITION                                       TOTAL-FORCE (eV/Angst)
 -----------------------------------------------------------------------------------
     11.41919      1.96361      9.12350        -0.004043     -0.000465      0.001781
     10.72277     -0.16290      2.03772         0.001134     -0.000703      0.003559
      0.23708      2.12177      5.55746         0.000351     -0.000028     -0.000071
     12.94742     -0.17358      7.30567         0.000228      0.000027     -0.000219
     12.87143      1.96166      1.97863         0.000670     -0.000213      0.000140
      9.16215      1.96080      3.71239         0.000338     -0.000043      0.000201
      9.03862     -0.14898      9.18984        -0.000071      0.000120     -0.000175
      5.59485      2.01389      0.98109        -0.000303     -0.000000     -0.000589
     -0.54228      2.14296      9.21864         0.000251      0.000484      0.000128
     12.07448      1.93922      5.10341        -0.000691      0.000019     -0.001484
     14.86746     -0.14959      0.34171         0.000028     -0.000771      0.000649
      2.42209      2.07928      8.22502        -0.001654      0.000466      0.000435
     16.37766     -2.28381      2.68995         0.000174     -0.000458     -0.002032
     15.36331      1.88153      6.94539        -0.000134      0.000782     -0.000937
     14.28136     -0.17402      4.02209         0.001207     -0.000124     -0.000305
      2.60704      2.06638      3.00284        -0.000639      0.001606     -0.001009
      2.74865     -0.02621      5.94775         0.000418      0.000600      0.000081
      5.26679      1.98669      4.66525        -0.000206     -0.000439     -0.001096
      7.71941      1.92310      6.99391         0.000168     -0.000077     -0.000559
      6.83737     -0.11234      3.01692         0.000381     -0.000470     -0.000261
      5.44446     -0.14055      9.09542         0.001490      0.000355      0.001427
      3.10957     -0.05942      0.77668        -0.001067      0.000564      0.000270
      8.75008      1.97013      0.40427        -0.000012     -0.000410      0.000826
      9.83255     -0.16795      6.10223         0.001981     -0.000823     -0.000761
 -----------------------------------------------------------------------------------
    total drift:                               -0.003509     -0.003603      0.001972
```

Strain 3 is ε₁ = 2%.

```
point 1
DAV:  15    -0.118990907187E+04   -0.10189E-05   -0.50549E-06 18720   0.204E-02
   1 F= -.11899091E+04 E0= -.11899091E+04  d E =0.000000E+00
  in kB     -18.89776    -8.88900    -7.82398     0.00000    -0.00000     0.31506
  largest force 176.1 meV/Å
point 2
DAV:  16    -0.118993474581E+04   -0.74235E-06   -0.15815E-06 20140   0.145E-02
   1 F= -.11899347E+04 E0= -.11899347E+04  d E =0.000000E+00
  in kB     -11.07388    -6.51246    -5.70198     0.00000     0.00000    -0.58008
  largest force 54.2 meV/Å
point 3
DAV:  13    -0.118993808931E+04   -0.11105E-05   -0.34341E-06 20800   0.226E-02
   1 F= -.11899381E+04 E0= -.11899381E+04  d E =0.000000E+00
  in kB     -12.35911    -6.93212    -6.12967     0.00000     0.00000    -0.26116
  largest force 40.9 meV/Å
point 4
DAV:  10    -0.118993915100E+04   -0.88364E-06   -0.10990E-05 27000   0.279E-02
   1 F= -.11899392E+04 E0= -.11899392E+04  d E =0.000000E+00
  in kB     -12.68746    -6.97212    -5.92088     0.00000     0.00000    -0.28243
  largest force 18.8 meV/Å
point 5
DAV:  14    -0.118993934303E+04   -0.92274E-07   -0.76731E-07 16040   0.162E-02
   1 F= -.11899393E+04 E0= -.11899393E+04  d E =0.000000E+00
  in kB     -12.45850    -6.94861    -6.04976     0.00000     0.00000    -0.33605
  largest force 13.2 meV/Å
point 6
DAV:  14    -0.118993926176E+04   -0.10092E-06   -0.84472E-07 16110   0.157E-02
   1 F= -.11899393E+04 E0= -.11899393E+04  d E =0.000000E+00
  in kB     -12.43048    -6.88325    -5.94357     0.00000     0.00000    -0.31743
  largest force 12.6 meV/Å
point 7
DAV:  14    -0.118993934826E+04   -0.33651E-07   -0.56864E-07 16090   0.133E-02
   1 F= -.11899393E+04 E0= -.11899393E+04  d E =0.000000E+00
  in kB     -12.54055    -6.98378    -6.00972     0.00000     0.00000    -0.30985
  largest force 8.8 meV/Å
point 8
DAV:  14    -0.118993934313E+04   -0.33135E-07   -0.40053E-07 14470   0.110E-02
   1 F= -.11899393E+04 E0= -.11899393E+04  d E =0.000000E+00
  in kB     -12.52398    -6.96051    -6.00149     0.00000     0.00000    -0.31952
  largest force 8.0 meV/Å
point 9
DAV:  14    -0.118993935940E+04   -0.14843E-08   -0.16646E-07 14260   0.849E-03
   1 F= -.11899394E+04 E0= -.11899394E+04  d E =0.000000E+00
  in kB     -12.49128    -6.95326    -5.99353     0.00000     0.00000    -0.31701
  largest force 4.7 meV/Å
point 10
DAV:  14    -0.118993935958E+04   -0.18896E-07   -0.12071E-07 14260   0.590E-03
   1 F= -.11899394E+04 E0= -.11899394E+04  d E =0.000000E+00
  in kB     -12.48960    -6.95113    -5.99130     0.00000     0.00000    -0.31677
  largest force 4.1 meV/Å
```

The last point's cell, positions and forces are:

```
  volume of cell :      751.69
      direct lattice vectors                 reciprocal lattice vectors
     0.000000006  4.238597300  0.000000001     0.029000157  0.235927107  0.004417333
    -1.566778800 -0.000000000 10.286032900     0.000064719 -0.000000000  0.097229069
    17.243034297 -2.119298675 -0.011477500     0.058000314 -0.000000000  0.008834666

 POSITION                                       TOTAL-FORCE (eV/Angst)
 -----------------------------------------------------------------------------------
     11.79166      2.11930      9.29423        -0.003940      0.000000      0.001099
     10.97350     -0.00000      2.19224        -0.000650      0.000000      0.003783
      0.31573      2.11930      5.50516         0.000834     -0.000000     -0.000590
     13.30794     -0.00000      7.47733         0.000831     -0.000000     -0.000296
     13.18444      2.11930      2.18083         0.000216     -0.000000      0.000027
      9.46045      2.11930      3.88520         0.000580     -0.000000     -0.000312
      9.33022     -0.00000      9.33095         0.000087     -0.000000     -0.000334
      5.78055      2.11930      1.13537         0.000543     -0.000000     -0.000571
     -0.34756      2.11930      9.18078         0.001260     -0.000000      0.000483
     12.43827      2.11930      5.28405        -0.001874      0.000000     -0.000384
     15.10790     -0.00000      0.49654         0.002274     -0.000000      0.000081
      2.61705      2.11930      8.23461         0.001727     -0.000000      0.000097
     16.68465      2.11930      2.87791        -0.001462      0.000000     -0.001150
     15.80601      2.11930      7.19434        -0.000564      0.000000     -0.000125
     14.63883     -0.00000      4.21750         0.000919     -0.000000     -0.000253
      2.80240      2.11930      3.04677        -0.000185      0.000000     -0.000356
      2.81401     -0.00000      5.96310        -0.000390      0.000000     -0.000192
      5.44877      2.11930      4.77593        -0.000378      0.000000      0.001382
      8.03720      2.11930      7.10258        -0.000457      0.000000      0.000374
      7.03803     -0.00000      3.18048         0.002351     -0.000000     -0.001087
      5.75060     -0.00000      9.24448        -0.002469      0.000000     -0.000304
      3.26171     -0.00000      0.81202        -0.000292      0.000000      0.000826
      8.96075      2.11930      0.58118         0.000054      0.000000     -0.000844
     10.15025     -0.00000      6.26412         0.000985     -0.000000     -0.001352
 -----------------------------------------------------------------------------------
    total drift:                               -0.013910     -0.000057      0.007601
```

Strain 3 reversed is ε₁ = −2%.

```
point 1
DAV:  12    -0.118989649691E+04   -0.97268E-06   -0.58539E-06 21192   0.206E-02
   1 F= -.11898965E+04 E0= -.11898965E+04  d E =0.000000E+00
  in kB      20.02147     8.12669     6.78222    -0.00000     0.00000    -0.38613
  largest force 221.1 meV/Å
point 2
DAV:  15    -0.118992373694E+04   -0.11983E-05   -0.13564E-06 21384   0.129E-02
   1 F= -.11899237E+04 E0= -.11899237E+04  d E =0.000000E+00
  in kB      11.84542     6.18345     6.08794    -0.00000    -0.00000     0.43763
  largest force 47.9 meV/Å
point 3
DAV:  12    -0.118992652338E+04   -0.92141E-06   -0.48245E-06 25572   0.218E-02
   1 F= -.11899265E+04 E0= -.11899265E+04  d E =0.000000E+00
  in kB      12.49926     6.40463     5.95652    -0.00000    -0.00000     0.27915
  largest force 28.4 meV/Å
point 4
DAV:  10    -0.118992780259E+04    0.69943E-06   -0.50656E-06 23568   0.233E-02
   1 F= -.11899278E+04 E0= -.11899278E+04  d E =0.000000E+00
  in kB      12.99705     6.58161     5.92156    -0.00000    -0.00000     0.17517
  largest force 8.9 meV/Å
point 5
DAV:  14    -0.118992783011E+04   -0.13264E-07   -0.16589E-07 15192   0.686E-03
   1 F= -.11899278E+04 E0= -.11899278E+04  d E =0.000000E+00
  in kB      12.83955     6.45309     5.89703    -0.00000    -0.00000     0.21171
  largest force 5.0 meV/Å
point 6
DAV:  14    -0.118992784555E+04   -0.57189E-08   -0.13130E-07 14880   0.675E-03
   1 F= -.11899278E+04 E0= -.11899278E+04  d E =0.000000E+00
  in kB      12.83979     6.46580     5.88344    -0.00000    -0.00000     0.20906
  largest force 3.7 meV/Å
point 7
DAV:  14    -0.118992782859E+04   -0.22483E-08   -0.20742E-07 14880   0.854E-03
   1 F= -.11899278E+04 E0= -.11899278E+04  d E =0.000000E+00
  in kB      12.85382     6.43662     5.83874    -0.00000    -0.00000     0.22092
  largest force 7.1 meV/Å
point 8
DAV:  14    -0.118992784783E+04   -0.16473E-07   -0.12097E-07 14880   0.693E-03
   1 F= -.11899278E+04 E0= -.11899278E+04  d E =0.000000E+00
  in kB      12.85355     6.47185     5.88074    -0.00000    -0.00000     0.20721
  largest force 3.6 meV/Å
point 9
DAV:  14    -0.118992784163E+04   -0.14938E-07   -0.13025E-07 14880   0.622E-03
   1 F= -.11899278E+04 E0= -.11899278E+04  d E =0.000000E+00
  in kB      12.81922     6.43891     5.88494    -0.00000    -0.00000     0.21173
  largest force 5.3 meV/Å
point 10
DAV:  14    -0.118992784171E+04   -0.32866E-07   -0.12423E-07 14880   0.437E-03
   1 F= -.11899278E+04 E0= -.11899278E+04  d E =0.000000E+00
  in kB      12.82329     6.44374     5.89062    -0.00000    -0.00000     0.21191
  largest force 4.7 meV/Å
```

The last point's cell, positions and forces are:

```
  volume of cell :      722.21
      direct lattice vectors                 reciprocal lattice vectors
     0.000000006  4.238597300  0.000000001     0.030183837  0.235927107  0.004417333
    -1.505336400  0.000000000 10.286032900     0.000067360 -0.000000000  0.097229069
    16.566836897 -2.119298675 -0.011477500     0.060367673 -0.000000000  0.008834665

 POSITION                                       TOTAL-FORCE (eV/Angst)
 -----------------------------------------------------------------------------------
     11.36770      2.11930      9.28231         0.002869     -0.000000     -0.000239
     10.53984     -0.00000      2.20971        -0.003793      0.000000      0.002741
      0.38016      2.11930      5.50052         0.000159     -0.000000     -0.000018
     12.78942     -0.00000      7.45690         0.000081     -0.000000      0.000068
     12.69571      2.11930      2.15389        -0.000273      0.000000     -0.000577
      9.02625      2.11930      3.87461         0.000221     -0.000000     -0.000291
      9.00914     -0.00000      9.34531         0.000343     -0.000000      0.000156
      5.46392      2.11930      1.13838         0.000264     -0.000000     -0.000173
     -0.38028      2.11930      9.16707        -0.000753      0.000000      0.000239
     11.92645      2.11930      5.26859         0.000851     -0.000000      0.000053
     14.61955     -0.00000      0.52778        -0.000142      0.000000     -0.000326
      2.59306      2.11930      8.26308         0.000021     -0.000000     -0.000075
     16.14630      2.11930      2.84599         0.000265     -0.000000      0.000100
     15.20240      2.11930      7.13167         0.000363     -0.000000      0.000322
     14.08333     -0.00000      4.18412        -0.000261      0.000000     -0.000678
      2.64678      2.11930      3.07697        -0.000981      0.000000      0.000005
      2.82727     -0.00000      5.99383        -0.001331      0.000000     -0.001307
      5.28399      2.11930      4.83029        -0.001786      0.000000     -0.000165
      7.61782      2.11930      7.19749         0.000734     -0.000000     -0.000037
      6.73663     -0.00000      3.12785         0.000323     -0.000000      0.000929
      5.44851     -0.00000      9.24583        -0.001362      0.000000      0.001341
      2.99134     -0.00000      0.80720         0.000891     -0.000000     -0.000852
      8.61062      2.11930      0.58386         0.000485     -0.000000     -0.000095
      9.67438     -0.00000      6.24446         0.002813     -0.000000     -0.001122
 -----------------------------------------------------------------------------------
    total drift:                               -0.004283     -0.000208     -0.001201
```

Strain 4 is ε₂ = 2%.

```
point 1
DAV:  14    -0.118990793881E+04   -0.71005E-06   -0.77572E-06 18610   0.151E-02
   1 F= -.11899079E+04 E0= -.11899079E+04  d E =0.000000E+00
  in kB      -8.69565   -19.09096    -9.31058     0.00000    -0.00000     0.28267
  largest force 104.1 meV/Å
point 2
DAV:  14    -0.118991415619E+04   -0.61138E-06   -0.50360E-06 21230   0.229E-02
   1 F= -.11899142E+04 E0= -.11899142E+04  d E =0.000000E+00
  in kB      -6.40063   -16.01676    -7.35301    -0.00000    -0.00000    -0.65175
  largest force 126.8 meV/Å
point 3
DAV:  14    -0.118990854496E+04   -0.22255E-06   -0.36458E-06 20820   0.161E-02
   1 F= -.11899085E+04 E0= -.11899085E+04  d E =0.000000E+00
  in kB      -6.03942   -15.71086    -6.47263    -0.00000    -0.00000    -0.04991
  largest force 152.0 meV/Å
point 4
DAV:  13    -0.118991922228E+04   -0.11111E-05   -0.61003E-06 21160   0.221E-02
   1 F= -.11899192E+04 E0= -.11899192E+04  d E =0.000000E+00
  in kB      -6.97042   -16.46398    -7.50111    -0.00000    -0.00000    -0.20544
  largest force 29.5 meV/Å
point 5
DAV:  14    -0.118991973681E+04   -0.99390E-07   -0.46835E-07 16850   0.104E-02
   1 F= -.11899197E+04 E0= -.11899197E+04  d E =0.000000E+00
  in kB      -6.80875   -16.52043    -7.35900    -0.00000    -0.00000    -0.18136
  largest force 18.2 meV/Å
point 6
DAV:  14    -0.118991999991E+04   -0.64661E-07   -0.55530E-07 16120   0.143E-02
   1 F= -.11899200E+04 E0= -.11899200E+04  d E =0.000000E+00
  in kB      -6.96541   -16.56598    -7.46236    -0.00000    -0.00000    -0.08610
  largest force 11.7 meV/Å
point 7
DAV:  14    -0.118991995432E+04   -0.35681E-07   -0.53908E-07 16080   0.134E-02
   1 F= -.11899200E+04 E0= -.11899200E+04  d E =0.000000E+00
  in kB      -6.94325   -16.55853    -7.46761    -0.00000    -0.00000    -0.12229
  largest force 13.4 meV/Å
point 8
DAV:  14    -0.118992002246E+04   -0.76776E-07   -0.68207E-07 16060   0.150E-02
   1 F= -.11899200E+04 E0= -.11899200E+04  d E =0.000000E+00
  in kB      -6.94352   -16.59386    -7.46655    -0.00000    -0.00000    -0.13765
  largest force 14.2 meV/Å
point 9
DAV:  14    -0.118991999530E+04   -0.46239E-07   -0.46079E-07 16090   0.125E-02
   1 F= -.11899200E+04 E0= -.11899200E+04  d E =0.000000E+00
  in kB      -7.01196   -16.55524    -7.42344    -0.00000    -0.00000    -0.09694
  largest force 10.4 meV/Å
point 10
DAV:  14    -0.118992003812E+04   -0.23647E-07   -0.41434E-07 15790   0.104E-02
   1 F= -.11899200E+04 E0= -.11899200E+04  d E =0.000000E+00
  in kB      -6.98442   -16.57724    -7.49228    -0.00000    -0.00000    -0.14414
  largest force 9.5 meV/Å
point 11
DAV:  14    -0.118992003729E+04   -0.21129E-07   -0.21322E-07 14690   0.903E-03
   1 F= -.11899200E+04 E0= -.11899200E+04  d E =0.000000E+00
  in kB      -6.99515   -16.59001    -7.45325    -0.00000    -0.00000    -0.10249
  largest force 5.5 meV/Å
point 12
DAV:  14    -0.118992004314E+04   -0.14552E-09   -0.12294E-07 14400   0.643E-03
   1 F= -.11899200E+04 E0= -.11899200E+04  d E =0.000000E+00
  in kB      -6.99509   -16.58667    -7.47242    -0.00000    -0.00000    -0.10981
  largest force 5.3 meV/Å
point 13
DAV:  14    -0.118992004318E+04   -0.77052E-08   -0.10817E-07 14240   0.557E-03
   1 F= -.11899200E+04 E0= -.11899200E+04  d E =0.000000E+00
  in kB      -6.99242   -16.58380    -7.47011    -0.00000    -0.00000    -0.10925
  largest force 4.4 meV/Å
```

The last point's cell, positions and forces are:

```
  volume of cell :      751.69
      direct lattice vectors                 reciprocal lattice vectors
     0.000000000  4.323369200  0.000000000     0.029580160  0.231301088  0.004417333
    -1.536057600  0.000000000 10.286032900     0.000066013 -0.000000000  0.097229069
    16.904935600 -2.161684600 -0.011477500     0.059160320 -0.000000000  0.008834665

 POSITION                                       TOTAL-FORCE (eV/Angst)
 -----------------------------------------------------------------------------------
     11.58033      2.16168      9.31272        -0.002038     -0.000000     -0.000953
     10.75748     -0.00000      2.21704         0.004363     -0.000000     -0.000255
      0.34310      2.16168      5.49725         0.001002     -0.000000     -0.000336
     13.04231      0.00000      7.48928         0.000561      0.000000      0.000655
     12.92575      2.16168      2.18827         0.000339     -0.000000     -0.000955
      9.25258      2.16168      3.89075        -0.000042      0.000000      0.000405
      9.16772      0.00000      9.35022         0.000089      0.000000      0.000551
      5.62740      2.16168      1.14421        -0.000166      0.000000      0.000206
     -0.35542      2.16168      9.13919        -0.002065      0.000000      0.000041
     12.18345      2.16168      5.30525        -0.000035     -0.000000     -0.000540
     14.85202      0.00000      0.53214        -0.002274     -0.000000     -0.000996
      2.61884      2.16168      8.20120        -0.000758      0.000000      0.000313
     16.37304      2.16168      2.86899         0.001017      0.000000      0.001079
     15.50322      2.16168      7.15533         0.000256     -0.000000     -0.000583
     14.33603      0.00000      4.22129         0.000806      0.000000      0.000932
      2.71714      2.16168      3.02148         0.000989     -0.000000     -0.000469
      2.81848      0.00000      5.95314         0.001403      0.000000      0.001906
      5.37039      2.16168      4.76965        -0.001754      0.000000      0.000488
      7.84897      2.16168      7.14083        -0.001243     -0.000000     -0.001351
      6.89600      0.00000      3.14872        -0.001241      0.000000      0.001169
      5.63292      0.00000      9.26328         0.000480     -0.000000     -0.000442
      3.13313      0.00000      0.79637         0.000443     -0.000000     -0.000638
      8.78806      2.16168      0.58822        -0.000344      0.000000      0.000165
      9.91389      0.00000      6.26287         0.000211     -0.000000     -0.000391
 -----------------------------------------------------------------------------------
    total drift:                                0.005035      0.000001      0.001126
```

Strain 4 reversed is ε₂ = −2%.

```
point 1
DAV:  12    -0.118989990679E+04    0.13669E-06   -0.65459E-06 22260   0.204E-02
   1 F= -.11898999E+04 E0= -.11898999E+04  d E =0.000000E+00
  in kB       8.31271    19.37045     8.57508     0.00000    -0.00000    -0.30542
  largest force 136.1 meV/Å
point 2
DAV:  14    -0.118991187502E+04   -0.43566E-06   -0.24095E-06 19740   0.185E-02
   1 F= -.11899119E+04 E0= -.11899119E+04  d E =0.000000E+00
  in kB       6.24347    15.75369     6.67841    -0.00000    -0.00000     0.49226
  largest force 32.1 meV/Å
point 3
DAV:  13    -0.118991255471E+04   -0.84186E-06   -0.25103E-06 20208   0.184E-02
   1 F= -.11899126E+04 E0= -.11899126E+04  d E =0.000000E+00
  in kB       6.49196    16.22696     6.65698    -0.00000    -0.00000     0.23959
  largest force 20.0 meV/Å
point 4
DAV:  11    -0.118991328883E+04   -0.84165E-06   -0.11789E-05 34656   0.233E-02
   1 F= -.11899133E+04 E0= -.11899133E+04  d E =0.000000E+00
  in kB       6.65984    16.22041     6.66486    -0.00000    -0.00000     0.18479
  largest force 10.4 meV/Å
point 5
DAV:  14    -0.118991334661E+04   -0.27743E-07   -0.37657E-07 16080   0.106E-02
   1 F= -.11899133E+04 E0= -.11899133E+04  d E =0.000000E+00
  in kB       6.44960    16.12089     6.65711    -0.00000    -0.00000     0.25089
  largest force 12.5 meV/Å
point 6
DAV:  14    -0.118991336366E+04    0.22701E-08   -0.20502E-07 15072   0.815E-03
   1 F= -.11899134E+04 E0= -.11899134E+04  d E =0.000000E+00
  in kB       6.54943    16.11822     6.60939    -0.00000    -0.00000     0.22538
  largest force 5.6 meV/Å
point 7
DAV:  14    -0.118991336276E+04   -0.37988E-07   -0.13359E-07 14880   0.624E-03
   1 F= -.11899134E+04 E0= -.11899134E+04  d E =0.000000E+00
  in kB       6.50515    16.13208     6.62915    -0.00000    -0.00000     0.21432
  largest force 4.2 meV/Å
point 8
DAV:  14    -0.118991336668E+04    0.96043E-09   -0.97208E-08 14880   0.555E-03
   1 F= -.11899134E+04 E0= -.11899134E+04  d E =0.000000E+00
  in kB       6.49253    16.13386     6.67224    -0.00000    -0.00000     0.23435
  largest force 4.0 meV/Å
point 9
DAV:  14    -0.118991336929E+04   -0.34379E-07   -0.23328E-07 14880   0.781E-03
   1 F= -.11899134E+04 E0= -.11899134E+04  d E =0.000000E+00
  in kB       6.48149    16.12429     6.66011    -0.00000    -0.00000     0.23689
  largest force 5.1 meV/Å
point 10
DAV:  14    -0.118989206951E+04   -0.45515E-06   -0.25882E-06 20472   0.170E-02
   1 F= -.11898921E+04 E0= -.11898921E+04  d E =0.000000E+00
  in kB       6.07064    15.72180     6.22373    -0.00000    -0.00000     0.50328
  largest force 153.8 meV/Å
point 11
DAV:  14    -0.118991327081E+04   -0.39383E-06   -0.38468E-06 20244   0.217E-02
   1 F= -.11899133E+04 E0= -.11899133E+04  d E =0.000000E+00
  in kB       6.49598    16.11542     6.58824    -0.00000    -0.00000     0.22775
  largest force 3.7 meV/Å
point 12
DAV:  14    -0.118991335343E+04   -0.43416E-07   -0.24233E-07 16440   0.782E-03
   1 F= -.11899134E+04 E0= -.11899134E+04  d E =0.000000E+00
  in kB       6.48403    16.11450     6.64410    -0.00000    -0.00000     0.23840
  largest force 4.5 meV/Å
point 13
DAV:  14    -0.118991331077E+04   -0.53114E-09   -0.10030E-07 14880   0.568E-03
   1 F= -.11899133E+04 E0= -.11899133E+04  d E =0.000000E+00
  in kB       6.53128    16.14707     6.62258    -0.00000    -0.00000     0.22418
  largest force 7.7 meV/Å
point 14
DAV:  14    -0.118991334677E+04   -0.12253E-07   -0.15440E-07 14880   0.580E-03
   1 F= -.11899133E+04 E0= -.11899133E+04  d E =0.000000E+00
  in kB       6.52523    16.14269     6.62725    -0.00000    -0.00000     0.22793
  largest force 5.4 meV/Å
point 15
DAV:  14    -0.118991327769E+04   -0.71144E-07   -0.47116E-07 16764   0.118E-02
   1 F= -.11899133E+04 E0= -.11899133E+04  d E =0.000000E+00
  in kB       6.51292    16.10895     6.60830    -0.00000    -0.00000     0.24970
  largest force 13.6 meV/Å
point 16
DAV:  14    -0.118991337142E+04   -0.32735E-07   -0.17904E-07 15612   0.792E-03
   1 F= -.11899134E+04 E0= -.11899134E+04  d E =0.000000E+00
  in kB       6.51315    16.13943     6.63467    -0.00000    -0.00000     0.22399
  largest force 4.7 meV/Å
point 17
DAV:  14    -0.118991335278E+04   -0.38417E-07   -0.21976E-07 14880   0.845E-03
   1 F= -.11899134E+04 E0= -.11899134E+04  d E =0.000000E+00
  in kB       6.51272    16.12510     6.64348    -0.00000    -0.00000     0.23958
  largest force 6.6 meV/Å
point 18
DAV:  14    -0.118991337381E+04   -0.56534E-08   -0.11459E-07 14844   0.590E-03
   1 F= -.11899134E+04 E0= -.11899134E+04  d E =0.000000E+00
  in kB       6.51110    16.12789     6.63505    -0.00000    -0.00000     0.22925
  largest force 2.4 meV/Å
point 19
DAV:  14    -0.118991337380E+04    0.37115E-07   -0.10985E-07 14808   0.592E-03
   1 F= -.11899134E+04 E0= -.11899134E+04  d E =0.000000E+00
  in kB       6.51000    16.12835     6.63482    -0.00000    -0.00000     0.22935
  largest force 4.0 meV/Å
```

The last point's cell, positions and forces are:

```
  volume of cell :      722.21
      direct lattice vectors                 reciprocal lattice vectors
     0.000000000  4.153825400 -0.000000000     0.029580160  0.240741944  0.004417333
    -1.536057600 -0.000000000 10.286032900     0.000066013  0.000000000  0.097229069
    16.904935600 -2.076912700 -0.011477500     0.059160320  0.000000000  0.008834665

 POSITION                                       TOTAL-FORCE (eV/Angst)
 -----------------------------------------------------------------------------------
     11.57710      2.07691      9.26275        -0.001521      0.000000     -0.001702
     10.75788     -0.00000      2.17930        -0.003344     -0.000000      0.002132
      0.35831      2.07691      5.50838         0.000706     -0.000000     -0.000090
     13.05358     -0.00000      7.44419        -0.000046     -0.000000      0.000015
     12.96013      2.07691      2.14318         0.000223      0.000000     -0.000317
      9.23561      2.07691      3.86702         0.000191      0.000000     -0.000265
      9.16953     -0.00000      9.32273         0.000089      0.000000     -0.000135
      5.61563      2.07691      1.13347        -0.000225      0.000000     -0.000174
     -0.37947      2.07691      9.21458         0.000427     -0.000000      0.001407
     12.18477      2.07691      5.23995         0.000327      0.000000     -0.001208
     14.88136      0.00000      0.48252         0.001034     -0.000000      0.000195
      2.58943      2.07691      8.30896         0.001883     -0.000000      0.000721
     16.46192      2.07691      2.84723         0.000810     -0.000000      0.000139
     15.50466      2.07691      7.17089        -0.000543      0.000000     -0.000281
     14.39436      0.00000      4.17781         0.000717     -0.000000     -0.000010
      2.71806      2.07691      3.11359         0.001107      0.000000     -0.000099
      2.82897     -0.00000      6.01504         0.001552     -0.000000      0.000784
      5.35655      2.07691      4.83869        -0.002766      0.000000     -0.000608
      7.80587      2.07691      7.14805         0.000461      0.000000     -0.000715
      6.88150     -0.00000      3.16414         0.001826      0.000000     -0.000050
      5.56580     -0.00000      9.22241        -0.001087      0.000000     -0.000077
      3.11061     -0.00000      0.83779        -0.001120     -0.000000      0.000007
      8.77922      2.07691      0.57331         0.000185      0.000000     -0.000055
      9.91545     -0.00000      6.24170        -0.000884     -0.000000      0.000383
 -----------------------------------------------------------------------------------
    total drift:                                0.001117      0.000180      0.004031
```

### From the stresses to their changes

With a finite basis, VASP's normal stresses carry an offset, which its energies don't, and which falls as one over the volume. It can be read from any strain that changes the volume, provided that both its cells settled and stayed in the same state. Between the two signs, Simpson's rule gives the work per volume as (σ₊ + 4σ₀ + σ₋)·ε/3, and the excess of that over the rise in energy per volume, divided by the change in relative volume, is the offset.

| strain | work (MPa) | rise in energy (MPa) | change in relative volume | offset (GPa) |
| --- | --- | --- | --- | --- |
| 1 | -0.08 | -4.19 | 0.040 | 0.103 |
| 3 | 1.94 | -2.50 | 0.040 | 0.111 |
| 4 | 2.74 | -1.45 | 0.040 | 0.105 |

Their median, 0.105 GPa, times the unstrained volume over the cell's own, is taken off every normal stress from here on. The values span 0.008 GPa. That leaves the unstrained cell with a stress of -0.024 -0.013 0.001 0.000 0.004 0.000 GPa.

Strain 1. Less the offset, the relaxed stress is 0.483 0.617 1.238 0.846 -0.013 -0.010 GPa, and the opposite strain's -0.708 -0.809 -1.656 -0.996 0.019 0.013. Half their difference is 0.596 0.713 1.447 0.921 -0.016 -0.012 GPa. From the first points, with the atoms clamped, it is 0.735 0.910 1.913 1.232 0.026 -0.026 GPa. The atoms relaxed away from where the strain put them. Taking half the difference between the two signs, the root mean square and the largest shift of each element are, in mÅ: Sb 26.9 and 27.3; Er 25.9 and 37.5; Bi 50.5 and 95.9.

Strain 2. Less the offset, the relaxed stress is -0.074 -0.050 -0.116 -0.028 0.595 0.824 GPa, and the opposite strain's -0.170 -0.105 -0.082 -0.004 -0.611 -0.843. Half their difference is 0.048 0.028 -0.017 -0.012 0.603 0.833 GPa. From the first points, with the atoms clamped, it is -0.048 -0.042 0.035 -0.029 0.984 1.273 GPa. The atoms relaxed away from where the strain put them. Taking half the difference between the two signs, the root mean square and the largest shift of each element are, in mÅ: Sb 19.9 and 27.8; Er 49.6 and 81.0; Bi 61.5 and 122.1.

Strain 3. Less the offset, the relaxed stress is 1.146 0.592 0.496 0.000 0.032 0.000 GPa, and the opposite strain's -1.389 -0.751 -0.696 0.000 -0.021 0.000. Half their difference is 1.268 0.672 0.596 0.000 0.026 0.000 GPa. From the first points, with the atoms clamped, it is 1.948 0.853 0.732 0.000 -0.035 0.000 GPa. The atoms relaxed away from where the strain put them. Taking half the difference between the two signs, the root mean square and the largest shift of each element are, in mÅ: Sb 15.8 and 20.5; Er 31.1 and 46.0; Bi 44.5 and 72.8.

Strain 4. Less the offset, the relaxed stress is 0.596 1.556 0.644 0.000 0.011 0.000 GPa, and the opposite strain's -0.758 -1.720 -0.770 0.000 -0.023 0.000. Half their difference is 0.677 1.638 0.707 0.000 0.017 0.000 GPa. From the first points, with the atoms clamped, it is 0.853 1.925 0.896 0.000 -0.029 0.000 GPa. The atoms relaxed away from where the strain put them. Taking half the difference between the two signs, the root mean square and the largest shift of each element are, in mÅ: Sb 22.2 and 25.0; Er 17.8 and 28.4; Bi 32.9 and 55.9.

### Checks

The energies give a second estimate of each strain's stiffness, ε·Cε/|ε|², which owes nothing to the stresses. It can be much noisier, since the number of plane waves changes in steps with the cell, and so is only a check against gross errors. The sag is the work done on a cell, by the trapezoid rule, less its rise in energy, as a mean over the two signs. It is near zero if the response is linear, and large if the atoms or electrons fell into another state.

| strain | stiffness from the stresses (GPa) | from the energies (GPa) | mean sag (meV/atom) | largest shift of an atom (mÅ) | largest stress that the fit misses (GPa) |
| --- | --- | --- | --- | --- | --- |
| 1 | 43.5 | 43.5 | 0.007 | 100.0 | 0.003 |
| 2 | 23.9 | 24.2 | -0.045 | 127.6 | 0.003 |
| 3 | 63.4 | 63.7 | -0.012 | 80.6 | 0.004 |
| 4 | 81.9 | 82.1 | -0.007 | 60.1 | 0.003 |

To test the k-mesh, strain 1's relaxed cells were calculated again on a 14×6×4 mesh, without relaxing further. Less the offset, the stress came out, in GPa, as:

```
strain 1          0.4744 0.6287 1.2403 0.8415 -0.0241 -0.0085
strain 1 reversed -0.7217 -0.7765 -1.6529 -0.9994 0.0173 0.0122
```

Divided by the strain's smallest component, 2%, the change in half their difference moves a constant by at most 0.50 GPa.

To test the strain's size, strain 2 was repeated at half of it.

For ε₅ = 1.5%, ε₆ = 1.5%, the points were:

```
point 1
DAV:  12    -0.118995277657E+04   -0.11293E-06   -0.82468E-06 22896   0.218E-02
   1 F= -.11899528E+04 E0= -.11899528E+04  d E =0.000000E+00
  in kB      -0.19071    -0.34452    -0.92585    -6.39503     0.16634    -4.96831
  largest force 149.5 meV/Å
point 2
DAV:  12    -0.118996620062E+04   -0.66168E-06   -0.77211E-06 26568   0.277E-02
   1 F= -.11899662E+04 E0= -.11899662E+04  d E =0.000000E+00
  in kB      -0.81707    -0.80249    -0.60721    -4.03698    -0.03863    -2.90355
  largest force 23.2 meV/Å
point 3
DAV:  12    -0.118996617149E+04   -0.56842E-06   -0.15331E-06 19704   0.154E-02
   1 F= -.11899662E+04 E0= -.11899662E+04  d E =0.000000E+00
  in kB      -0.71215    -0.91684    -0.64866    -4.17296     0.01377    -3.07818
  largest force 26.3 meV/Å
point 4
DAV:  10    -0.118996676328E+04   -0.10853E-05   -0.46198E-06 22968   0.205E-02
   1 F= -.11899668E+04 E0= -.11899668E+04  d E =0.000000E+00
  in kB      -0.77336    -0.75931    -0.65348    -4.22558    -0.01531    -3.22215
  largest force 11.7 meV/Å
point 5
DAV:  14    -0.118996680375E+04   -0.23720E-08   -0.44346E-07 16788   0.112E-02
   1 F= -.11899668E+04 E0= -.11899668E+04  d E =0.000000E+00
  in kB      -0.78839    -0.82281    -0.62923    -4.22247     0.00030    -3.06148
  largest force 15.9 meV/Å
point 6
DAV:  14    -0.118996684942E+04   -0.53209E-07   -0.50885E-07 16332   0.134E-02
   1 F= -.11899668E+04 E0= -.11899668E+04  d E =0.000000E+00
  in kB      -0.77660    -0.82705    -0.65283    -4.17722    -0.02075    -3.11997
  largest force 11.8 meV/Å
point 7
DAV:  14    -0.118996682436E+04   -0.75343E-07   -0.53717E-07 15432   0.110E-02
   1 F= -.11899668E+04 E0= -.11899668E+04  d E =0.000000E+00
  in kB      -0.77427    -0.77529    -0.63419    -4.21730    -0.00330    -3.15823
  largest force 9.8 meV/Å
point 8
DAV:  14    -0.118996682386E+04   -0.58317E-07   -0.62688E-07 16248   0.140E-02
   1 F= -.11899668E+04 E0= -.11899668E+04  d E =0.000000E+00
  in kB      -0.83458    -0.86775    -0.66784    -4.20589     0.00303    -3.08444
  largest force 10.8 meV/Å
point 9
DAV:  14    -0.118996683279E+04    0.28936E-07   -0.24295E-07 16476   0.916E-03
   1 F= -.11899668E+04 E0= -.11899668E+04  d E =0.000000E+00
  in kB      -0.72771    -0.79739    -0.62231    -4.16416    -0.02369    -3.10652
  largest force 7.5 meV/Å
point 10
DAV:  14    -0.118996685876E+04   -0.23800E-07   -0.23862E-07 14892   0.863E-03
   1 F= -.11899669E+04 E0= -.11899669E+04  d E =0.000000E+00
  in kB      -0.78316    -0.81699    -0.65505    -4.19968    -0.01465    -3.13425
  largest force 6.6 meV/Å
point 11
DAV:  14    -0.118996677136E+04   -0.95170E-08   -0.19847E-07 15372   0.817E-03
   1 F= -.11899668E+04 E0= -.11899668E+04  d E =0.000000E+00
  in kB      -0.83899    -0.83468    -0.66459    -4.25753     0.01234    -3.14812
  largest force 7.6 meV/Å
point 12
DAV:  14    -0.118996685909E+04    0.10841E-08   -0.12455E-07 14880   0.642E-03
   1 F= -.11899669E+04 E0= -.11899669E+04  d E =0.000000E+00
  in kB      -0.79423    -0.82391    -0.65055    -4.21341    -0.00370    -3.12562
  largest force 3.7 meV/Å
point 13
DAV:  14    -0.118996685911E+04   -0.36263E-07   -0.10708E-07 14844   0.426E-03
   1 F= -.11899669E+04 E0= -.11899669E+04  d E =0.000000E+00
  in kB      -0.78824    -0.81935    -0.64650    -4.21289    -0.00375    -3.12520
  largest force 3.4 meV/Å
```

For ε₅ = −1.5%, ε₆ = −1.5%, the points were:

```
point 1
DAV:  12    -0.118995329313E+04    0.44557E-06   -0.74226E-06 22404   0.200E-02
   1 F= -.11899533E+04 E0= -.11899533E+04  d E =0.000000E+00
  in kB      -0.70077    -0.81913    -0.53429     6.34558    -0.10810     4.98933
  largest force 135.7 meV/Å
point 2
DAV:  13    -0.118996531819E+04   -0.84445E-06   -0.41636E-06 26352   0.185E-02
   1 F= -.11899653E+04 E0= -.11899653E+04  d E =0.000000E+00
  in kB      -0.12192    -0.30192    -0.57034     4.04615     0.00442     2.68316
  largest force 64.9 meV/Å
point 3
DAV:  12    -0.118996585233E+04   -0.97102E-06   -0.24801E-06 23388   0.166E-02
   1 F= -.11899659E+04 E0= -.11899659E+04  d E =0.000000E+00
  in kB      -0.29409    -0.77477    -1.11532     4.05361    -0.16693     3.14426
  largest force 41.9 meV/Å
point 4
DAV:  10    -0.118996706560E+04   -0.63354E-06   -0.69199E-06 26412   0.226E-02
   1 F= -.11899671E+04 E0= -.11899671E+04  d E =0.000000E+00
  in kB      -0.39812    -0.61856    -0.77798     4.35557    -0.13607     3.21898
  largest force 12.7 meV/Å
point 5
DAV:  14    -0.118996714538E+04   -0.75932E-07   -0.48286E-07 16752   0.123E-02
   1 F= -.11899671E+04 E0= -.11899671E+04  d E =0.000000E+00
  in kB      -0.27463    -0.61241    -0.85248     4.22820    -0.12237     3.05032
  largest force 12.0 meV/Å
point 6
DAV:  14    -0.118996716919E+04   -0.43277E-07   -0.61207E-07 16608   0.130E-02
   1 F= -.11899672E+04 E0= -.11899672E+04  d E =0.000000E+00
  in kB      -0.30158    -0.57920    -0.82761     4.24779    -0.12130     3.09688
  largest force 9.9 meV/Å
point 7
DAV:  14    -0.118996713049E+04   -0.51601E-07   -0.38569E-07 16656   0.115E-02
   1 F= -.11899671E+04 E0= -.11899671E+04  d E =0.000000E+00
  in kB      -0.37589    -0.67492    -0.83709     4.26320    -0.11892     3.14709
  largest force 15.4 meV/Å
point 8
DAV:  14    -0.118996719671E+04   -0.21377E-07   -0.34734E-07 16092   0.105E-02
   1 F= -.11899672E+04 E0= -.11899672E+04  d E =0.000000E+00
  in kB      -0.31208    -0.59254    -0.85127     4.25001    -0.13187     3.05448
  largest force 9.9 meV/Å
point 9
DAV:  14    -0.118996719627E+04   -0.27212E-08   -0.28109E-07 15000   0.950E-03
   1 F= -.11899672E+04 E0= -.11899672E+04  d E =0.000000E+00
  in kB      -0.27978    -0.60280    -0.83825     4.23183    -0.10488     3.08767
  largest force 6.1 meV/Å
point 10
DAV:  14    -0.118996720179E+04    0.29031E-08   -0.12511E-07 14952   0.662E-03
   1 F= -.11899672E+04 E0= -.11899672E+04  d E =0.000000E+00
  in kB      -0.35147    -0.61595    -0.82952     4.24667    -0.12482     3.08676
  largest force 6.1 meV/Å
point 11
DAV:  14    -0.118996721261E+04   -0.10732E-07   -0.14370E-07 14880   0.654E-03
   1 F= -.11899672E+04 E0= -.11899672E+04  d E =0.000000E+00
  in kB      -0.29102    -0.59715    -0.83749     4.24310    -0.12333     3.07139
  largest force 2.2 meV/Å
point 12
DAV:  14    -0.118996721275E+04   -0.26790E-07   -0.10707E-07 14880   0.382E-03
   1 F= -.11899672E+04 E0= -.11899672E+04  d E =0.000000E+00
  in kB      -0.28888    -0.59443    -0.83463     4.24302    -0.12330     3.07168
  largest force 4.6 meV/Å
```

Less the offset, the relaxed stress is -0.026 -0.023 -0.040 0.000 0.313 0.421 GPa, and the opposite strain's -0.076 -0.045 -0.021 0.012 -0.307 -0.424. Half their difference is 0.025 0.011 -0.009 -0.006 0.310 0.423 GPa. Doubled, that is 0.050 0.022 -0.019 -0.012 0.620 0.846 GPa, against the whole strain's 0.048 0.028 -0.017 -0.012 0.603 0.833. The difference has a part of 0.0017 GPa that is common to the three normal stresses, and at most 0.0167 GPa besides. The first is read as noise in the pressure, which any strain would have, and over a normal strain of 2% it is 0.08 GPa in a constant. The second holds noise as well as any curvature, and over the whole strain's smallest component, 3%, it is 0.56 GPa.

### The tensor

A least-squares fit of a tensor with the crystal's symmetry to all these stresses has 7 to spare. It leaves at most 0.20 GPa unexplained in a constant, and a standard deviation of 0.15 GPa. With the atoms relaxed it is, in GPa:

```
    63.4     33.7     29.8      0.0      1.5      0.0
    33.7     81.9     35.5      0.0      0.9      0.0
    29.8     35.5     72.4      0.0     -0.6      0.0
     0.0      0.0      0.0     30.7      0.0     -0.4
     1.5      0.9     -0.6      0.0     20.1      0.0
     0.0      0.0      0.0     -0.4      0.0     27.8
```

With the atoms clamped it is:

```
    97.4     42.6     36.7      0.0     -1.7      0.0
    42.6     96.3     45.1      0.0     -1.4      0.0
    36.7     45.1     95.7      0.0      1.2      0.0
     0.0      0.0      0.0     41.1      0.0     -0.9
    -1.7     -1.4      1.2      0.0     32.8      0.0
     0.0      0.0      0.0     -0.9      0.0     42.4
```

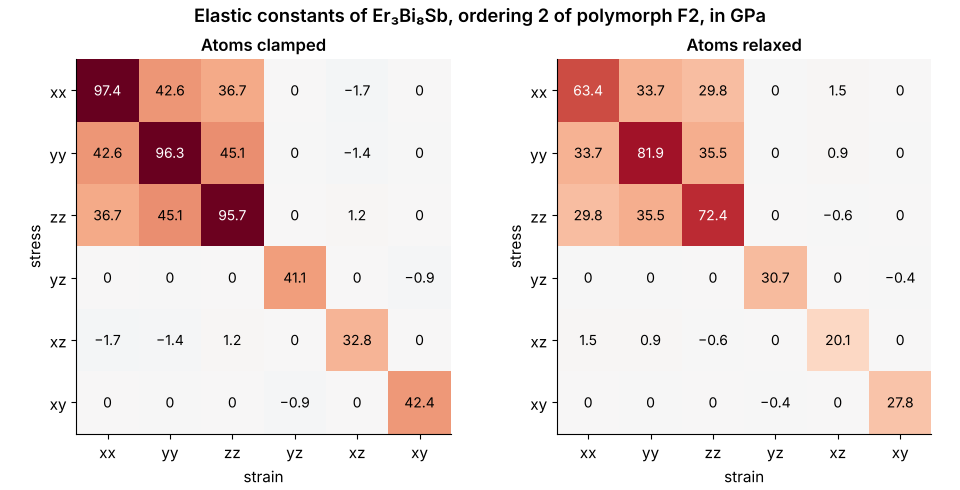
The elastic constants of ordering 2 of polymorph F2 in GPa, with the atoms carried along by the strain (left) and after they relax (right). The atoms' own relaxation lowers the six diagonal constants by 15 to 39%.

The error bar of a constant is taken as the root of the summed squares of the fit's scatter, the change with the mesh and the change with the size of the strain, which is √(0.15² + 0.50² + 0.56²) = 0.76 GPa. A constant with an index of 1, 2 or 3 also has the noise in the pressure, which makes √(0.76² + 0.08²) = 0.77 GPa. It covers those alone, as far as the runs here test them. It leaves out the cutoff, the Fourier grids, the limit on forces, the stress left in the unstrained cell, the functional's error and the effect of temperature.

A crystal is mechanically stable if every strain costs energy, which needs all six eigenvalues to be positive in Kelvin's form, where each shear's row and column is multiplied by √2. They are 36.0, 39.8, 42.5, 55.4, 61.5 and 139.6 GPa. It is mechanically stable, since the tensor's least eigenvalue is 36.0 GPa, for a strain in the proportions ε₁ = 1, ε₂ = −0.31, ε₃ = −0.53, ε₅ = −0.75. This tests uniform strains only. The atoms relax within each strained cell's own size and symmetry, so an unstable vibration need not show.

### A polycrystal's moduli

The compliance is the tensor's inverse. In 1/TPa it is:

```
   22.05    -6.51    -5.90     0.00    -1.56     0.00
   -6.51    17.45    -5.89     0.00    -0.47     0.00
   -5.90    -5.89    19.15     0.00     1.32     0.00
    0.00     0.00     0.00    32.57     0.00     0.47
   -1.56    -0.47     1.32     0.00    49.93     0.00
    0.00     0.00     0.00     0.47     0.00    36.01
```

Voigt's bound gives every grain the same strain. With A = C₁₁ + C₂₂ + C₃₃ = 217.6, B = C₁₂ + C₁₃ + C₂₃ = 99.0 and D = C₄₄ + C₅₅ + C₆₆ = 78.6 GPa, the bulk modulus is (A + 2B)/9 = 46.2 GPa and the shear modulus (A − B + 3D)/15 = 23.6 GPa. Reuss's bound gives every grain the same stress. The same sums of the compliance are A′ = 58.65, B′ = -18.29 and D′ = 118.51 per TPa, so the bulk modulus is 1/(A′ + 2B′) = 45.3 GPa and the shear modulus 15/(4A′ − 4B′ + 3D′) = 22.6 GPa.

Hill's means of the two bounds are K = 45.8 GPa and G = 23.1 GPa. Young's modulus is then 9KG/(3K + G) = 59.4 GPa, and Poisson's ratio (3K − 2G)/(6K + 2G) = 0.284. The universal index of anisotropy comes from the ratios of the bounds, as 5 × 23.624/22.615 + 46.187/45.330 − 6 = 0.24, where an isotropic solid has 0.

Pugh's ratio K/G is 1.98. The larger it is, the more easily the crystal shears for its resistance to compression.

### How it depends on direction

Written with four indices, C_ijkl is the entry of Voigt's matrix, and S_ijkl is that of the compliance above, halved for each of its two pairs of indices that is a shear. Along a unit vector n, Young's modulus is 1/(S_ijkl n_i n_j n_k n_l), and the linear compressibility, by which a pressure shortens that direction, is S_ijkk n_i n_j. The shear modulus and Poisson's ratio also depend on a second direction at right angles, so the table has their ranges. The squares of the three sound speeds are the eigenvalues of C_ijkl n_j n_l over the density. The directions are those of the conventional cell.

| direction | Young's modulus (GPa) | linear compressibility (1/TPa) | shear modulus (GPa) | Poisson's ratio | sound speeds (km/s) |
| --- | --- | --- | --- | --- | --- |
| [1 0 0] | 45.3 | 9.64 | 20.0 to 27.8 | 0.27 to 0.30 | 1.39, 1.64, 2.48 |
| [0 1 0] | 57.3 | 5.06 | 27.7 to 30.8 | 0.33 to 0.38 | 1.64, 1.72, 2.81 |
| [0 0 1] | 53.2 | 7.52 | 19.3 to 30.8 | 0.29 to 0.31 | 1.37, 1.72, 2.65 |
| [1 1 0] | 46.0 | 9.57 | 20.1 to 27.0 | 0.27 to 0.29 | 1.40, 1.62, 2.50 |
| [1 0 1] | 48.1 | 9.22 | 18.6 to 27.8 | 0.24 to 0.32 | 1.34, 1.64, 2.53 |
| [1 0 −1] | 44.8 | 9.66 | 20.7 to 28.2 | 0.28 | 1.42, 1.65, 2.47 |
| [0 1 1] | 59.8 | 7.17 | 20.1 to 25.0 | 0.24 to 0.34 | 1.41, 1.56, 2.77 |
| [1 1 1] | 48.8 | 9.16 | 18.7 to 27.1 | 0.24 to 0.31 | 1.35, 1.62, 2.55 |
| [1 1 −1] | 45.4 | 9.60 | 20.8 to 27.5 | 0.28 to 0.29 | 1.42, 1.63, 2.49 |

Over all directions, given as Cartesian unit vectors, Young's modulus runs from 44.7 GPa along (0.98, 0.00, -0.20) to 70.3 GPa along (-0.17, 0.73, 0.66), and the linear compressibility runs from 5.06 per TPa along (0.00, 1.00, 0.00) to 9.70 per TPa along (0.99, 0.00, -0.15). The shear modulus runs from 18.3 to 30.8 GPa, and Poisson's ratio from 0.13 to 0.44.

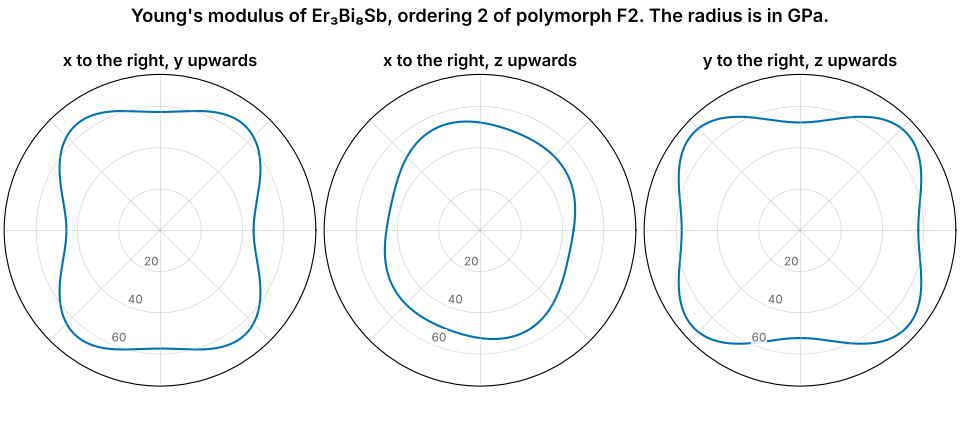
Young's modulus of ordering 2 of polymorph F2 along each direction in the three Cartesian planes. An isotropic solid would give three equal circles. Over all directions, in these planes or not, it runs from 44.7 to 70.3 GPa.

### Sound and the Debye temperature

With the standard atomic masses, the cell's 4590.76 u in 736.95 Å³ make a density ρ of 10.344 g/cm³. In a polycrystal the longitudinal speed is √((K + 4G/3)/ρ) = 2.721 km/s and the transverse √(G/ρ) = 1.495 km/s. With these as v_l and v_t, Debye's mean speed is v = [(2/v_t³ + 1/v_l³)/3]^(−1/3) = 1.667 km/s. Averaging the single crystal's own 1/v³ over directions gives 1.659 km/s instead. With 24 atoms in the cell, Debye's wave number is k_D = (6π² N/V)^(1/3) = 1.2447 per Å, and the Debye temperature is ħ k_D v/k_B = 158 K. It governs the lattice's heat capacity at low temperatures, and ignores the optical branches.

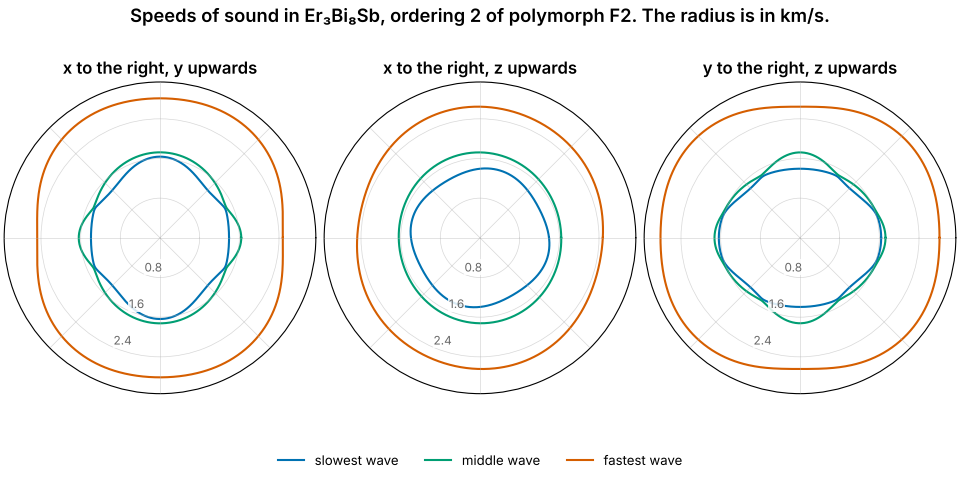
The phase speeds of the three sound waves of ordering 2 of polymorph F2 along each direction in the three Cartesian planes. In these planes the slowest falls to 1.33 km/s, and the fastest reaches 2.91 km/s.

For error bars, the working above was repeated on 1,000 tensors. In each, every independent constant was shifted by a Gaussian draw with a standard deviation of 0.76 GPa. The noise in the pressure, 0.08 GPa, was drawn once for all the constants whose indices are both at most 3, and separately for each that has one such index. Half the range that holds the middle 68% of the results gives K = 45.8 ± 0.3 GPa, G = 23.1 ± 0.3 GPa, a Young's modulus of 59.4 ± 0.6 GPa, a Poisson's ratio of 0.284 ± 0.003, a longitudinal speed of 2.72 ± 0.01 km/s, a transverse speed of 1.50 ± 0.01 km/s and a Debye temperature of 158 ± 1 K. These leave out the uncertainty of Hill's mean itself, which the bounds put within ±0.4 GPa for K and ±0.5 GPa for G.

### Films

A film that is held to a substrate has an equal strain e in its plane and no stress on its faces. Its energy per volume is M e², where M is the plane's biaxial modulus, and its strain along the normal is proportional to e. The tensor gives these for the low-index planes:

| plane | biaxial modulus (GPa) | normal strain over e | energy at a misfit of 2% (meV/atom) |
| --- | --- | --- | --- |
| (1 0 0) | 81.5 | -0.98 | 6.2 |
| (0 1 0) | 68.4 | -0.85 | 5.2 |
| (0 0 1) | 76.7 | -0.90 | 5.9 |
| (1 1 0) | 69.1 | -0.84 | 5.3 |
| (1 0 1) | 75.0 | -0.93 | 5.8 |
| (1 0 −1) | 80.5 | -0.87 | 6.2 |
| (0 1 1) | 75.5 | -0.76 | 5.8 |
| (1 1 1) | 76.4 | -0.75 | 5.9 |
| (1 1 −1) | 75.6 | -0.76 | 5.8 |

### The polymorph's average

This polymorph has several orderings. The values are means over 2 of them, weighted by their shares at 300 K: ordering 1, F2-20, 24 atoms in Cm, standing for 65% of the weight; ordering 2, F2-1, 24 atoms in Cm, standing for 33% of the weight. Those shares are scaled to add to one, so the other orderings are not covered, and a mean's error bar is the same mean of their bars.

| ordering | share | K (GPa) | G (GPa) | E (GPa) | Poisson's ratio | Debye temperature (K) |
| --- | --- | --- | --- | --- | --- | --- |
| 1 | 0.653 | 45.7 | 23.0 | 59.1 | 0.284 | 158 |
| 2 | 0.328 | 45.8 | 23.1 | 59.4 | 0.284 | 158 |
| mean |  | 45.7 | 23.1 | 59.2 | 0.284 | 158 |

As a polycrystal, by Hill's mean, it has a bulk modulus of 45.7 ± 0.3 GPa, a shear modulus of 23.1 ± 0.2 GPa, a Young's modulus of 59.2 ± 0.5 GPa and a Poisson's ratio of 0.284 ± 0.002. Sound travels at 2.72 ± 0.01 km/s as a longitudinal wave and 1.49 ± 0.01 km/s as a transverse one, which gives a Debye temperature of 158 ± 1 K. Between the orderings the bulk and shear moduli have standard deviations of 0.0 and 0.0 GPa.

### How far to trust it

These are the constants of a perfect crystal at 0 K without vibrations. Warming usually softens a crystal, and pores soften a polycrystal much more. No error bar here covers the functional's own error.

## Compression and biaxial strain of Er3Bi8Sb, polymorph F2

The elastic constants hold for small strains. These calculations go further, to see how the crystal stiffens under pressure, which of its bonds give way, and what it would cost to hold it to a substrate.

### Ordering 1 of polymorph F2, which stands for 65% of the weight at 300 K

The settings and the unstrained structure are those of the elastic constants: VASP with plane waves up to 600 eV and r²SCAN+rVV10, in a cell of 24 atoms with a 10×4×3 k-mesh. In this calculation the cell at rest has no gap, so every cell's levels are filled by linear tetrahedra, whether or not its distortion opens one. There is no spin polarisation or spin–orbit coupling. The 4f electrons of Er are frozen in the core, as in the trivalent ion, so any moment of theirs, its coupling to strain and any change of valence are left out. Normal stresses first have the finite basis's offset taken off, which the strained cells put at 0.102 GPa, with tension positive, times the unstrained volume over the cell's own. The unstrained cell keeps a stress of -0.026 -0.024 -0.023 0.000 0.000 0.000 GPa, with tension positive and in the order xx, yy, zz, yz, xz, xy. All pressures, stresses and energies here are counted from the unstrained cell's. A relaxation starts from a guess in the open learned potential PET-OMat, as far as that stays near the start, and DFT takes it to forces under 10 meV/Å, or 20 after eight points. One that doesn't get there may end by repeating its best geometry. For each point the listings have VASP's last cycle, its energy in eV and its stress, and then the largest force. The stress is in kbar, in the order xx, yy, zz, xy, yz, zx, and is positive in compression, so a tenth of the mean of the first three is a pressure in GPa. The unstrained cell's last point was:

```
DAV:  14    -0.118995586740E+04   -0.13570E-07   -0.75190E-08 14868   0.449E-03
   1 F= -.11899559E+04 E0= -.11899559E+04  d E =0.000000E+00
  in kB      -0.76368    -0.78395    -0.79129    -0.00000    -0.00000     0.00280
```

### Under pressure

At each pressure the cell and the atoms relax to the least enthalpy, E + PV. The cell keeps its atoms and whatever symmetry it has, so a transition that needs a larger or less symmetric one would not show. Space groups are those found within 0.01 Å.

At a target of -0.50 GPa the points were:

```
point 1
DAV:  12    -0.118993987946E+04   -0.31957E-06   -0.61898E-06 22152   0.215E-02
   1 F= -.11899399E+04 E0= -.11899399E+04  d E =0.000000E+00
  in kB      -5.32256    -6.34057    -5.72920     0.00000    -0.00000     0.03466
  largest force 41.3 meV/Å
point 2
DAV:  13    -0.118994442442E+04   -0.55234E-06   -0.13074E-06 19776   0.140E-02
   1 F= -.11899444E+04 E0= -.11899444E+04  d E =0.000000E+00
  in kB      -5.88773    -5.37498    -5.84365     0.00000    -0.00000     0.09079
  largest force 15.1 meV/Å
point 3
DAV:   9    -0.118994426336E+04    0.15115E-06   -0.37852E-06 22296   0.207E-02
   1 F= -.11899443E+04 E0= -.11899443E+04  d E =0.000000E+00
  in kB      -5.72170    -5.79455    -5.78525     0.00000    -0.00000     0.00295
  largest force 7.4 meV/Å
point 4
DAV:  10    -0.118994321876E+04   -0.71538E-06   -0.30252E-06 20688   0.200E-02
   1 F= -.11899432E+04 E0= -.11899432E+04  d E =0.000000E+00
  in kB      -5.67013    -6.02211    -5.72209    -0.00000    -0.00000    -0.05052
  largest force 13.7 meV/Å
point 5
DAV:   9    -0.118994410121E+04   -0.87600E-06   -0.56273E-06 22032   0.233E-02
   1 F= -.11899441E+04 E0= -.11899441E+04  d E =0.000000E+00
  in kB      -5.76140    -5.79232    -5.78975     0.00000    -0.00000    -0.00090
  largest force 6.7 meV/Å
point 6
DAV:   9    -0.118994385453E+04    0.10206E-05   -0.26461E-06 21948   0.170E-02
   1 F= -.11899439E+04 E0= -.11899439E+04  d E =0.000000E+00
  in kB      -5.77145    -5.73717    -5.73972     0.00000    -0.00000     0.00133
  largest force 6.1 meV/Å
```

The last point's cell, positions and forces are:

```
  volume of cell :      745.56
      direct lattice vectors                 reciprocal lattice vectors
     0.000000000  4.240240144  0.000000000     0.029447820  0.235835699  0.004450389
    -1.565027330  0.000000000 10.355644310     0.000112396 -0.000000000  0.096582682
    16.982172464 -2.120120072 -0.019762706     0.058895639 -0.000000000  0.008900777

 POSITION                                       TOTAL-FORCE (eV/Angst)
 -----------------------------------------------------------------------------------
     10.77170      0.00000      2.20116         0.004577     -0.000000     -0.002971
      6.87198      0.00000      3.25277         0.001242      0.000000      0.000322
      0.32975      2.12012      5.51684         0.001276      0.000000      0.001315
     13.15417      0.00000      7.42306         0.000463      0.000000      0.001691
     12.97810      2.12012      2.16063        -0.000634      0.000000      0.001730
      9.21069      2.12012      3.88733         0.000547      0.000000      0.001555
      9.04117     -0.00000      9.37828        -0.000500      0.000000      0.001474
      5.67670      2.12012      1.27087         0.002291      0.000000      0.000790
     -0.35098      2.12012      9.21844        -0.001620      0.000000      0.002808
     12.20211      2.12012      5.26934        -0.004584     -0.000000     -0.001630
     14.88774      0.00000      0.43247         0.004104      0.000000      0.001279
      2.62117      2.12012      8.29510        -0.003381     -0.000000     -0.004347
     16.45957      2.12012      2.92154        -0.001109     -0.000000     -0.003165
     15.58945      2.12012      7.19066         0.000681     -0.000000     -0.000583
     11.55745      2.12012      9.25617        -0.004171     -0.000000     -0.001755
     14.41277      0.00000      4.19435         0.001557      0.000000      0.000089
      2.70670      2.12012      3.06815         0.004840      0.000000      0.002788
      2.80640      0.00000      6.01068         0.000450      0.000000      0.001121
      5.35560      2.12012      4.84056        -0.005900      0.000000      0.001383
      7.83076      2.12012      7.16155        -0.000268     -0.000000     -0.000250
      5.55311     -0.00000      9.38122        -0.002351     -0.000000     -0.000365
      3.17113      0.00000      0.83026        -0.000490     -0.000000     -0.002523
      8.78656      2.12012      0.60950         0.001535     -0.000000     -0.000276
      9.94003      0.00000      6.29025         0.001443     -0.000000     -0.000482
 -----------------------------------------------------------------------------------
    total drift:                                0.000651     -0.000328      0.004063
```

At a target of 0.50 GPa the points were:

```
point 1
DAV:  12    -0.118994089266E+04    0.36210E-06   -0.76976E-06 22392   0.206E-02
   1 F= -.11899409E+04 E0= -.11899409E+04  d E =0.000000E+00
  in kB       4.02744     4.91913     4.15810     0.00000     0.00000    -0.00949
  largest force 25.6 meV/Å
point 2
DAV:  10    -0.118994355533E+04   -0.10914E-05   -0.69863E-06 28380   0.240E-02
   1 F= -.11899436E+04 E0= -.11899436E+04  d E =0.000000E+00
  in kB       4.34029     3.66884     4.11646    -0.00000     0.00000    -0.07232
  largest force 10.9 meV/Å
point 3
DAV:   8    -0.118994290149E+04   -0.41006E-06   -0.90520E-06 25140   0.255E-02
   1 F= -.11899429E+04 E0= -.11899429E+04  d E =0.000000E+00
  in kB       4.15794     4.18573     4.14735     0.00000     0.00000     0.00113
  largest force 3.9 meV/Å
```

The last point's cell, positions and forces are:

```
  volume of cell :      729.35
      direct lattice vectors                 reciprocal lattice vectors
     0.000000006  4.219657690  0.000000001     0.029719452  0.236986048  0.004485785
    -1.550702641  0.000000000 10.273793747     0.000113257 -0.000000000  0.097352123
    16.826952749 -2.109828870 -0.019576084     0.059438904 -0.000000000  0.008971571

 POSITION                                       TOTAL-FORCE (eV/Angst)
 -----------------------------------------------------------------------------------
     10.67189     -0.00000      2.18576        -0.000359      0.000000      0.000830
      6.79955     -0.00000      3.21375        -0.000571      0.000000      0.001548
      0.34481      2.10983      5.48813         0.000867     -0.000000      0.001621
     13.04093     -0.00000      7.35857         0.001176     -0.000000     -0.000490
     12.86666      2.10983      2.13050        -0.000460      0.000000     -0.000971
      9.10503      2.10983      3.85019        -0.000382      0.000000     -0.000957
      8.98197     -0.00000      9.30314        -0.000136      0.000000     -0.000711
      5.60433      2.10983      1.24609        -0.000416      0.000000     -0.000545
     -0.37419      2.10983      9.18212         0.001536     -0.000000      0.002324
     12.08782      2.10983      5.21555        -0.000877      0.000000      0.000664
     14.78451     -0.00000      0.43949         0.001565     -0.000000     -0.000432
      2.60331      2.10983      8.26883         0.000985     -0.000000     -0.000518
     16.35058      2.10983      2.88215        -0.001177      0.000000     -0.001177
     15.44897      2.10983      7.13478         0.000020     -0.000000      0.001421
     11.46101      2.10983      9.17194        -0.002496      0.000000     -0.002934
     14.29284     -0.00000      4.15190        -0.001158      0.000000     -0.001291
      2.66256      2.10983      3.06426         0.000539     -0.000000     -0.001448
      2.80517     -0.00000      5.97630        -0.000630      0.000000     -0.000245
      5.30597      2.10983      4.82495        -0.000892      0.000000      0.001502
      7.73874      2.10983      7.11839         0.000417     -0.000000     -0.000907
      5.48069     -0.00000      9.27267         0.001848     -0.000000      0.001873
      3.11451     -0.00000      0.81456        -0.000625      0.000000      0.001401
      8.70359      2.10983      0.59146         0.000502     -0.000000     -0.000216
      9.84049     -0.00000      6.22712         0.000723     -0.000000     -0.000340
 -----------------------------------------------------------------------------------
    total drift:                               -0.001126      0.000114     -0.001732
```

At a target of 1.00 GPa the points were:

```
point 1
DAV:  12    -0.118990146352E+04    0.77500E-06   -0.66143E-06 22788   0.213E-02
   1 F= -.11899015E+04 E0= -.11899015E+04  d E =0.000000E+00
  in kB       8.92712    10.58215     9.07130    -0.00000    -0.00000     0.04637
  largest force 43.8 meV/Å
point 2
DAV:  11    -0.118991156197E+04   -0.10811E-05   -0.72918E-06 26808   0.276E-02
   1 F= -.11899116E+04 E0= -.11899116E+04  d E =0.000000E+00
  in kB       9.31589     8.18055     9.11530     0.00000    -0.00000    -0.13544
  largest force 30.3 meV/Å
point 3
DAV:  11    -0.118990853146E+04   -0.63050E-06   -0.15821E-06 19548   0.163E-02
   1 F= -.11899085E+04 E0= -.11899085E+04  d E =0.000000E+00
  in kB       9.18878     9.12984     9.10859    -0.00000    -0.00000     0.00300
  largest force 7.5 meV/Å
point 4
DAV:  10    -0.118990589522E+04   -0.11323E-05   -0.35634E-06 21684   0.236E-02
   1 F= -.11899059E+04 E0= -.11899059E+04  d E =0.000000E+00
  in kB       9.24502     9.32331     9.15585     0.00000    -0.00000    -0.00203
  largest force 13.7 meV/Å
point 5
DAV:   9    -0.118990757993E+04    0.49279E-06   -0.96642E-06 33480   0.243E-02
   1 F= -.11899076E+04 E0= -.11899076E+04  d E =0.000000E+00
  in kB       9.23715     9.22282     9.22424    -0.00000    -0.00000     0.01288
  largest force 4.3 meV/Å
```

The last point's cell, positions and forces are:

```
  volume of cell :      722.03
      direct lattice vectors                 reciprocal lattice vectors
     0.000000000  4.209574105 -0.000000000     0.029839794  0.237553723  0.004501114
    -1.544080919 -0.000000000 10.236368034     0.000110252  0.000000000  0.097707530
    16.759000207 -2.104787053 -0.018910598     0.059679589  0.000000000  0.009002228

 POSITION                                       TOTAL-FORCE (eV/Angst)
 -----------------------------------------------------------------------------------
     10.62790     -0.00000      2.17996         0.000896      0.000000     -0.003923
      6.76833     -0.00000      3.19758        -0.000523      0.000000     -0.001991
      0.35131      2.10479      5.47414         0.001707     -0.000000      0.000210
     12.99060     -0.00000      7.32965        -0.000571     -0.000000      0.000497
     12.81733      2.10479      2.11687         0.000556      0.000000     -0.000023
      9.05937      2.10479      3.83413        -0.000634     -0.000000      0.000063
      8.95620      0.00000      9.26972         0.000823     -0.000000      0.000427
      5.57258      2.10479      1.23578        -0.002104      0.000000     -0.000135
     -0.38647      2.10479      9.16383         0.000103      0.000000     -0.000090
     12.03812      2.10479      5.19135         0.001138      0.000000     -0.001448
     14.73939     -0.00000      0.44439        -0.003538      0.000000     -0.002418
      2.59261      2.10479      8.25518        -0.000167     -0.000000      0.001551
     16.30440      2.10479      2.86217         0.000608     -0.000000      0.002940
     15.38644      2.10479      7.10821         0.000602     -0.000000      0.000555
     11.41882      2.10479      9.13421        -0.001549      0.000000     -0.001740
     14.24084     -0.00000      4.13189         0.000452     -0.000000      0.000846
      2.64718      2.10479      3.06288        -0.000143     -0.000000      0.001063
      2.80401     -0.00000      5.95929        -0.000545     -0.000000      0.000782
      5.28702      2.10479      4.81966         0.001102     -0.000000      0.000533
      7.69939      2.10479      7.09986         0.001582      0.000000     -0.000204
      5.44971     -0.00000      9.22397        -0.001013     -0.000000      0.000844
      3.08953      0.00000      0.80788         0.001649     -0.000000      0.001092
      8.66694      2.10479      0.58445        -0.000191     -0.000000      0.001047
      9.79785     -0.00000      6.19933        -0.000240      0.000000     -0.000477
 -----------------------------------------------------------------------------------
    total drift:                                0.004564     -0.000066     -0.006780
```

At a target of 2.00 GPa the points were:

```
point 1
DAV:  12    -0.118975905545E+04   -0.80348E-07   -0.78721E-06 22212   0.209E-02
   1 F= -.11897591E+04 E0= -.11897591E+04  d E =0.000000E+00
  in kB      18.76664    21.89740    19.08482    -0.00000    -0.00000     0.12716
  largest force 76.7 meV/Å
point 2
DAV:  13    -0.118979569929E+04   -0.74963E-06   -0.31655E-06 23496   0.184E-02
   1 F= -.11897957E+04 E0= -.11897957E+04  d E =0.000000E+00
  in kB      19.35473    17.58733    18.98196     0.00000    -0.00000    -0.28044
  largest force 59.1 meV/Å
point 3
DAV:  12    -0.118978548057E+04   -0.91419E-06   -0.25170E-06 21936   0.158E-02
   1 F= -.11897855E+04 E0= -.11897855E+04  d E =0.000000E+00
  in kB      19.12714    19.06581    18.97088     0.00000    -0.00000    -0.00096
  largest force 6.0 meV/Å
```

The last point's cell, positions and forces are:

```
  volume of cell :      709.11
      direct lattice vectors                 reciprocal lattice vectors
    -0.000000000  4.191763443 -0.000000000     0.030060867  0.238563081  0.004527490
    -1.531798271 -0.000000000 10.170576897     0.000102182  0.000000000  0.098338229
    16.635523352 -2.095881721 -0.017285803     0.060121735  0.000000000  0.009054980

 POSITION                                       TOTAL-FORCE (eV/Angst)
 -----------------------------------------------------------------------------------
     10.54708     -0.00000      2.17176         0.002854     -0.000000      0.002351
      6.71077     -0.00000      3.17067         0.000683      0.000000     -0.001294
      0.36117      2.09588      5.44971        -0.002067     -0.000000      0.001149
     12.89853     -0.00000      7.27952        -0.000987      0.000000     -0.001981
     12.72705      2.09588      2.09426        -0.001579     -0.000000      0.000401
      8.97551      2.09588      3.80830         0.001346      0.000000     -0.001724
      8.90875     -0.00000      9.21261        -0.000506      0.000000     -0.003804
      5.51703      2.09588      1.22009         0.004081     -0.000000      0.002373
     -0.40218      2.09588      9.12756        -0.001982     -0.000000      0.001252
     11.94732      2.09588      5.14993         0.004909     -0.000000      0.000692
     14.65129     -0.00000      0.45109        -0.000670      0.000000     -0.001582
      2.57785      2.09588      8.22500        -0.001156     -0.000000      0.005513
     -0.41769     -0.00000      2.85123         0.001714     -0.000000      0.000895
     15.27339      2.09588      7.06285        -0.000278      0.000000     -0.002657
     11.33996      2.09588      9.06671        -0.000945     -0.000000      0.000058
     14.14477     -0.00000      4.09955         0.000051      0.000000     -0.000297
      2.61928      2.09588      3.05677        -0.001013     -0.000000      0.001559
      2.79870     -0.00000      5.92384         0.001303      0.000000     -0.003539
      5.25048      2.09588      4.81041         0.003271      0.000000     -0.004401
      7.62965      2.09588      7.06923         0.000129     -0.000000      0.000856
      5.39634     -0.00000      9.13951        -0.005070     -0.000000      0.003247
      3.05132      0.00000      0.79306         0.000415      0.000000     -0.002127
      8.60175      2.09588      0.57522        -0.002184      0.000000     -0.000169
      9.72064     -0.00000      6.15141        -0.002318     -0.000000      0.003228
 -----------------------------------------------------------------------------------
    total drift:                                0.003040      0.000083      0.004696
```

At a target of 3.00 GPa the points were:

```
point 1
DAV:  12    -0.118955606602E+04    0.55370E-08   -0.73562E-06 22980   0.212E-02
   1 F= -.11895561E+04 E0= -.11895561E+04  d E =0.000000E+00
  in kB      28.38662    32.86522    29.08375     0.00000     0.00000     0.18339
  largest force 97.8 meV/Å
point 2
DAV:  14    -0.118961938148E+04   -0.10079E-05   -0.25777E-06 20376   0.147E-02
   1 F= -.11896194E+04 E0= -.11896194E+04  d E =0.000000E+00
  in kB      29.39778    27.44271    28.77493    -0.00000     0.00000    -0.34540
  largest force 65.5 meV/Å
point 3
DAV:  12    -0.118960242742E+04   -0.10072E-05   -0.30184E-06 20916   0.187E-02
   1 F= -.11896024E+04 E0= -.11896024E+04  d E =0.000000E+00
  in kB      29.08728    29.07720    29.01713    -0.00000     0.00000    -0.00602
  largest force 6.8 meV/Å
```

The last point's cell, positions and forces are:

```
  volume of cell :      697.40
      direct lattice vectors                 reciprocal lattice vectors
    -0.000000000  4.173250333  0.000000000     0.030252688  0.239621379  0.004554459
    -1.522217722  0.000000000 10.111228936     0.000104000 -0.000000000  0.098915603
    16.530073279 -2.086625167 -0.017379775     0.060505377 -0.000000000  0.009108918

 POSITION                                       TOTAL-FORCE (eV/Angst)
 -----------------------------------------------------------------------------------
     10.47959      0.00000      2.16532         0.000634      0.000000      0.000313
      6.66425      0.00000      3.14370        -0.001194     -0.000000     -0.002033
      0.36862      2.08663      5.42817        -0.001712      0.000000      0.002644
     12.81839      0.00000      7.23569        -0.003808     -0.000000     -0.004175
     12.65146      2.08663      2.07448        -0.003456      0.000000      0.000729
      8.90524      2.08663      3.78608         0.001415     -0.000000     -0.002115
      8.86559      0.00000      9.16138         0.002986     -0.000000     -0.004083
      5.47234      2.08663      1.20477         0.004054      0.000000      0.003031
     -0.41923      2.08663      9.09529        -0.000723      0.000000      0.000508
     11.86901      2.08663      5.11317         0.006445      0.000000      0.000420
     14.57477     -0.00000      0.45622        -0.001337     -0.000000     -0.000222
      2.56049      2.08663      8.19320        -0.000540      0.000000      0.006620
     -0.38559      0.00000      2.82471        -0.000652      0.000000      0.002336
     15.17519      2.08663      7.02101        -0.000634     -0.000000     -0.004724
     11.26925      2.08663      9.00577         0.001089     -0.000000     -0.000535
     14.06288      0.00000      4.07125         0.002602     -0.000000     -0.000953
      2.59504      2.08663      3.04693         0.003429      0.000000      0.002036
      2.79376     -0.00000      5.88781        -0.002027     -0.000000     -0.003160
      5.21928      2.08663      4.79414         0.003573     -0.000000     -0.000518
      7.56688      2.08663      7.04035         0.002792      0.000000      0.002980
      5.34923      0.00000      9.06451        -0.003505      0.000000      0.002979
      3.02333      0.00000      0.77725        -0.004487     -0.000000     -0.005062
      8.54771      2.08663      0.56831        -0.002909     -0.000000     -0.001129
      9.65354     -0.00000      6.11012        -0.002038      0.000000      0.004111
 -----------------------------------------------------------------------------------
    total drift:                                0.006467      0.000042      0.008749
```

Together, the points are:

| pressure (GPa) | volume (Å³/atom) | energy (meV/atom) | a, b, c (Å) | space group | Bi–Bi (Å) | Bi–Er (Å) | Bi–Sb (Å) | Er–Sb (Å) |
| --- | --- | --- | --- | --- | --- | --- | --- | --- |
| -0.498 | 31.065 | 0.50 | 33.9644, 4.2402, 10.4732 | Cm | 3.3628 | 3.3306 | 3.1820 | 3.1415 |
| 0.000 | 30.713 | 0.00 | 33.7996, 4.2302, 10.4298 | Cm | 3.3491 | 3.3206 | 3.1765 | 3.1313 |
| 0.495 | 30.390 | 0.54 | 33.6539, 4.2197, 10.3902 | Cm | 3.3372 | 3.3112 | 3.1713 | 3.1217 |
| 1.003 | 30.085 | 2.01 | 33.5180, 4.2096, 10.3522 | Cm | 3.3258 | 3.3023 | 3.1659 | 3.1125 |
| 1.987 | 29.546 | 7.10 | 33.2711, 4.1918, 10.2853 | Cm | 3.3060 | 3.2859 | 3.1552 | 3.0961 |
| 2.990 | 29.058 | 14.73 | 33.0602, 4.1733, 10.2252 | Cm | 3.2885 | 3.2705 | 3.1445 | 3.0808 |

By 2.99 GPa the crystal's lengths have changed by -1.83% on average, and its mean bond lengths by -1.81% for Bi–Bi, -1.51% for Bi–Er, -1.01% for Bi–Sb and -1.61% for Er–Sb. The columns of bonds follow the same pairs of atoms at every pressure, those that at rest are within 1.2 times an atom's nearest distance and under 1 Å longer than the sum of the covalent radii.

The Birch–Murnaghan equation of third order is P = (3K/2)(x⁷ − x⁵)[1 + (3/4)(K′ − 4)(x² − 1)], with x = (V₀/V)^(1/3). With V₀ held at 30.713 Å³/atom, a fit to 6 points gives K = 45.4 ± 0.1 GPa and K′ = 6.28 ± 0.06, where the error bars are the standard errors of the fit. It returns the pressures -0.499 0.000 0.497 1.002 1.986 2.990 GPa, and misses none by more than 0.002. The same equation fitted to the energies, with V₀ free, gives V₀ = 30.729 Å³/atom, K = 45.5 GPa and K′ = 6.15. A single crystal under pressure has the same stress everywhere, so K should equal Reuss's bound from the elastic tensor, which is 45.3 GPa.

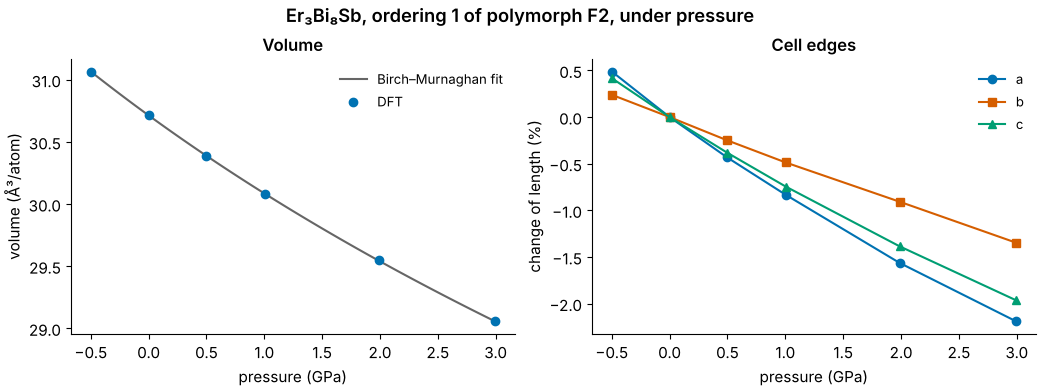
The volume of ordering 1 of polymorph F2 against pressure (left), and the change in its cell's edges (right). That is the conventional Cm cell of these runs, whose a, b and c at rest are 33.80, 4.23 and 10.43 Å. At 2.99 GPa the volume is 5.4% smaller than at rest.

### As a strained film

The (1 0 0) planes are the lattice's most widely spaced, with the normal (0.99, 0.00, 0.15), and are the one orientation tried for a film. That plane is stretched or squeezed equally in all directions, as a substrate would hold it, with a positive misfit for a stretch, while the atoms, the thickness and the tilt of the cell's third axis relax. The cell is bulk crystal, with no surface or interface.

At a misfit of -3.0% the points were:

```
point 1
DAV:  12    -0.118958034943E+04    0.72213E-06   -0.59815E-06 22344   0.209E-02
   1 F= -.11895803E+04 E0= -.11895803E+04  d E =0.000000E+00
  in kB      -3.74581    23.87328    23.51652     0.00000     0.00000    -2.86334
  largest force 103.0 meV/Å
point 2
DAV:  13    -0.118959331885E+04   -0.82627E-06   -0.19080E-06 21192   0.160E-02
   1 F= -.11895933E+04 E0= -.11895933E+04  d E =0.000000E+00
  in kB       0.31339    26.42469    26.00943     0.00000     0.00000    -4.42391
  largest force 30.6 meV/Å
point 3
DAV:  10    -0.118959448512E+04   -0.48176E-06   -0.36876E-06 22284   0.226E-02
   1 F= -.11895945E+04 E0= -.11895945E+04  d E =0.000000E+00
  in kB      -0.11963    26.01217    25.92331     0.00000     0.00000    -4.03419
  largest force 7.3 meV/Å
```

The last point's cell, positions and forces are:

```
  volume of cell :      714.00
      direct lattice vectors                 reciprocal lattice vectors
     0.000000006  4.103248700  0.000000001     0.028746157  0.243709332  0.004327569
    -1.506073922 -0.000000000 10.004192625    -0.000790526 -0.000000000  0.099839082
    17.372920976 -2.051624375  0.137558875     0.057492313 -0.000000000  0.008655139

 POSITION                                       TOTAL-FORCE (eV/Angst)
 -----------------------------------------------------------------------------------
     11.03535     -0.00000      2.18978         0.000484     -0.000000      0.000898
      7.04056     -0.00000      3.25041         0.001060     -0.000000      0.001545
      0.38160      2.05162      5.37022        -0.002067      0.000000     -0.001280
     13.57536     -0.00000      7.27383        -0.000382      0.000000     -0.000747
     13.29083      2.05162      2.16264        -0.003030      0.000000     -0.000969
      9.42726      2.05162      3.82094         0.000722     -0.000000      0.001652
      9.33643     -0.00000      9.11749         0.002099     -0.000000      0.001407
      5.81934      2.05162      1.26464         0.001339     -0.000000      0.001129
     -0.32069      2.05162      9.08553         0.001544     -0.000000      0.004803
     12.56007      2.05162      5.15299         0.001407     -0.000000      0.001011
     15.21810     -0.00000      0.50223         0.001354     -0.000000     -0.000361
      2.66814      2.05162      8.19770        -0.000757      0.000000      0.001837
     16.94193      2.05162      2.90250         0.000602     -0.000000     -0.000128
     16.01908      2.05162      7.18051        -0.005283      0.000000     -0.005051
     11.87585      2.05162      8.99312        -0.000526      0.000000     -0.002149
     14.85113     -0.00000      4.16060         0.002526     -0.000000     -0.001819
      2.82954      2.05162      3.11777        -0.000097      0.000000      0.000121
      2.87635     -0.00000      5.87875         0.000580     -0.000000      0.000661
      5.49142      2.05162      4.84472         0.000801     -0.000000      0.000555
      8.10541      2.05162      6.92993        -0.004491      0.000000     -0.002513
      5.74612     -0.00000      9.01101        -0.000257      0.000000     -0.003042
      3.30096     -0.00000      0.84948        -0.001025      0.000000     -0.000586
      8.94270      2.05162      0.62470         0.000367     -0.000000      0.001259
     10.29219     -0.00000      6.13206         0.003032     -0.000000      0.001767
 -----------------------------------------------------------------------------------
    total drift:                                0.001419      0.000149      0.005693
```

At a misfit of -1.5% the points were:

```
point 1
DAV:  12    -0.118986401911E+04    0.50605E-06   -0.72305E-06 22596   0.206E-02
   1 F= -.11898640E+04 E0= -.11898640E+04  d E =0.000000E+00
  in kB      -2.16162    11.27204    10.14389     0.00000    -0.00000    -1.34534
  largest force 57.6 meV/Å
point 2
DAV:  12    -0.118986815151E+04   -0.65002E-06   -0.20722E-06 20796   0.188E-02
   1 F= -.11898682E+04 E0= -.11898682E+04  d E =0.000000E+00
  in kB      -0.25450    12.58440    11.53552     0.00000    -0.00000    -2.08236
  largest force 17.6 meV/Å
point 3
DAV:   9    -0.118986857250E+04   -0.18743E-07   -0.28405E-06 21216   0.224E-02
   1 F= -.11898686E+04 E0= -.11898686E+04  d E =0.000000E+00
  in kB      -0.47091    12.40354    11.46815     0.00000    -0.00000    -1.84300
  largest force 6.0 meV/Å
```

The last point's cell, positions and forces are:

```
  volume of cell :      725.48
      direct lattice vectors                 reciprocal lattice vectors
     0.000000000  4.166701000 -0.000000000     0.029170700  0.239998022  0.004409251
    -1.535415590 -0.000000000 10.157994300    -0.000298310  0.000000000  0.098399540
    17.132636088 -2.083350500  0.051939670     0.058341400  0.000000000  0.008818502

 POSITION                                       TOTAL-FORCE (eV/Angst)
 -----------------------------------------------------------------------------------
     10.87305      0.00000      2.18706        -0.000289     -0.000000      0.001243
      6.93468     -0.00000      3.23946        -0.001086      0.000000     -0.000397
      0.35492      2.08335      5.43793        -0.001504     -0.000000      0.001320
     13.32526     -0.00000      7.32438         0.000356      0.000000     -0.001122
     13.10134      2.08335      2.14820        -0.001483     -0.000000      0.000305
      9.29071      2.08335      3.84199         0.000336     -0.000000      0.001332
      9.16747      0.00000      9.22245         0.002491     -0.000000      0.000580
      5.72945      2.08335      1.25821         0.001298     -0.000000      0.001366
     -0.34325      2.08335      9.14219         0.000290      0.000000     -0.000235
     12.34809      2.08335      5.19000        -0.001339     -0.000000      0.003422
     15.02153     -0.00000      0.46145        -0.000620      0.000000     -0.001951
      2.63750      2.08335      8.24216        -0.001148      0.000000     -0.002120
     16.66606      2.08335      2.89675        -0.001361      0.000000     -0.002868
     15.75871      2.08335      7.16453        -0.003177     -0.000000      0.000715
     11.68360      2.08335      9.09655        -0.003168     -0.000000      0.000848
     14.59533     -0.00000      4.15808        -0.001311     -0.000000      0.000874
      2.74799      2.08335      3.08951         0.005256      0.000000     -0.002879
      2.83717     -0.00000      5.93532        -0.001404      0.000000     -0.001686
      5.40197      2.08335      4.83209         0.003679     -0.000000      0.004103
      7.94354      2.08335      7.02670        -0.001035     -0.000000      0.001833
      5.62667     -0.00000      9.16540         0.002132      0.000000     -0.002398
      3.22176     -0.00000      0.83371         0.002122      0.000000     -0.004219
      8.84291      2.08335      0.60928         0.001519     -0.000000      0.001326
     10.08838     -0.00000      6.18916        -0.000555     -0.000000      0.000608
 -----------------------------------------------------------------------------------
    total drift:                               -0.006704     -0.000045     -0.004800
```

At a misfit of +1.5% the points were:

```
point 1
DAV:  12    -0.118987432567E+04    0.56578E-07   -0.73456E-06 22872   0.225E-02
   1 F= -.11898743E+04 E0= -.11898743E+04  d E =0.000000E+00
  in kB       0.71231   -11.74764    -9.79420    -0.00000     0.00000     1.00109
  largest force 61.4 meV/Å
point 2
DAV:  11    -0.118987824081E+04   -0.92426E-07   -0.57149E-06 23700   0.241E-02
   1 F= -.11898782E+04 E0= -.11898782E+04  d E =0.000000E+00
  in kB      -1.31187   -12.95180   -10.69276    -0.00000     0.00000     1.88314
  largest force 20.2 meV/Å
point 3
DAV:  10    -0.118987861232E+04   -0.51994E-07   -0.32208E-06 19660   0.181E-02
   1 F= -.11898786E+04 E0= -.11898786E+04  d E =0.000000E+00
  in kB      -1.02364   -12.82132   -10.64335    -0.00000     0.00000     1.48534
  largest force 5.7 meV/Å
```

The last point's cell, positions and forces are:

```
  volume of cell :      747.86
      direct lattice vectors                 reciprocal lattice vectors
    -0.000000000  4.293605600 -0.000000000     0.030049960  0.232904485  0.004525149
    -1.576387939 -0.000000000 10.468250332     0.000508248  0.000000000  0.095603483
    16.652288313 -2.146802800 -0.088527022     0.060099920  0.000000000  0.009050298

 POSITION                                       TOTAL-FORCE (eV/Angst)
 -----------------------------------------------------------------------------------
     10.55629     -0.00000      2.20010        -0.003094      0.000000     -0.002025
      6.72369      0.00000      3.22156        -0.001406      0.000000     -0.000730
      0.32706      2.14680      5.56570         0.001346      0.000000     -0.000633
     12.86087     -0.00000      7.45499         0.000267      0.000000     -0.000418
     12.72705      2.14680      2.13977        -0.002739      0.000000     -0.004700
      9.00281      2.14680      3.88829        -0.000733     -0.000000      0.001181
      8.84660     -0.00000      9.45815        -0.001954     -0.000000      0.003782
      5.53254      2.14680      1.26003         0.001547     -0.000000      0.004938
     -0.37210      2.14680      9.26114        -0.000873      0.000000     -0.002187
     11.92061      2.14680      5.29493         0.005577      0.000000     -0.001099
     14.64044      0.00000      0.41574        -0.002225     -0.000000      0.001187
      2.59830      2.14680      8.31379        -0.001184      0.000000     -0.003130
     16.13132      2.14680      2.91229        -0.000153      0.000000     -0.003845
     15.26681      2.14680      7.16318         0.001284      0.000000     -0.001250
     11.32574      2.14680      9.32758         0.003824      0.000000     -0.001261
     14.09208     -0.00000      4.18986        -0.000939     -0.000000      0.000327
      2.61207      2.14680      3.05197         0.000560      0.000000     -0.001501
      2.78137     -0.00000      6.04595        -0.001674     -0.000000      0.001415
      5.25518      2.14680      4.83775         0.000747     -0.000000      0.003508
      7.60367      2.14680      7.25983         0.003444     -0.000000      0.001469
      5.38760      0.00000      9.48348        -0.001674     -0.000000      0.003028
      3.04492     -0.00000      0.81866        -0.000757     -0.000000      0.001569
      8.62756      2.14680      0.58810         0.000119     -0.000000      0.000707
      9.67072      0.00000      6.32685         0.000689      0.000000     -0.000332
 -----------------------------------------------------------------------------------
    total drift:                                0.000190     -0.000033     -0.001901
```

At a misfit of +3.0% the points were:

```
point 1
DAV:  14    -0.118964512685E+04   -0.64365E-06   -0.85413E-06 18720   0.159E-02
   1 F= -.11896451E+04 E0= -.11896451E+04  d E =0.000000E+00
  in kB       2.12625   -21.51672   -17.54115    -0.00000    -0.00000     1.56348
  largest force 118.1 meV/Å
point 2
DAV:  15    -0.118966018839E+04   -0.56161E-06   -0.20251E-06 19840   0.152E-02
   1 F= -.11896602E+04 E0= -.11896602E+04  d E =0.000000E+00
  in kB      -2.28729   -23.94496   -18.61067    -0.00000    -0.00000     3.43286
  largest force 43.2 meV/Å
point 3
DAV:  11    -0.118966291975E+04   -0.10641E-05   -0.56308E-06 20950   0.241E-02
   1 F= -.11896629E+04 E0= -.11896629E+04  d E =0.000000E+00
  in kB      -1.37015   -23.44051   -18.23047    -0.00000    -0.00000     2.67558
  largest force 11.2 meV/Å
point 4
DAV:  11    -0.118966249069E+04   -0.80370E-06   -0.42053E-06 19940   0.182E-02
   1 F= -.11896625E+04 E0= -.11896625E+04  d E =0.000000E+00
  in kB      -0.97738   -23.22544   -18.01535    -0.00000    -0.00000     2.56377
  largest force 11.2 meV/Å
point 5
DAV:   9    -0.118966299076E+04   -0.83604E-06   -0.10553E-05 24410   0.280E-02
   1 F= -.11896630E+04 E0= -.11896630E+04  d E =0.000000E+00
  in kB      -1.11792   -23.25048   -18.03352    -0.00000    -0.00000     2.62711
  largest force 4.3 meV/Å
point 6
DAV:  10    -0.118966284556E+04   -0.44438E-06   -0.20763E-06 19060   0.197E-02
   1 F= -.11896628E+04 E0= -.11896628E+04  d E =0.000000E+00
  in kB      -0.96000   -23.20740   -18.01504    -0.00000    -0.00000     2.56801
  largest force 9.8 meV/Å
point 7
DAV:   8    -0.118966299307E+04   -0.28436E-06   -0.10140E-05 23460   0.318E-02
   1 F= -.11896630E+04 E0= -.11896630E+04  d E =0.000000E+00
  in kB      -1.11503   -23.25273   -18.02846    -0.00000    -0.00000     2.62724
  largest force 7.0 meV/Å
```

The last point's cell, positions and forces are:

```
  volume of cell :      757.58
      direct lattice vectors                 reciprocal lattice vectors
     0.000000007  4.357057900  0.000000001     0.030552258  0.229512672  0.004569594
    -1.589075820  0.000000000 10.624544622     0.000862925 -0.000000000  0.094250746
    16.387844083 -2.178528975 -0.150041070     0.061104514 -0.000000000  0.009139188

 POSITION                                       TOTAL-FORCE (eV/Angst)
 -----------------------------------------------------------------------------------
     10.37701     -0.00000      2.20782         0.000468     -0.000000      0.000432
      6.60370     -0.00000      3.23000         0.000140     -0.000000      0.001641
      0.31942      2.17853      5.61451        -0.000465      0.000000      0.000660
     12.63051     -0.00000      7.51967         0.000190     -0.000000     -0.000198
     12.51892      2.17853      2.12722         0.000128     -0.000000      0.000063
      8.83493      2.17853      3.91231         0.000185     -0.000000      0.000170
      8.67404     -0.00000      9.58780        -0.000489      0.000000     -0.000033
      5.41274      2.17853      1.29147        -0.000152      0.000000      0.000658
     -0.35298      2.17853      9.31706         0.002324     -0.000000     -0.001133
     11.69077      2.17853      5.35084        -0.000240      0.000000      0.001126
     14.43437     -0.00000      0.39249         0.001574     -0.000000      0.002916
      2.60588      2.17853      8.32181         0.001747     -0.000000     -0.003017
     15.85044      2.17853      2.92081        -0.005169      0.000000     -0.001934
     15.01928      2.17853      7.16781        -0.001807      0.000000      0.002031
     11.14143      2.17853      9.44000         0.001196     -0.000000      0.003098
     13.82179     -0.00000      4.20345        -0.001568      0.000000      0.000718
      2.54038      2.17853      3.05590        -0.000467      0.000000     -0.004422
      2.75507     -0.00000      6.07960        -0.002473      0.000000     -0.002700
      5.18402      2.17853      4.87308        -0.002120      0.000000     -0.001725
      7.41890      2.17853      7.40086        -0.002732      0.000000      0.001175
      5.23755     -0.00000      9.66010         0.005187     -0.000000     -0.000391
      2.93550     -0.00000      0.83372         0.005103     -0.000000     -0.004744
      8.49261      2.17853      0.58429         0.000706     -0.000000      0.001643
      9.44763     -0.00000      6.40697        -0.001265      0.000000      0.003966
 -----------------------------------------------------------------------------------
    total drift:                               -0.001208      0.000534     -0.012801
```

The stress that the unstrained cell keeps does work on any strain, which would favour one sign. So the strain energy is the energy less V₀ σ₀:ε, where ε is the whole strain of the relaxed cell. Together, the points are:

| misfit (%) | energy (meV/atom) | strain energy (meV/atom) | from the elastic tensor (meV/atom) | mean tension in the plane (GPa) | strain along the normal (%) | space group |
| --- | --- | --- | --- | --- | --- | --- |
| -3.0 | 15.06 | 14.94 | 13.62 | -2.709 | 2.95 | Cm |
| -1.5 | 3.64 | 3.57 | 3.41 | -1.288 | 1.44 | Cm |
| 0.0 | 0.00 | 0.00 | 0.00 | 0.000 | 0.00 | Cm |
| 1.5 | 3.22 | 3.28 | 3.41 | 1.107 | -1.52 | Cm |
| 3.0 | 12.20 | 12.32 | 13.62 | 2.008 | -3.12 | Cm |

The elastic tensor gives this plane a biaxial modulus M of 79.0 GPa, an energy of M e² per volume, and a strain along the normal of -0.99 e. The strain energies depart from that as the response stops being linear.

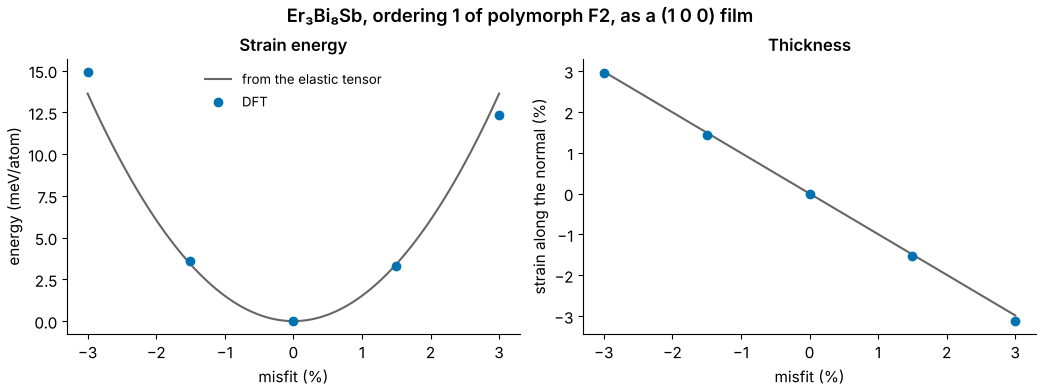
The strain energy of ordering 1 of polymorph F2 when its (1 0 0) plane is stretched or squeezed equally in all directions (left), and its strain along the normal (right). The grey lines are what the elastic tensor predicts.

### Ordering 2 of polymorph F2, which stands for 33% of the weight at 300 K

The settings and the unstrained structure are those of the elastic constants: VASP with plane waves up to 600 eV and r²SCAN+rVV10, in a cell of 24 atoms with a 10×4×3 k-mesh. In this calculation the cell at rest has no gap, so every cell's levels are filled by linear tetrahedra, whether or not its distortion opens one. There is no spin polarisation or spin–orbit coupling. The 4f electrons of Er are frozen in the core, as in the trivalent ion, so any moment of theirs, its coupling to strain and any change of valence are left out. Normal stresses first have the finite basis's offset taken off, which the strained cells put at 0.105 GPa, with tension positive, times the unstrained volume over the cell's own. The unstrained cell keeps a stress of -0.024 -0.013 0.001 0.000 0.004 0.000 GPa, with tension positive and in the order xx, yy, zz, yz, xz, xy. All pressures, stresses and energies here are counted from the unstrained cell's. A relaxation starts from a guess in the open learned potential PET-OMat, as far as that stays near the start, and DFT takes it to forces under 10 meV/Å, or 20 after eight points. One that doesn't get there may end by repeating its best geometry. For each point the listings have VASP's last cycle, its energy in eV and its stress, and then the largest force. The stress is in kbar, in the order xx, yy, zz, xy, yz, zx, and is positive in compression, so a tenth of the mean of the first three is a pressure in GPa. The unstrained cell's last point was:

```
DAV:  14    -0.118999220571E+04   -0.54642E-08   -0.67711E-08 14880   0.443E-03
   1 F= -.11899922E+04 E0= -.11899922E+04  d E =0.000000E+00
  in kB      -0.81166    -0.91449    -1.05539     0.00000     0.00000    -0.03991
```

### Under pressure

At each pressure the cell and the atoms relax to the least enthalpy, E + PV. The cell keeps its atoms and whatever symmetry it has, so a transition that needs a larger or less symmetric one would not show. Space groups are those found within 0.01 Å.

At a target of -0.50 GPa the points were:

```
point 1
DAV:  12    -0.118997672434E+04   -0.11353E-05   -0.78268E-06 22320   0.253E-02
   1 F= -.11899767E+04 E0= -.11899767E+04  d E =0.000000E+00
  in kB      -5.51624    -6.42152    -5.94197    -0.00000     0.00000    -0.15421
  largest force 35.3 meV/Å
point 2
DAV:  13    -0.118997828198E+04   -0.65989E-06   -0.26778E-06 23400   0.159E-02
   1 F= -.11899783E+04 E0= -.11899783E+04  d E =0.000000E+00
  in kB      -6.02479    -5.14784    -5.81545     0.00000    -0.00000     0.39159
  largest force 83.1 meV/Å
point 3
DAV:  12    -0.118997965474E+04   -0.62941E-06   -0.23363E-06 23556   0.168E-02
   1 F= -.11899797E+04 E0= -.11899797E+04  d E =0.000000E+00
  in kB      -5.84948    -5.79723    -6.04663     0.00000     0.00000    -0.06507
  largest force 7.4 meV/Å
```

The last point's cell, positions and forces are:

```
  volume of cell :      745.45
      direct lattice vectors                 reciprocal lattice vectors
     0.000000006  4.248965583  0.000000001     0.029432368  0.235351400  0.004402889
    -1.544913446 -0.000000000 10.327414782     0.000076125 -0.000000000  0.096841042
    16.990097954 -2.124482816 -0.013355651     0.058864735 -0.000000000  0.008805778

 POSITION                                       TOTAL-FORCE (eV/Angst)
 -----------------------------------------------------------------------------------
     11.63182      2.12448      9.33014         0.005151     -0.000000     -0.000283
     10.81300     -0.00000      2.20745        -0.001323      0.000000     -0.002453
      0.33901      2.12448      5.51735         0.001544     -0.000000     -0.001893
     13.11017     -0.00000      7.49754         0.000865     -0.000000      0.002412
     13.00259      2.12448      2.18135        -0.001757      0.000000     -0.001400
      9.30389      2.12448      3.89777        -0.001488      0.000000     -0.001307
      9.20409     -0.00000      9.37343        -0.002529      0.000000      0.000476
      5.66338      2.12448      1.14969        -0.003178      0.000000     -0.002492
     -0.35289      2.12448      9.19514        -0.000909      0.000000     -0.001482
     12.24720      2.12448      5.30195        -0.001292      0.000000      0.001664
     14.92232     -0.00000      0.50253        -0.002750      0.000000     -0.000205
      2.61668      2.12448      8.26761         0.002003     -0.000000     -0.000634
     16.47425      2.12448      2.88073        -0.002385      0.000000      0.001302
     15.58040      2.12448      7.19189         0.004627     -0.000000      0.000490
     14.42764     -0.00000      4.22058         0.000444      0.000000     -0.003002
      2.73939      2.12448      3.06271        -0.004219      0.000000     -0.000001
      2.81988     -0.00000      5.99909         0.001033     -0.000000     -0.003266
      5.38554      2.12448      4.80660        -0.003164      0.000000     -0.002218
      7.87787      2.12448      7.16605         0.001007     -0.000000     -0.000684
      6.92960     -0.00000      3.17582        -0.000527      0.000000      0.002851
      5.63789     -0.00000      9.29811         0.001815     -0.000000      0.003955
      3.15620     -0.00000      0.81789         0.006062     -0.000000      0.004198
      8.83043      2.12448      0.58793         0.003160     -0.000000      0.005294
      9.96768     -0.00000      6.28521        -0.002190      0.000000     -0.001322
 -----------------------------------------------------------------------------------
    total drift:                                0.011773      0.000002      0.006124
```

At a target of 0.50 GPa the points were:

```
point 1
DAV:  12    -0.118997732240E+04    0.42863E-06   -0.85264E-06 23568   0.250E-02
   1 F= -.11899773E+04 E0= -.11899773E+04  d E =0.000000E+00
  in kB       4.01375     4.68279     3.99348     0.00000     0.00000     0.07029
  largest force 20.9 meV/Å
point 2
DAV:  11    -0.118998087231E+04   -0.78038E-06   -0.51361E-06 24420   0.237E-02
   1 F= -.11899809E+04 E0= -.11899809E+04  d E =0.000000E+00
  in kB       4.25740     3.53115     3.79781    -0.00000     0.00000    -0.16733
  largest force 14.6 meV/Å
point 3
DAV:  10    -0.118998005840E+04   -0.67339E-06   -0.32702E-06 20280   0.190E-02
   1 F= -.11899801E+04 E0= -.11899801E+04  d E =0.000000E+00
  in kB       4.09789     4.04765     3.86055    -0.00000     0.00000    -0.01129
  largest force 7.5 meV/Å
point 4
DAV:  13    -0.118997505762E+04   -0.82143E-06   -0.13496E-06 19176   0.171E-02
   1 F= -.11899751E+04 E0= -.11899751E+04  d E =0.000000E+00
  in kB       4.14813     4.49629     4.00630     0.00000     0.00000     0.03436
  largest force 25.2 meV/Å
point 5
DAV:  10    -0.118997923265E+04   -0.11987E-05   -0.67902E-06 25392   0.253E-02
   1 F= -.11899792E+04 E0= -.11899792E+04  d E =0.000000E+00
  in kB       4.19012     4.12371     3.96977    -0.00000     0.00000    -0.02000
  largest force 3.6 meV/Å
```

The last point's cell, positions and forces are:

```
  volume of cell :      729.14
      direct lattice vectors                 reciprocal lattice vectors
     0.000000000  4.227546662  0.000000000     0.029714838  0.236543811  0.004427431
    -1.527226482  0.000000000 10.250026315     0.000048874 -0.000000000  0.097568007
    16.827866177 -2.113773331 -0.008429471     0.059429676 -0.000000000  0.008854863

 POSITION                                       TOTAL-FORCE (eV/Angst)
 -----------------------------------------------------------------------------------
     11.53043      2.11377      9.24691        -0.000638     -0.000000     -0.000242
     10.70770      0.00000      2.19305        -0.000651     -0.000000     -0.001506
      0.35934      2.11377      5.48630         0.001948     -0.000000     -0.000408
     12.99768     -0.00000      7.43461        -0.000062     -0.000000     -0.000063
     12.88642      2.11377      2.15206        -0.000522     -0.000000     -0.002139
      9.19196      2.11377      3.86295        -0.000621     -0.000000     -0.001240
      9.13411      0.00000      9.30289         0.000756      0.000000      0.000148
      5.58474      2.11377      1.13769        -0.002739     -0.000000     -0.000668
     -0.37413      2.11377      9.15968        -0.000471     -0.000000     -0.000189
     12.13016      2.11377      5.25030         0.000903      0.000000      0.000365
     14.81154      0.00000      0.50786        -0.002308     -0.000000     -0.002663
      2.59974      2.11377      8.24469         0.001132      0.000000      0.001989
     16.36661      2.11377      2.84175        -0.001790      0.000000      0.002772
     15.43838      2.11377      7.13824        -0.000621      0.000000      0.001605
     14.30702     -0.00000      4.17832         0.001099     -0.000000     -0.000268
      2.69896      2.11377      3.06946        -0.001157      0.000000      0.002577
      2.82544      0.00000      5.97039        -0.000138     -0.000000     -0.000854
      5.34250      2.11377      4.81021         0.000594     -0.000000     -0.000135
      7.78394      2.11377      7.12809        -0.000445     -0.000000     -0.002373
      6.85215      0.00000      3.14641         0.001314      0.000000      0.001058
      5.55585      0.00000      9.20323         0.001051      0.000000      0.002441
      3.09283      0.00000      0.81264         0.003522      0.000000      0.000916
      8.73970      2.11377      0.57539         0.001258     -0.000000     -0.000242
      9.86716      0.00000      6.22539        -0.001415     -0.000000     -0.000881
 -----------------------------------------------------------------------------------
    total drift:                                0.003166     -0.000075     -0.002068
```

At a target of 1.00 GPa the points were:

```
point 1
DAV:  12    -0.118993572457E+04    0.28993E-06   -0.78754E-06 23016   0.216E-02
   1 F= -.11899357E+04 E0= -.11899357E+04  d E =0.000000E+00
  in kB       8.89612    10.27088     9.05545     0.00000     0.00000     0.21526
  largest force 42.8 meV/Å
point 2
DAV:  13    -0.118994924339E+04   -0.89307E-06   -0.27512E-06 22704   0.192E-02
   1 F= -.11899492E+04 E0= -.11899492E+04  d E =0.000000E+00
  in kB       9.25662     8.13651     8.71322    -0.00000     0.00000    -0.31632
  largest force 26.7 meV/Å
point 3
DAV:  12    -0.118994646010E+04   -0.59971E-06   -0.10394E-06 18396   0.147E-02
   1 F= -.11899465E+04 E0= -.11899465E+04  d E =0.000000E+00
  in kB       9.08638     8.99962     8.84273    -0.00000     0.00000    -0.02934
  largest force 12.8 meV/Å
point 4
DAV:  13    -0.118993664555E+04   -0.82472E-06   -0.24014E-06 20508   0.198E-02
   1 F= -.11899366E+04 E0= -.11899366E+04  d E =0.000000E+00
  in kB       9.22350     9.44176     8.97320     0.00000     0.00000     0.09069
  largest force 31.9 meV/Å
point 5
DAV:  12    -0.118994456218E+04   -0.74687E-06   -0.20183E-06 20736   0.189E-02
   1 F= -.11899446E+04 E0= -.11899446E+04  d E =0.000000E+00
  in kB       9.17453     9.12204     8.94953    -0.00000     0.00000    -0.02465
  largest force 7.9 meV/Å
point 6
DAV:  10    -0.118994246130E+04   -0.11149E-05   -0.42535E-06 23760   0.213E-02
   1 F= -.11899425E+04 E0= -.11899425E+04  d E =0.000000E+00
  in kB       9.22199     9.13081     8.94224    -0.00000     0.00000    -0.04078
  largest force 16.9 meV/Å
point 7
DAV:   9    -0.118994436353E+04    0.24234E-06   -0.99418E-06 32784   0.262E-02
   1 F= -.11899444E+04 E0= -.11899444E+04  d E =0.000000E+00
  in kB       9.19558     9.10482     8.95823    -0.00000     0.00000    -0.03136
  largest force 6.4 meV/Å
```

The last point's cell, positions and forces are:

```
  volume of cell :      721.88
      direct lattice vectors                 reciprocal lattice vectors
     0.000000000  4.216982400  0.000000000     0.029839999  0.237136394  0.004436735
    -1.519001652  0.000000000 10.216297853     0.000031981 -0.000000000  0.097887571
    16.756846993 -2.108491200 -0.005474673     0.059679997 -0.000000000  0.008873470

 POSITION                                       TOTAL-FORCE (eV/Angst)
 -----------------------------------------------------------------------------------
     11.48487      2.10849      9.21028         0.000204     -0.000000     -0.001290
     10.66257      0.00000      2.18710         0.000745     -0.000000     -0.004359
      0.36887      2.10849      5.47558        -0.000361      0.000000      0.000493
     12.94663      0.00000      7.40715        -0.000516      0.000000      0.000564
     12.83663      2.10849      2.13937        -0.000393      0.000000      0.000092
      9.14385      2.10849      3.84728        -0.000490      0.000000      0.000366
      9.10395     -0.00000      9.27227         0.000333      0.000000      0.000594
      5.54943      2.10849      1.13277        -0.000556      0.000000      0.000501
     -0.38551      2.10849      9.14383         0.002780     -0.000000     -0.002259
     12.07919      2.10849      5.22712         0.001303      0.000000      0.001089
     14.76239      0.00000      0.50953        -0.003398      0.000000      0.000476
      2.59038      2.10849      8.23573         0.003636     -0.000000     -0.000979
     16.32172      2.10849      2.82831        -0.003889      0.000000      0.003635
     15.37453      2.10849      7.11525        -0.001380      0.000000      0.002305
     14.25651      0.00000      4.16052        -0.001496      0.000000      0.002202
      2.68390      2.10849      3.07443        -0.003580     -0.000000     -0.001904
      2.82834      0.00000      5.95952        -0.002581     -0.000000     -0.004175
      5.32626      2.10849      4.81193        -0.001820     -0.000000     -0.003428
      7.74406      2.10849      7.11180        -0.000367     -0.000000     -0.000579
      6.81890      0.00000      3.13258         0.001472      0.000000      0.001446
      5.52017      0.00000      9.16240         0.001957      0.000000      0.003041
      3.06326      0.00000      0.81148         0.006273     -0.000000     -0.001365
      8.69992      2.10849      0.56992         0.003660      0.000000      0.002400
      9.82425      0.00000      6.19849        -0.001535      0.000000      0.001133
 -----------------------------------------------------------------------------------
    total drift:                                0.001245      0.000153     -0.010718
```

At a target of 2.00 GPa the points were:

```
point 1
DAV:  12    -0.118979652120E+04    0.71008E-06   -0.65971E-06 22332   0.204E-02
   1 F= -.11897965E+04 E0= -.11897965E+04  d E =0.000000E+00
  in kB      18.63546    21.34290    19.03650     0.00000    -0.00000     0.39272
  largest force 70.6 meV/Å
point 2
DAV:  14    -0.118983194260E+04   -0.63459E-06   -0.14933E-06 20088   0.126E-02
   1 F= -.11898319E+04 E0= -.11898319E+04  d E =0.000000E+00
  in kB      19.30060    17.75776    18.71583    -0.00000     0.00000    -0.36934
  largest force 41.3 meV/Å
point 3
DAV:  12    -0.118982373124E+04   -0.96708E-06   -0.26021E-06 21312   0.184E-02
   1 F= -.11898237E+04 E0= -.11898237E+04  d E =0.000000E+00
  in kB      19.10767    18.74229    18.75712    -0.00000     0.00000    -0.07005
  largest force 8.8 meV/Å
point 4
DAV:   9    -0.118982060597E+04    0.54089E-07   -0.42961E-06 23196   0.250E-02
   1 F= -.11898206E+04 E0= -.11898206E+04  d E =0.000000E+00
  in kB      19.08944    19.25151    19.01230     0.00000     0.00000    -0.00995
  largest force 8.3 meV/Å
```

The last point's cell, positions and forces are:

```
  volume of cell :      708.77
      direct lattice vectors                 reciprocal lattice vectors
     0.000000006  4.195540174  0.000000001     0.030053704  0.238348331  0.004453656
    -1.504739909  0.000000000 10.154131622    -0.000000700 -0.000000000  0.098481976
    16.636867231 -2.097770112  0.000118204     0.060107407 -0.000000000  0.008907312

 POSITION                                       TOTAL-FORCE (eV/Angst)
 -----------------------------------------------------------------------------------
     11.40719      2.09777      9.14808         0.002628     -0.000000      0.000254
     10.58519     -0.00000      2.18109        -0.002867      0.000000      0.000244
      0.37735      2.09777      5.45104         0.003325     -0.000000      0.002196
     12.85926     -0.00000      7.36250         0.000181     -0.000000      0.001150
     12.75157      2.09777      2.12076         0.000096      0.000000     -0.002096
      9.06199      2.09777      3.82619        -0.000759      0.000000     -0.002603
      9.05372     -0.00000      9.22052         0.005172     -0.000000      0.000952
      5.49930      2.09777      1.12732        -0.007258      0.000000     -0.003954
     -0.39535      2.09777      9.10761         0.002462     -0.000000     -0.000450
     11.99023      2.09777      5.19052         0.002246     -0.000000      0.000005
     14.67966     -0.00000      0.51709         0.000000      0.000000     -0.000885
      2.58149      2.09777      8.20459        -0.002578      0.000000     -0.002147
     -0.39364     -0.00000      2.80363        -0.005235      0.000000      0.004541
     15.26506      2.09777      7.07444         0.001331     -0.000000      0.001931
     14.16524     -0.00000      4.13231        -0.000180     -0.000000      0.002081
      2.65784      2.09777      3.06861        -0.001786      0.000000     -0.002132
      2.82219     -0.00000      5.92141         0.003909     -0.000000     -0.000200
      5.29246      2.09777      4.80938        -0.001017      0.000000     -0.002669
      7.67312      2.09777      7.08644         0.001244     -0.000000     -0.002144
      6.76466     -0.00000      3.11248        -0.001586      0.000000      0.001658
      5.46289     -0.00000      9.08932         0.005371     -0.000000      0.000143
      3.03033     -0.00000      0.79622        -0.001739      0.000000      0.001729
      8.63688      2.09777      0.56569         0.003095     -0.000000      0.001449
      9.74978     -0.00000      6.15694        -0.006057      0.000000      0.000948
 -----------------------------------------------------------------------------------
    total drift:                               -0.004777      0.000173     -0.004670
```

At a target of 3.00 GPa the points were:

```
point 1
DAV:  12    -0.118959583734E+04    0.10475E-06   -0.58429E-06 21168   0.234E-02
   1 F= -.11895958E+04 E0= -.11895958E+04  d E =0.000000E+00
  in kB      28.42373    32.30409    29.06588     0.00000    -0.00000     0.54584
  largest force 87.4 meV/Å
point 2
DAV:  15    -0.118965472083E+04   -0.74368E-06   -0.87283E-07 18996   0.124E-02
   1 F= -.11896547E+04 E0= -.11896547E+04  d E =0.000000E+00
  in kB      29.37303    27.54469    28.75848    -0.00000     0.00000    -0.40498
  largest force 46.6 meV/Å
point 3
DAV:  13    -0.118964356832E+04   -0.87785E-06   -0.22500E-06 21444   0.188E-02
   1 F= -.11896436E+04 E0= -.11896436E+04  d E =0.000000E+00
  in kB      29.13001    28.54208    28.52989    -0.00000     0.00000    -0.12036
  largest force 14.8 meV/Å
point 4
DAV:  11    -0.118963404933E+04   -0.54852E-06   -0.19469E-06 20016   0.178E-02
   1 F= -.11896340E+04 E0= -.11896340E+04  d E =0.000000E+00
  in kB      28.97990    29.47467    29.01681     0.00000     0.00000     0.05272
  largest force 13.6 meV/Å
point 5
DAV:   9    -0.118963808435E+04    0.85078E-07   -0.30725E-06 20592   0.215E-02
   1 F= -.11896381E+04 E0= -.11896381E+04  d E =0.000000E+00
  in kB      29.15156    29.13765    28.96684    -0.00000     0.00000    -0.02913
  largest force 4.6 meV/Å
```

The last point's cell, positions and forces are:

```
  volume of cell :      697.13
      direct lattice vectors                 reciprocal lattice vectors
     0.000000006  4.177923758  0.000000001     0.030264729  0.239353339  0.004471775
    -1.492314998 -0.000000000 10.099906971    -0.000019183 -0.000000000  0.099007979
    16.520408821 -2.088961904  0.003200851     0.060529457 -0.000000000  0.008943549

 POSITION                                       TOTAL-FORCE (eV/Angst)
 -----------------------------------------------------------------------------------
     11.33124      2.08896      9.09152         0.001624     -0.000000      0.002258
     10.51040     -0.00000      2.17633        -0.000796      0.000000     -0.000636
      0.38968      2.08896      5.43053         0.001830     -0.000000     -0.000050
     12.77264     -0.00000      7.32125         0.001432     -0.000000      0.000272
     12.66791      2.08896      2.10327         0.000667     -0.000000     -0.001422
      8.98321      2.08896      3.80532         0.000148      0.000000     -0.001199
      9.00401     -0.00000      9.17520        -0.001264      0.000000     -0.000481
      5.44422      2.08896      1.11753        -0.003243      0.000000     -0.000843
     -0.41196      2.08896      9.07370         0.002118     -0.000000     -0.001140
     11.90430      2.08896      5.15691         0.002305     -0.000000      0.001201
     14.59589     -0.00000      0.52369        -0.004497      0.000000     -0.000249
      2.56446      2.08896      8.17642         0.001959     -0.000000     -0.000509
     -0.35598     -0.00000      2.78119        -0.003893      0.000000      0.002439
     15.15835      2.08896      7.03244        -0.001648      0.000000      0.002282
     14.07704     -0.00000      4.10691        -0.000602      0.000000     -0.000006
      2.63896      2.08896      3.06646        -0.003248      0.000000     -0.001508
      2.82222     -0.00000      5.89185        -0.000861      0.000000     -0.001883
      5.26743      2.08896      4.80606        -0.000185      0.000000     -0.001322
      7.60769      2.08896      7.06561         0.002377     -0.000000      0.000857
      6.71124     -0.00000      3.08806        -0.000195      0.000000      0.000670
      5.40767     -0.00000      9.02515         0.002931     -0.000000     -0.000513
      2.98782     -0.00000      0.78523         0.000771     -0.000000      0.000539
      8.57409      2.08896      0.56147         0.002649     -0.000000      0.000863
      9.67677     -0.00000      6.11843        -0.000378      0.000000      0.000378
 -----------------------------------------------------------------------------------
    total drift:                                0.001186     -0.000109     -0.001019
```

Together, the points are:

| pressure (GPa) | volume (Å³/atom) | energy (meV/atom) | a, b, c (Å) | space group | Bi–Bi (Å) | Bi–Er (Å) | Bi–Sb (Å) | Er–Sb (Å) |
| --- | --- | --- | --- | --- | --- | --- | --- | --- |
| -0.498 | 31.060 | 0.52 | 33.9802, 4.2490, 10.4423 | Cm | 3.3542 | 3.3368 | 3.2294 | 3.1455 |
| 0.000 | 30.706 | 0.00 | 33.8099, 4.2386, 10.4001 | Cm | 3.3413 | 3.3270 | 3.2260 | 3.1350 |
| 0.503 | 30.381 | 0.54 | 33.6557, 4.2275, 10.3632 | Cm | 3.3292 | 3.3182 | 3.2226 | 3.1240 |
| 1.004 | 30.078 | 1.99 | 33.5137, 4.2170, 10.3286 | Cm | 3.3182 | 3.3098 | 3.2198 | 3.1140 |
| 2.009 | 29.532 | 7.15 | 33.2737, 4.1955, 10.2650 | Cm | 3.2986 | 3.2935 | 3.2125 | 3.0954 |
| 3.007 | 29.047 | 14.76 | 33.0408, 4.1779, 10.2096 | Cm | 3.2811 | 3.2790 | 3.2065 | 3.0786 |

By 3.01 GPa the crystal's lengths have changed by -1.83% on average, and its mean bond lengths by -1.80% for Bi–Bi, -1.44% for Bi–Er, -0.60% for Bi–Sb and -1.80% for Er–Sb. The columns of bonds follow the same pairs of atoms at every pressure, those that at rest are within 1.2 times an atom's nearest distance and under 1 Å longer than the sum of the covalent radii.

The Birch–Murnaghan equation of third order is P = (3K/2)(x⁷ − x⁵)[1 + (3/4)(K′ − 4)(x² − 1)], with x = (V₀/V)^(1/3). With V₀ held at 30.706 Å³/atom, a fit to 6 points gives K = 45.5 ± 0.2 GPa and K′ = 6.31 ± 0.15, where the error bars are the standard errors of the fit. It returns the pressures -0.503 0.000 0.501 1.003 2.005 3.009 GPa, and misses none by more than 0.005. The same equation fitted to the energies, with V₀ free, gives V₀ = 30.719 Å³/atom, K = 45.5 GPa and K′ = 6.13. A single crystal under pressure has the same stress everywhere, so K should equal Reuss's bound from the elastic tensor, which is 45.3 GPa.

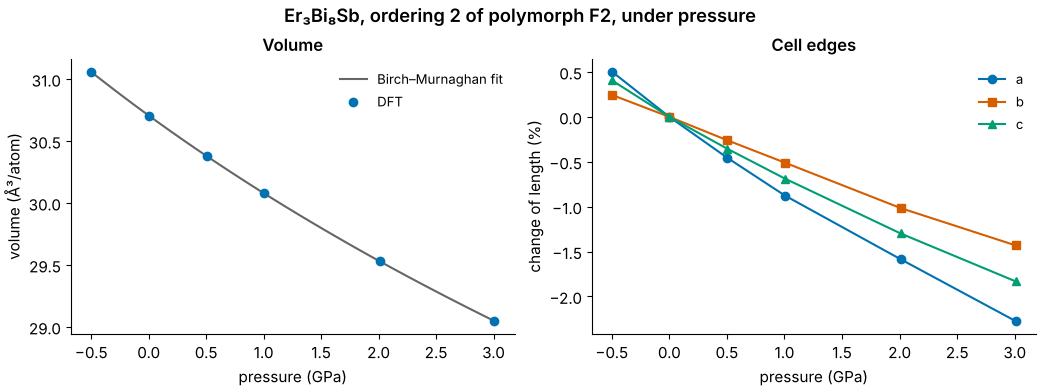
The volume of ordering 2 of polymorph F2 against pressure (left), and the change in its cell's edges (right). That is the conventional Cm cell of these runs, whose a, b and c at rest are 33.81, 4.24 and 10.40 Å. At 3.01 GPa the volume is 5.4% smaller than at rest.

### As a strained film

The (1 0 0) planes are the lattice's most widely spaced, with the normal (0.99, 0.00, 0.15), and are the one orientation tried for a film. That plane is stretched or squeezed equally in all directions, as a substrate would hold it, with a positive misfit for a stretch, while the atoms, the thickness and the tilt of the cell's third axis relax. The cell is bulk crystal, with no surface or interface.

At a misfit of -3.0% the points were:

```
point 1
DAV:  12    -0.118960716614E+04   -0.41837E-08   -0.97450E-06 23100   0.233E-02
   1 F= -.11896072E+04 E0= -.11896072E+04  d E =0.000000E+00
  in kB      -4.00561    23.85006    24.70683    -0.00000     0.00000    -3.00168
  largest force 101.1 meV/Å
point 2
DAV:  13    -0.118962091504E+04   -0.84551E-06   -0.49696E-06 21312   0.227E-02
   1 F= -.11896209E+04 E0= -.11896209E+04  d E =0.000000E+00
  in kB       0.34863    26.72893    27.14287    -0.00000     0.00000    -4.63798
  largest force 35.6 meV/Å
point 3
DAV:  12    -0.118962310221E+04   -0.64321E-06   -0.14527E-06 19500   0.161E-02
   1 F= -.11896231E+04 E0= -.11896231E+04  d E =0.000000E+00
  in kB      -0.04447    26.30982    27.16372    -0.00000     0.00000    -4.33138
  largest force 10.4 meV/Å
point 4
DAV:  10    -0.118962307722E+04   -0.54847E-06   -0.33125E-06 22332   0.226E-02
   1 F= -.11896231E+04 E0= -.11896231E+04  d E =0.000000E+00
  in kB      -0.37868    26.23594    27.05790    -0.00000     0.00000    -4.10159
  largest force 13.3 meV/Å
point 5
DAV:   9    -0.118962323819E+04   -0.41185E-06   -0.52318E-06 20808   0.231E-02
   1 F= -.11896232E+04 E0= -.11896232E+04  d E =0.000000E+00
  in kB      -0.23438    26.19461    27.03414    -0.00000     0.00000    -4.23408
  largest force 5.6 meV/Å
point 6
DAV:   8    -0.118962317899E+04   -0.15099E-06   -0.65693E-06 24264   0.283E-02
   1 F= -.11896232E+04 E0= -.11896232E+04  d E =0.000000E+00
  in kB      -0.29808    26.23266    27.03326    -0.00000     0.00000    -4.16217
  largest force 5.0 meV/Å
```

The last point's cell, positions and forces are:

```
  volume of cell :      713.53
      direct lattice vectors                 reciprocal lattice vectors
     0.000000000  4.111439400  0.000000000     0.028744175  0.243223821  0.004302204
    -1.493270406  0.000000000  9.976939784    -0.000748319 -0.000000000  0.100119133
    17.375391109 -2.055719700  0.129868664     0.057488350 -0.000000000  0.008604407

 POSITION                                       TOTAL-FORCE (eV/Angst)
 -----------------------------------------------------------------------------------
     11.94354      2.05572      9.04857         0.001146      0.000000      0.002194
     11.07579      0.00000      2.18801        -0.000408     -0.000000     -0.001784
      0.37433      2.05572      5.37074         0.000276      0.000000      0.000503
     13.51877      0.00000      7.31897         0.000610      0.000000      0.001811
     13.31467      2.05572      2.16940         0.001761      0.000000      0.000498
      9.52112      2.05572      3.82361         0.000854     -0.000000     -0.000008
      9.48870      0.00000      9.10394        -0.000811     -0.000000     -0.000888
      5.81454      2.05572      1.16176        -0.000046     -0.000000     -0.000485
     -0.32095      2.05572      9.05956        -0.002108     -0.000000     -0.002769
     12.59278      2.05572      5.16712         0.001145     -0.000000     -0.001577
     15.24996     -0.00000      0.54710        -0.001875     -0.000000     -0.000968
      2.66254      2.05572      8.15339        -0.001982     -0.000000     -0.000705
     16.94029      2.05572      2.85500         0.000363      0.000000      0.001396
     15.99432      2.05572      7.16654         0.003743      0.000000      0.001608
     14.85438      0.00000      4.17312        -0.000903      0.000000      0.001708
      2.84994      2.05572      3.10447         0.002957      0.000000      0.000621
      2.86912      0.00000      5.84921         0.001164      0.000000      0.000391
      5.50246      2.05572      4.82290         0.000181     -0.000000     -0.000881
      8.15324      2.05572      6.92641         0.003945      0.000000      0.003155
      7.09403      0.00000      3.19082        -0.004594     -0.000000     -0.000441
      5.81350      0.00000      8.93746        -0.001426     -0.000000     -0.000709
      3.29903      0.00000      0.83554        -0.001501      0.000000      0.000732
      8.99330      2.05572      0.60237         0.001062     -0.000000     -0.001872
     10.32486      0.00000      6.12024        -0.003551     -0.000000     -0.001529
 -----------------------------------------------------------------------------------
    total drift:                               -0.006035      0.000043     -0.003232
```

At a misfit of -1.5% the points were:

```
point 1
DAV:  12    -0.118989896802E+04    0.43400E-06   -0.66477E-06 22344   0.203E-02
   1 F= -.11898990E+04 E0= -.11898990E+04  d E =0.000000E+00
  in kB      -2.31418    10.94630    10.62731     0.00000     0.00000    -1.29476
  largest force 58.8 meV/Å
point 2
DAV:  13    -0.118990310050E+04   -0.48232E-06   -0.13287E-06 20424   0.146E-02
   1 F= -.11899031E+04 E0= -.11899031E+04  d E =0.000000E+00
  in kB      -0.28432    12.45258    12.03405     0.00000     0.00000    -2.27147
  largest force 26.9 meV/Å
point 3
DAV:   9    -0.118990379919E+04   -0.87038E-06   -0.60140E-06 26592   0.233E-02
   1 F= -.11899038E+04 E0= -.11899038E+04  d E =0.000000E+00
  in kB      -0.47357    12.21658    11.93964     0.00000     0.00000    -2.02002
  largest force 6.0 meV/Å
```

The last point's cell, positions and forces are:

```
  volume of cell :      725.33
      direct lattice vectors                 reciprocal lattice vectors
     0.000000006  4.175018300  0.000000001     0.029157760  0.239519908  0.004364001
    -1.516328897 -0.000000000 10.131243021    -0.000323556 -0.000000000  0.098656145
    17.139680545 -2.087509175  0.056211918     0.058315520 -0.000000000  0.008728002

 POSITION                                       TOTAL-FORCE (eV/Angst)
 -----------------------------------------------------------------------------------
     11.75665      2.08751      9.16581         0.000330     -0.000000     -0.001222
     10.91593     -0.00000      2.18852        -0.001459      0.000000      0.003427
      0.35840      2.08751      5.43898        -0.001943      0.000000      0.000369
     13.28025     -0.00000      7.38952        -0.000155      0.000000     -0.000410
     13.12893      2.08751      2.16717        -0.004268      0.000000     -0.000337
      9.38700      2.08751      3.84973        -0.001363      0.000000      0.002245
      9.32352     -0.00000      9.21498         0.005683     -0.000000      0.002009
      5.72273      2.08751      1.14958         0.002372     -0.000000     -0.000430
     -0.34301      2.08751      9.12076         0.001954     -0.000000     -0.003114
     12.38932      2.08751      5.21827        -0.001020      0.000000      0.001030
     15.05277     -0.00000      0.52185         0.001214     -0.000000     -0.002044
      2.63253      2.08751      8.20639         0.000146     -0.000000      0.000462
     16.67398      2.08751      2.85694        -0.002124      0.000000     -0.001116
     15.74746      2.08751      7.16572        -0.003221      0.000000      0.000515
     14.60686     -0.00000      4.18387        -0.001024      0.000000     -0.000565
      2.77636      2.08751      3.08286         0.004838     -0.000000      0.000186
      2.84384     -0.00000      5.91769        -0.000893      0.000000     -0.002648
      5.42541      2.08751      4.80714         0.001475     -0.000000      0.000881
      7.99303      2.08751      7.02782        -0.002254      0.000000      0.004247
      6.99179     -0.00000      3.17435         0.001215     -0.000000     -0.000874
      5.70722     -0.00000      9.08937         0.003233     -0.000000     -0.001188
      3.21626     -0.00000      0.82580         0.000186      0.000000     -0.004105
      8.89169      2.08751      0.58949        -0.000927      0.000000      0.000505
     10.12101     -0.00000      6.18284        -0.001996      0.000000      0.002178
 -----------------------------------------------------------------------------------
    total drift:                               -0.000081     -0.000391      0.000039
```

At a misfit of +1.5% the points were:

```
point 1
DAV:  12    -0.118990316549E+04    0.14347E-06   -0.69116E-06 22608   0.222E-02
   1 F= -.11899032E+04 E0= -.11899032E+04  d E =0.000000E+00
  in kB       0.96910   -11.94817   -10.59374    -0.00000    -0.00000     0.76258
  largest force 72.0 meV/Å
point 2
DAV:  14    -0.118990758655E+04   -0.11633E-05   -0.29751E-06 20850   0.175E-02
   1 F= -.11899076E+04 E0= -.11899076E+04  d E =0.000000E+00
  in kB      -1.65225   -13.16747   -11.65272    -0.00000    -0.00000     2.35300
  largest force 46.8 meV/Å
point 3
DAV:  11    -0.118991063969E+04   -0.94633E-06   -0.11026E-05 32110   0.285E-02
   1 F= -.11899106E+04 E0= -.11899106E+04  d E =0.000000E+00
  in kB      -1.34676   -13.20642   -11.69625    -0.00000    -0.00000     1.47522
  largest force 16.4 meV/Å
point 4
DAV:  12    -0.118990997093E+04   -0.77266E-06   -0.24297E-06 20784   0.189E-02
   1 F= -.11899100E+04 E0= -.11899100E+04  d E =0.000000E+00
  in kB      -0.69651   -12.81852   -11.41542    -0.00000    -0.00000     1.38214
  largest force 13.8 meV/Å
point 5
DAV:   9    -0.118991077983E+04   -0.11744E-05   -0.11058E-05 27660   0.301E-02
   1 F= -.11899108E+04 E0= -.11899108E+04  d E =0.000000E+00
  in kB      -0.94400   -12.90469   -11.47610    -0.00000    -0.00000     1.51542
  largest force 4.8 meV/Å
```

The last point's cell, positions and forces are:

```
  volume of cell :      747.75
      direct lattice vectors                 reciprocal lattice vectors
     0.000000006  4.302176300  0.000000001     0.030036864  0.232440498  0.004467847
    -1.553082334  0.000000000 10.441207758     0.000440213 -0.000000000  0.095839841
    16.657592789 -2.151088175 -0.076511924     0.060073727 -0.000000000  0.008935695

 POSITION                                       TOTAL-FORCE (eV/Angst)
 -----------------------------------------------------------------------------------
     11.39744      2.15109      9.40365        -0.000114      0.000000     -0.001073
     10.59227     -0.00000      2.20679         0.000007      0.000000     -0.000296
      0.34979      2.15109      5.56549         0.000826     -0.000000     -0.000159
     12.82012     -0.00000      7.53831         0.000337      0.000000     -0.002565
     12.74672      2.15109      2.16092         0.001855     -0.000000      0.000994
      9.08829      2.15109      3.90073         0.000144      0.000000     -0.001120
      9.00454     -0.00000      9.45559        -0.001246      0.000000     -0.002341
      5.50798      2.15109      1.13374        -0.001027      0.000000     -0.000555
     -0.38231      2.15109      9.23875        -0.001809      0.000000      0.001026
     11.96975      2.15109      5.32953        -0.002483      0.000000     -0.001508
     14.66795     -0.00000      0.49186         0.002857     -0.000000      0.000569
      2.58600      2.15109      8.30229        -0.000373     -0.000000      0.003107
     16.15405      2.15109      2.87056         0.002413     -0.000000     -0.001332
     15.26075      2.15109      7.16581         0.000307     -0.000000      0.000622
     14.11368     -0.00000      4.21596         0.002467     -0.000000     -0.000363
      2.65282      2.15109      3.05985         0.002075     -0.000000      0.003018
      2.81220     -0.00000      6.05308         0.001778     -0.000000      0.001717
      5.30096      2.15109      4.81175         0.000137     -0.000000      0.000414
      7.65072      2.15109      7.26467        -0.002690      0.000000      0.000619
      6.77673     -0.00000      3.13982         0.000436     -0.000000     -0.002215
      5.47460     -0.00000      9.40190        -0.001521      0.000000      0.000539
      3.01575     -0.00000      0.81739        -0.004656      0.000000      0.001115
      8.66385      2.15109      0.56965        -0.001664      0.000000     -0.001003
      9.69723     -0.00000      6.32073         0.001946     -0.000000      0.000792
 -----------------------------------------------------------------------------------
    total drift:                               -0.000766     -0.000157     -0.006392
```

At a misfit of +3.0% the points were:

```
point 1
DAV:  14    -0.118965484887E+04   -0.57155E-06   -0.86410E-06 18640   0.162E-02
   1 F= -.11896548E+04 E0= -.11896548E+04  d E =0.000000E+00
  in kB       2.51515   -21.53614   -18.65071    -0.00000    -0.00000     1.24441
  largest force 129.0 meV/Å
point 2
DAV:  16    -0.118967403295E+04   -0.10732E-05   -0.36314E-06 20650   0.170E-02
   1 F= -.11896740E+04 E0= -.11896740E+04  d E =0.000000E+00
  in kB      -2.36899   -23.84379   -20.08047    -0.00000    -0.00000     4.57906
  largest force 92.2 meV/Å
point 3
DAV:  14    -0.118968327998E+04   -0.59533E-06   -0.32543E-06 21540   0.173E-02
   1 F= -.11896833E+04 E0= -.11896833E+04  d E =0.000000E+00
  in kB      -1.83370   -23.97365   -20.24070    -0.00000    -0.00000     2.62007
  largest force 43.4 meV/Å
point 4
DAV:  13    -0.118968450359E+04   -0.61130E-06   -0.20902E-06 19680   0.165E-02
   1 F= -.11896845E+04 E0= -.11896845E+04  d E =0.000000E+00
  in kB      -0.86037   -23.13229   -19.76128    -0.00000    -0.00000     2.64498
  largest force 22.4 meV/Å
point 5
DAV:  10    -0.118968536058E+04   -0.83229E-06   -0.43354E-06 21230   0.241E-02
   1 F= -.11896854E+04 E0= -.11896854E+04  d E =0.000000E+00
  in kB      -1.14950   -23.27664   -19.81794    -0.00000    -0.00000     2.87377
  largest force 12.1 meV/Å
point 6
DAV:   9    -0.118968535912E+04    0.31498E-07   -0.94030E-06 28780   0.246E-02
   1 F= -.11896854E+04 E0= -.11896854E+04  d E =0.000000E+00
  in kB      -1.25214   -23.39564   -19.89600    -0.00000    -0.00000     2.84545
  largest force 11.6 meV/Å
point 7
DAV:   8    -0.118968548788E+04   -0.53223E-06   -0.76037E-06 22890   0.265E-02
   1 F= -.11896855E+04 E0= -.11896855E+04  d E =0.000000E+00
  in kB      -1.26659   -23.44036   -19.94004    -0.00000    -0.00000     2.76983
  largest force 5.6 meV/Å
```

The last point's cell, positions and forces are:

```
  volume of cell :      757.62
      direct lattice vectors                 reciprocal lattice vectors
     0.000000000  4.365755200  0.000000000     0.030529664  0.229055445  0.004528399
    -1.571693899  0.000000000 10.596082848     0.000837012 -0.000000000  0.094498650
    16.399059281 -2.182877600 -0.145252906     0.061059327 -0.000000000  0.009056797

 POSITION                                       TOTAL-FORCE (eV/Angst)
 -----------------------------------------------------------------------------------
     11.21050      2.18288      9.51994         0.002793      0.000000      0.000842
     10.41783      0.00000      2.21278        -0.001776     -0.000000      0.001851
      0.35174      2.18288      5.62564        -0.001291     -0.000000      0.000047
     12.58548      0.00000      7.61032        -0.000543     -0.000000     -0.001750
     12.54256      2.18288      2.15042         0.000567      0.000000     -0.000186
      8.91488      2.18288      3.91642         0.000044      0.000000      0.000512
      8.83428      0.00000      9.57605        -0.002129     -0.000000      0.001402
      5.38263      2.18288      1.12173        -0.000266      0.000000      0.002131
     -0.38945      2.18288      9.29893        -0.000364     -0.000000     -0.000252
     11.74008      2.18288      5.38374         0.001342      0.000000      0.000450
     14.47067      0.00000      0.47996        -0.000820      0.000000      0.005568
      2.57368      2.18288      8.33729        -0.002035     -0.000000     -0.004010
     15.88389      2.18288      2.88094        -0.002246     -0.000000     -0.004309
     15.00957      2.18288      7.16455         0.002176      0.000000     -0.002134
     13.85094     -0.00000      4.23433         0.000727     -0.000000     -0.001327
      2.58424      2.18288      3.05558         0.001106      0.000000     -0.001810
      2.80229      0.00000      6.11237         0.000217      0.000000      0.000575
      5.23494      2.18288      4.81798         0.000304      0.000000      0.000299
      7.45972      2.18288      7.38952         0.001235      0.000000      0.000259
      6.65325      0.00000      3.11544        -0.002168     -0.000000      0.000014
      5.34327      0.00000      9.55413         0.000291     -0.000000     -0.000619
      2.89399      0.00000      0.82149         0.002806      0.000000      0.000026
      8.53346      2.18288      0.55715         0.000826      0.000000      0.000119
      9.46888      0.00000      6.39174        -0.000796      0.000000      0.002301
 -----------------------------------------------------------------------------------
    total drift:                                0.001077     -0.000480      0.007091
```

The stress that the unstrained cell keeps does work on any strain, which would favour one sign. So the strain energy is the energy less V₀ σ₀:ε, where ε is the whole strain of the relaxed cell. Together, the points are:

| misfit (%) | energy (meV/atom) | strain energy (meV/atom) | from the elastic tensor (meV/atom) | mean tension in the plane (GPa) | strain along the normal (%) | space group |
| --- | --- | --- | --- | --- | --- | --- |
| -3.0 | 15.38 | 15.42 | 14.06 | -2.795 | 2.90 | Cm |
| -1.5 | 3.68 | 3.70 | 3.52 | -1.323 | 1.44 | Cm |
| 0.0 | 0.00 | 0.00 | 0.00 | 0.000 | 0.00 | Cm |
| 1.5 | 3.39 | 3.37 | 3.52 | 1.134 | -1.51 | Cm |
| 3.0 | 12.78 | 12.73 | 14.06 | 2.094 | -3.10 | Cm |

The elastic tensor gives this plane a biaxial modulus M of 81.5 GPa, an energy of M e² per volume, and a strain along the normal of -0.98 e. The strain energies depart from that as the response stops being linear.

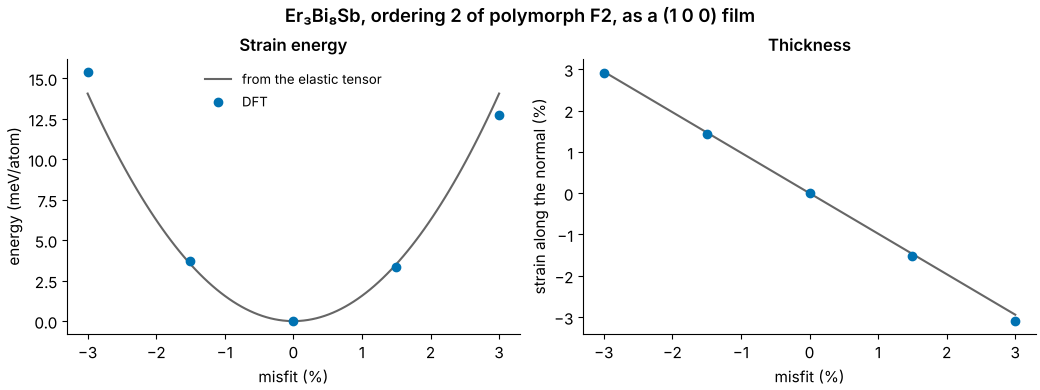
The strain energy of ordering 2 of polymorph F2 when its (1 0 0) plane is stretched or squeezed equally in all directions (left), and its strain along the normal (right). The grey lines are what the elastic tensor predicts.

### The polymorph's average

This polymorph has several orderings. The values are means over 2 of them, weighted by their shares at 300 K: ordering 1, F2-20, 24 atoms in Cm, standing for 65% of the weight; ordering 2, F2-1, 24 atoms in Cm, standing for 33% of the weight. Those shares are scaled to add to one, so the other orderings are not covered, and a mean's error bar is the same mean of their bars.

| ordering | share | K (GPa) | K′ |
| --- | --- | --- | --- |
| 1 | 0.653 | 45.4 | 6.28 |
| 2 | 0.328 | 45.5 | 6.31 |
| mean |  | 45.4 ± 0.1 | 6.29 ± 0.09 |
| spread |  | 0.0 | 0.02 |

### How far to trust it

The error bars are those of the fits, and leave out the functional's error and the effect of temperature. These runs follow this polymorph alone, in its own cell and symmetry, so they would miss most transitions.

## Ideal strength of Er3Bi8Sb, polymorph F2

The ideal strength is the highest stress that a perfect crystal bears before it gives way. A real one fails at its flaws far sooner, but the ideal strength sets the limit, and shows which bonds go first and whether shear or tension is the easier way to fail.

This polymorph has several orderings, and the values are for one of them: ordering 1, F2-20, 24 atoms in Cm, standing for 65% of the weight at 300 K.

The settings and the unstrained structure are those of the elastic constants: VASP with plane waves up to 600 eV and r²SCAN+rVV10, in a cell of 24 atoms with a 10×4×3 k-mesh. In this calculation the cell at rest has no gap, so every cell's levels are filled by linear tetrahedra, whether or not its distortion opens one. There is no spin polarisation or spin–orbit coupling. The 4f electrons of Er are frozen in the core, as in the trivalent ion, so any moment of theirs, its coupling to strain and any change of valence are left out. A load is applied in steps, each to the last one's relaxed cell. One strain is imposed, and the other five and the atoms relax until those stresses match the unstrained cell's, to forces under 10 meV/Å, or 20 after eight points. A relaxation starts from a guess in the open learned potential PET-OMat, where that stays near the start. That guess could break a bond too soon, so where the stress falls by over 3% straight after its highest, the step is done again without it. A load ends once its stress has fallen by about 2% from its highest, or after twelve steps, or at a step that doesn't settle. So only the first peak is found, which may be a slip or a change of structure rather than a fracture. The first pull is across the most widely spaced planes. The shear slides the most widely spaced planes along their shortest repeat, in one sense only. The cell keeps whatever symmetry the load leaves it, so a weaker way of failing that breaks that symmetry, or needs a larger cell, would be missed. The numbers of k-points and of points in the Fourier grids stay as they were, so along a stretch the k-mesh gets finer and the grids coarser.

For each point the listings have VASP's last cycle, its energy in eV and its stress, and then the largest force. The stress is in kbar, in the order xx, yy, zz, xy, yz, zx, and is positive in compression. In the tables it is multiplied by −0.1 and resolved on the load. It is the true stress, and the strain is the engineering one. Normal stresses first have the finite basis's offset taken off, which is 0.102 GPa, with tension positive, times the unstrained volume over the cell's own. The unstrained cell keeps a stress of -0.026 -0.024 -0.023 0.000 0.000 0.000 GPa, with tension positive and in the order xx, yy, zz, yz, xz, xy. Indices are the conventional cell's, and Cartesian directions refer to the frame that has x along a and y along b. The unstrained cell's last point was:

```
DAV:  14    -0.118995586740E+04   -0.13570E-07   -0.75190E-08 14868   0.449E-03
   1 F= -.11899559E+04 E0= -.11899559E+04  d E =0.000000E+00
  in kB      -0.76368    -0.78395    -0.79129    -0.00000    -0.00000     0.00280
```

### The pull across (1 0 0)

In Cartesian axes the pull is along (0.99, 0.00, 0.15). Each step adds a strain of 3% to the last cell. Step 4, where the stress falls, started without a guess.

Step 1:

```
point 1
DAV:  12    -0.118985734602E+04    0.28871E-06   -0.76123E-06 21960   0.223E-02
   1 F= -.11898573E+04 E0= -.11898573E+04  d E =0.000000E+00
  in kB     -13.14615     2.11321     0.85315     0.00000     0.00000    -1.63856
  largest force 49.7 meV/Å
point 2
DAV:  12    -0.118986278445E+04   -0.50819E-06   -0.13859E-06 20184   0.160E-02
   1 F= -.11898628E+04 E0= -.11898628E+04  d E =0.000000E+00
  in kB     -14.30749    -1.64690    -1.45070     0.00000     0.00000    -2.44166
  largest force 26.6 meV/Å
point 3
DAV:  10    -0.118986362616E+04   -0.95657E-07   -0.11129E-05 35076   0.264E-02
   1 F= -.11898636E+04 E0= -.11898636E+04  d E =0.000000E+00
  in kB     -14.27039    -1.00090    -1.16316     0.00000     0.00000    -1.97305
  largest force 5.7 meV/Å
point 4
DAV:   9    -0.118986358313E+04   -0.24222E-07   -0.33331E-06 21492   0.223E-02
   1 F= -.11898636E+04 E0= -.11898636E+04  d E =0.000000E+00
  in kB     -14.20079    -0.64348    -1.10897     0.00000     0.00000    -2.03933
  largest force 5.6 meV/Å
```

The last point's cell, positions and forces are:

```
  volume of cell :      747.18
      direct lattice vectors                 reciprocal lattice vectors
     0.000000006  4.190999238  0.000000001     0.028728160  0.238606581  0.004349928
    -1.551021302 -0.000000000 10.243384411    -0.000367769 -0.000000000  0.097568298
    17.394597811 -2.095499644  0.065566273     0.057456320 -0.000000000  0.008699857

 POSITION                                       TOTAL-FORCE (eV/Angst)
 -----------------------------------------------------------------------------------
     11.04358     -0.00000      2.20958        -0.003688      0.000000      0.000385
      7.05628     -0.00000      3.28521        -0.001473      0.000000      0.002576
      0.33772      2.09550      5.46581         0.002364     -0.000000      0.002581
     13.52509     -0.00000      7.40996         0.000854     -0.000000      0.001807
     13.28941      2.09550      2.19853        -0.001942      0.000000     -0.002127
      9.46602      2.09550      3.89131         0.001399     -0.000000     -0.002505
      9.28645     -0.00000      9.31149         0.000042      0.000000     -0.001316
      5.84976      2.09550      1.28206        -0.000359      0.000000      0.000190
     -0.31468      2.09550      9.17886         0.000850     -0.000000     -0.000392
     12.54289      2.09550      5.26279         0.001764     -0.000000      0.001045
     15.20289     -0.00000      0.47024        -0.001161      0.000000     -0.000423
      2.65692      2.09550      8.26412         0.001098     -0.000000     -0.001355
     16.86355      2.09550      2.95457        -0.002126      0.000000     -0.001305
     15.99973      2.09550      7.24064        -0.002419      0.000000      0.002782
     11.85728      2.09550      9.20161         0.000209     -0.000000     -0.000899
     14.80382     -0.00000      4.22181        -0.002322      0.000000     -0.001185
      2.83512      2.09550      3.09233        -0.000388      0.000000     -0.000735
      2.84359     -0.00000      5.96992        -0.001344      0.000000     -0.000949
      5.49235      2.09550      4.84554         0.001046     -0.000000     -0.004056
      8.10367      2.09550      7.07399         0.001562     -0.000000      0.002272
      5.75815     -0.00000      9.27977         0.002602     -0.000000      0.005006
      3.32023     -0.00000      0.84830         0.002001     -0.000000      0.001455
      8.98139      2.09550      0.63470         0.002329     -0.000000     -0.001345
     10.26209     -0.00000      6.26787        -0.000897      0.000000     -0.001509
 -----------------------------------------------------------------------------------
    total drift:                                0.007650     -0.000136      0.006513
```

Step 2:

```
point 1
DAV:  14    -0.118958093835E+04   -0.51044E-06   -0.93601E-06 18720   0.153E-02
   1 F= -.11895809E+04 E0= -.11895809E+04  d E =0.000000E+00
  in kB     -25.03441     2.31198     0.88362     0.00000     0.00000    -3.32016
  largest force 55.9 meV/Å
point 2
DAV:  13    -0.118958748265E+04   -0.31936E-06   -0.13354E-06 18870   0.162E-02
   1 F= -.11895875E+04 E0= -.11895875E+04  d E =0.000000E+00
  in kB     -25.95233    -1.61412    -1.75236     0.00000     0.00000    -4.14424
  largest force 49.5 meV/Å
point 3
DAV:  11    -0.118958873507E+04   -0.56177E-06   -0.26988E-06 21040   0.199E-02
   1 F= -.11895887E+04 E0= -.11895887E+04  d E =0.000000E+00
  in kB     -26.04227    -0.88958    -1.51435     0.00000     0.00000    -3.80631
  largest force 10.3 meV/Å
point 4
DAV:   9    -0.118958871273E+04   -0.57552E-06   -0.43442E-06 20690   0.223E-02
   1 F= -.11895887E+04 E0= -.11895887E+04  d E =0.000000E+00
  in kB     -25.93320    -0.69671    -1.28412     0.00000     0.00000    -3.80034
  largest force 6.7 meV/Å
```

The last point's cell, positions and forces are:

```
  volume of cell :      759.87
      direct lattice vectors                 reciprocal lattice vectors
     0.000000006  4.160403712  0.000000001     0.027888485  0.240361289  0.004243533
    -1.550108414 -0.000000000 10.187307590    -0.000788728 -0.000000000  0.098041350
    17.906626777 -2.080201881  0.144056199     0.055776970 -0.000000000  0.008487066

 POSITION                                       TOTAL-FORCE (eV/Angst)
 -----------------------------------------------------------------------------------
     11.37317     -0.00000      2.24076        -0.001828      0.000000      0.001490
      7.28362     -0.00000      3.33163        -0.003948      0.000000      0.000517
      0.32339      2.08020      5.43749         0.001338     -0.000000     -0.000566
     13.96969     -0.00000      7.45084         0.000108     -0.000000      0.001005
     13.65370      2.08020      2.26060        -0.000639      0.000000     -0.000793
      9.77855      2.08020      3.92131        -0.000822      0.000000      0.000680
      9.57884     -0.00000      9.30216         0.001217     -0.000000      0.000414
      6.07927      2.08020      1.30133        -0.000169      0.000000     -0.000063
     -0.25749      2.08020      9.15493         0.000869     -0.000000     -0.001283
     12.95239      2.08020      5.30641        -0.001229      0.000000      0.001124
     15.57679     -0.00000      0.52738         0.000186     -0.000000     -0.001066
      2.69834      2.08020      8.21288        -0.000324      0.000000     -0.001370
     17.32459      2.08020      3.02016        -0.002398      0.000000      0.001187
     16.49671      2.08020      7.32409        -0.000362      0.000000      0.002264
     12.22189      2.08020      9.20937         0.003021     -0.000000     -0.000184
     15.25188     -0.00000      4.28572        -0.000961      0.000000     -0.000322
      3.01237      2.08020      3.08709         0.003696     -0.000000     -0.001330
      2.86026     -0.00000      5.91338        -0.000206      0.000000     -0.001640
      5.66212      2.08020      4.84153         0.002517     -0.000000     -0.001246
      8.43158      2.08020      7.03448         0.003026     -0.000000      0.001615
      6.01962     -0.00000      9.25209         0.001206     -0.000000      0.000932
      3.53779     -0.00000      0.84449        -0.004554      0.000000     -0.004858
      9.23780      2.08020      0.67270         0.001091     -0.000000      0.001235
     10.63261     -0.00000      6.29230        -0.000837      0.000000      0.002257
 -----------------------------------------------------------------------------------
    total drift:                               -0.001109     -0.000004     -0.000597
```

Step 3:

```
point 1
DAV:  14    -0.118916087996E+04   -0.40042E-06   -0.10793E-05 19100   0.201E-02
   1 F= -.11891609E+04 E0= -.11891609E+04  d E =0.000000E+00
  in kB     -31.46970     0.75464     0.05800     0.00000     0.00000    -4.92940
  largest force 138.0 meV/Å
point 2
DAV:  14    -0.118917261968E+04   -0.99817E-06   -0.86499E-06 21890   0.259E-02
   1 F= -.11891726E+04 E0= -.11891726E+04  d E =0.000000E+00
  in kB     -33.02885    -0.84775    -1.89828     0.00000     0.00000    -4.96551
  largest force 42.2 meV/Å
point 3
DAV:  12    -0.118917717731E+04   -0.35231E-06   -0.91504E-06 23340   0.249E-02
   1 F= -.11891772E+04 E0= -.11891772E+04  d E =0.000000E+00
  in kB     -31.47344    -1.36925    -1.70472     0.00000     0.00000    -4.84941
  largest force 21.3 meV/Å
point 4
DAV:  13    -0.118918031190E+04   -0.83855E-06   -0.37087E-06 21400   0.196E-02
   1 F= -.11891803E+04 E0= -.11891803E+04  d E =0.000000E+00
  in kB     -30.25804    -0.94677    -1.29080     0.00000     0.00000    -4.52316
  largest force 21.4 meV/Å
point 5
DAV:  16    -0.118918114063E+04   -0.75224E-06   -0.19643E-06 21020   0.162E-02
   1 F= -.11891811E+04 E0= -.11891811E+04  d E =0.000000E+00
  in kB     -26.90806    -0.48525    -0.56748     0.00000     0.00000    -3.71883
  largest force 31.6 meV/Å
point 6
DAV:  13    -0.118918266270E+04   -0.92418E-06   -0.18421E-06 20370   0.167E-02
   1 F= -.11891827E+04 E0= -.11891827E+04  d E =0.000000E+00
  in kB     -27.98512    -0.54342    -1.09983     0.00000     0.00000    -4.04416
  largest force 10.0 meV/Å
point 7
DAV:  12    -0.118918252797E+04   -0.23517E-06   -0.36261E-06 21890   0.255E-02
   1 F= -.11891825E+04 E0= -.11891825E+04  d E =0.000000E+00
  in kB     -28.79398    -0.75284    -1.37341     0.00000     0.00000    -4.17259
  largest force 9.5 meV/Å
point 8
DAV:  11    -0.118918284051E+04   -0.58612E-06   -0.88404E-06 30520   0.250E-02
   1 F= -.11891828E+04 E0= -.11891828E+04  d E =0.000000E+00
  in kB     -28.20365    -0.68377    -1.30621     0.00000     0.00000    -4.08051
  largest force 5.9 meV/Å
point 9
DAV:  10    -0.118918260570E+04   -0.21388E-06   -0.39053E-06 21130   0.214E-02
   1 F= -.11891826E+04 E0= -.11891826E+04  d E =0.000000E+00
  in kB     -28.55035    -0.92827    -1.63040     0.00000     0.00000    -4.12669
  largest force 14.1 meV/Å
```

The last point's cell, positions and forces are:

```
  volume of cell :      781.74
      direct lattice vectors                 reciprocal lattice vectors
     0.000000006  4.150211417  0.000000001     0.027043250  0.240951580  0.004349640
    -1.638609668  0.000000000 10.187816554    -0.000372966 -0.000000000  0.098096471
    18.477602607 -2.075105733  0.070252405     0.054086500 -0.000000000  0.008699279

 POSITION                                       TOTAL-FORCE (eV/Angst)
 -----------------------------------------------------------------------------------
     11.71830     -0.00000      2.25335         0.008730     -0.000000      0.011034
      7.59100     -0.00000      3.30467         0.003839     -0.000000     -0.007541
      0.05732      2.07511      5.50861         0.004408     -0.000000     -0.007172
     14.30945     -0.00000      7.51555        -0.001576      0.000000     -0.007016
     14.01472      2.07511      2.29084        -0.000517      0.000000     -0.003715
     10.12942      2.07511      3.93994        -0.003688      0.000000     -0.005378
      9.90708     -0.00000      9.30404        -0.005096      0.000000     -0.003596
      6.46803      2.07511      1.21830         0.005895     -0.000000      0.007636
     -0.22065      2.07511      9.14336         0.000001      0.000000     -0.001195
     13.30858      2.07511      5.35026         0.003028     -0.000000      0.003972
     15.98826     -0.00000      0.59555        -0.002874      0.000000      0.003294
      2.62718      2.07511      7.90659         0.001455     -0.000000     -0.005680
     17.65193      2.07511      3.01432         0.002074     -0.000000      0.002815
     16.88310      2.07511      7.38394        -0.012313      0.000000      0.005731
     12.54611      2.07511      9.25183        -0.003149      0.000000      0.001797
     15.57004     -0.00000      4.32776         0.001565     -0.000000      0.003122
      3.35540      2.07511      2.83214         0.008888     -0.000000      0.003655
      2.62372     -0.00000      5.62361         0.001615     -0.000000     -0.004323
      5.88195      2.07511      4.69317         0.001758     -0.000000      0.005877
      8.75175      2.07511      7.01970        -0.000146      0.000000      0.000892
      6.34324     -0.00000      9.19819        -0.003568      0.000000     -0.004444
      3.97009     -0.00000      0.63111        -0.009061      0.000000     -0.002924
      9.62448      2.07511      0.65429         0.000230     -0.000000      0.002547
     10.95907     -0.00000      6.31492        -0.001497      0.000000      0.000615
 -----------------------------------------------------------------------------------
    total drift:                                0.008376     -0.000145     -0.006659
```

Step 4:

```
point 1
DAV:  16    -0.118862140587E+04   -0.20375E-06   -0.34394E-06 18170   0.201E-02
   1 F= -.11886214E+04 E0= -.11886214E+04  d E =0.000000E+00
  in kB     -47.89230   -10.62457   -10.25242     0.00000     0.00000    -5.30953
  largest force 317.1 meV/Å
point 2
DAV:  17    -0.118874591339E+04   -0.76607E-06   -0.13705E-06 19520   0.126E-02
   1 F= -.11887459E+04 E0= -.11887459E+04  d E =0.000000E+00
  in kB     -33.58765    -0.88619    -1.06535     0.00000     0.00000    -5.68888
  largest force 100.5 meV/Å
point 3
DAV:  16    -0.118879135445E+04   -0.97620E-06   -0.21593E-06 20490   0.155E-02
   1 F= -.11887914E+04 E0= -.11887914E+04  d E =0.000000E+00
  in kB     -28.51792    -0.20093    -0.17875     0.00000     0.00000    -4.29295
  largest force 54.2 meV/Å
point 4
DAV:  16    -0.118882060975E+04   -0.81451E-06   -0.23737E-06 20290   0.148E-02
   1 F= -.11888206E+04 E0= -.11888206E+04  d E =0.000000E+00
  in kB     -24.45432    -0.73452    -1.02296     0.00000     0.00000    -3.81831
  largest force 58.4 meV/Å
point 5
DAV:  16    -0.118882330701E+04   -0.10761E-05   -0.23748E-06 20380   0.185E-02
   1 F= -.11888233E+04 E0= -.11888233E+04  d E =0.000000E+00
  in kB     -21.15989    -0.15830    -1.06352     0.00000     0.00000    -2.52817
  largest force 106.9 meV/Å
point 6
DAV:  14    -0.118883171085E+04   -0.70356E-06   -0.20435E-06 20080   0.165E-02
   1 F= -.11888317E+04 E0= -.11888317E+04  d E =0.000000E+00
  in kB     -21.64617    -0.82058    -1.27019     0.00000     0.00000    -2.98874
  largest force 58.1 meV/Å
point 7
DAV:  12    -0.118883208075E+04   -0.81258E-06   -0.99811E-06 26290   0.314E-02
   1 F= -.11888321E+04 E0= -.11888321E+04  d E =0.000000E+00
  in kB     -22.59909    -1.13026    -1.56530     0.00000     0.00000    -3.33788
  largest force 49.2 meV/Å
point 8
DAV:  11    -0.118883380795E+04   -0.81338E-06   -0.63788E-06 24530   0.277E-02
   1 F= -.11888338E+04 E0= -.11888338E+04  d E =0.000000E+00
  in kB     -22.57717    -0.63996    -1.03478     0.00000     0.00000    -3.17510
  largest force 10.8 meV/Å
point 9
DAV:  10    -0.118883402685E+04   -0.42201E-09   -0.50246E-06 23760   0.200E-02
   1 F= -.11888340E+04 E0= -.11888340E+04  d E =0.000000E+00
  in kB     -22.01819    -0.70046    -1.08717     0.00000     0.00000    -3.04811
  largest force 9.5 meV/Å
```

The last point's cell, positions and forces are:

```
  volume of cell :      804.61
      direct lattice vectors                 reciprocal lattice vectors
     0.000000000  4.140178291  0.000000000     0.026203131  0.241535492  0.004640552
    -1.803717823  0.000000000 10.184791218     0.000703949 -0.000000000  0.098310285
    19.105917904 -2.070089146 -0.136807501     0.052406261 -0.000000000  0.009281104

 POSITION                                       TOTAL-FORCE (eV/Angst)
 -----------------------------------------------------------------------------------
     12.09845      0.00000      2.15610        -0.001603      0.000000      0.002344
      8.04202      0.00000      3.12708        -0.003247     -0.000000      0.001577
     -0.36546      2.07009      5.63589         0.005914     -0.000000      0.005960
     14.60846      0.00000      7.48545         0.001326     -0.000000      0.000730
     14.37663      2.07009      2.20327         0.004194      0.000000     -0.000665
     10.51282      2.07009      3.83033        -0.004225     -0.000000     -0.003162
     10.22414      0.00000      9.19536         0.001749      0.000000     -0.002072
      6.92763      2.07009      1.05406        -0.001150     -0.000000      0.000922
     -0.23655      2.07009      9.16031         0.003870      0.000000     -0.003997
     13.63786      2.07009      5.29015         0.001244     -0.000000     -0.002239
     16.39662     -0.00000      0.57284         0.001261     -0.000000     -0.004326
      2.43860      2.07009      7.56147        -0.002078     -0.000000      0.004949
     17.93088      2.07009      2.90359         0.001568     -0.000000      0.001845
     17.22504      2.07009      7.39843         0.000848      0.000000      0.000309
     12.80998      2.07009      9.17140         0.000953      0.000000      0.000380
     15.84040     -0.00000      4.26062        -0.001751     -0.000000     -0.002546
      3.86622      2.07009      2.63478        -0.005553      0.000000      0.000760
      2.13518     -0.00000      5.32222         0.001061      0.000000     -0.001486
      6.32917      2.07009      4.51088        -0.008566      0.000000     -0.004061
      9.07161      2.07009      6.90850         0.003864      0.000000      0.001352
      6.63912     -0.00000      9.02220         0.000222      0.000000      0.001446
      4.42003     -0.00000      0.43251         0.001824      0.000000     -0.001948
     10.06784      2.07009      0.50448        -0.002550     -0.000000      0.002964
     11.27490     -0.00000      6.21964         0.000823      0.000000      0.000965
 -----------------------------------------------------------------------------------
    total drift:                               -0.009518     -0.000129     -0.000403
```

The table follows the longest of each kind of bond that the unstrained crystal has, which are the contacts within 1.2 times an atom's nearest distance and under 1 Å longer than the sum of the covalent radii. Together, the steps are:

| strain (%) | stress (GPa) | energy (meV/atom) | volume (Å³/atom) | space group | longest Bi–Bi (Å) | longest Bi–Er (Å) | longest Bi–Sb (Å) | longest Er–Sb (Å) |
| --- | --- | --- | --- | --- | --- | --- | --- | --- |
| 0.00 | -0.026 | 0.00 | 30.713 | Cm | 3.825 | 3.607 | 3.304 | 3.204 |
| 3.00 | 1.351 | 3.85 | 31.132 | Cm | 3.970 | 3.653 | 3.335 | 3.250 |
| 6.09 | 2.552 | 15.30 | 31.661 | Cm | 4.158 | 3.753 | 3.368 | 3.301 |
| 9.28 | 2.821 | 32.22 | 32.573 | Cm | 4.669 | 4.247 | 3.354 | 3.340 |
| 12.57 | 2.152 | 46.74 | 33.526 | Cm | 5.465 | 5.188 | 3.337 | 3.299 |

In the relaxed steps the other five stresses stay within 0.026 GPa of the unstrained cell's. The first step's rise in stress over its strain is 45.9 GPa, where the elastic tensor, calculated separately, gives 46.0 for a very small one. The work of a step is the mean of stress times volume at its two ends, times its logarithmic strain, summed over the components. Up to step 3 that comes to 31.2 meV per atom, against a rise in energy of 32.2.

The highest stress is 2.82 GPa, at step 3, so the peak lies at a strain between 6.1 and 12.6%. If the curve bends downwards, no step rises by more than the one before it, so the peak is at most 2 × 2.552 − 1.351 = 3.75 GPa. The strength is then 2.82 to 3.75 GPa. At step 4 the bond that has stretched most in proportion, which need not be the longest, is Bi–Er, from 3.38 Å at rest to 5.19.

### The pull along [0 0 −1]

In Cartesian axes the pull is along (-0.15, 0.00, 0.99). Each step adds a strain of 3% to the last cell. At step 5 the stress fell when the relaxation started from the guess, so that run is set aside, and from that step on the listings are of runs without one.

Step 1:

```
point 1
DAV:  12    -0.118985745599E+04    0.21144E-06   -0.63268E-06 22440   0.192E-02
   1 F= -.11898575E+04 E0= -.11898575E+04  d E =0.000000E+00
  in kB      -0.20668    -0.27776   -13.06453     0.00000    -0.00000     1.76499
  largest force 68.8 meV/Å
point 2
DAV:  13    -0.118986015428E+04   -0.10101E-05   -0.53576E-06 23424   0.232E-02
   1 F= -.11898602E+04 E0= -.11898602E+04  d E =0.000000E+00
  in kB      -1.68770    -0.80404   -13.49182     0.00000    -0.00000     2.05750
  largest force 50.9 meV/Å
point 3
DAV:  11    -0.118986333673E+04   -0.11466E-05   -0.10258E-05 25932   0.307E-02
   1 F= -.11898633E+04 E0= -.11898633E+04  d E =0.000000E+00
  in kB      -1.29464    -1.10529   -13.30936     0.00000    -0.00000     1.93665
  largest force 22.1 meV/Å
point 4
DAV:  10    -0.118986361021E+04   -0.83020E-06   -0.31422E-06 21948   0.217E-02
   1 F= -.11898636E+04 E0= -.11898636E+04  d E =0.000000E+00
  in kB      -0.89201    -0.63729   -13.09466     0.00000    -0.00000     1.88416
  largest force 11.5 meV/Å
point 5
DAV:  10    -0.118986372912E+04   -0.40745E-06   -0.19354E-06 19332   0.181E-02
   1 F= -.11898637E+04 E0= -.11898637E+04  d E =0.000000E+00
  in kB      -0.96521    -0.67422   -13.08448     0.00000    -0.00000     1.83440
  largest force 6.3 meV/Å
```

The last point's cell, positions and forces are:

```
  volume of cell :      745.71
      direct lattice vectors                 reciprocal lattice vectors
     0.000000000  4.195955924 -0.000000000     0.029895281  0.238324715  0.004443042
    -1.579246496  0.000000000 10.626057427     0.000461846  0.000000000  0.094176921
    16.737246495 -2.097977962 -0.082079895     0.059790562  0.000000000  0.008886084

 POSITION                                       TOTAL-FORCE (eV/Angst)
 -----------------------------------------------------------------------------------
     10.61570      0.00000      2.22446         0.002502      0.000000     -0.002331
      6.76935      0.00000      3.29824        -0.000447      0.000000      0.001082
      0.32036      2.09798      5.61700         0.000869      0.000000     -0.000224
     12.91708      0.00000      7.55718         0.002276      0.000000      0.000891
     12.81874      2.09798      2.16265         0.000294      0.000000      0.000198
      9.06606      2.09798      3.95334        -0.000558     -0.000000     -0.001898
      8.88223      0.00000      9.60710        -0.001751     -0.000000     -0.000298
      5.57532      2.09798      1.30691        -0.002428     -0.000000      0.000185
     -0.33617      2.09798      9.37834        -0.003264     -0.000000      0.001004
     11.97475      2.09798      5.36229        -0.000936     -0.000000     -0.001394
     14.71933      0.00000      0.39859         0.002782      0.000000      0.003234
      2.61552      2.09798      8.42468        -0.002114     -0.000000     -0.001004
     16.21908      2.09798      2.95200         0.001747      0.000000      0.001330
     15.35037      2.09798      7.27400         0.001834      0.000000      0.004555
     11.38462      2.09798      9.46567        -0.000821     -0.000000     -0.000712
     14.17281      0.00000      4.24467         0.000677      0.000000      0.000619
      2.65073      2.09798      3.11634         0.000277      0.000000      0.003460
      2.77828      0.00000      6.13586         0.003325      0.000000      0.000918
      5.27566      2.09798      4.91762        -0.001290     -0.000000     -0.001574
      7.60472      2.09798      7.40400         0.000921     -0.000000     -0.001416
      5.39998      0.00000      9.66970        -0.002300     -0.000000     -0.002419
      3.07676     -0.00000      0.85333         0.000972      0.000000      0.003452
      8.67925      2.09798      0.62752        -0.004434     -0.000000     -0.004416
      9.69882      0.00000      6.44508         0.001867     -0.000000     -0.003245
 -----------------------------------------------------------------------------------
    total drift:                                0.000643     -0.000027      0.002735
```

Step 2:

```
point 1
DAV:  14    -0.118961685554E+04   -0.53642E-06   -0.82344E-06 18860   0.152E-02
   1 F= -.11896169E+04 E0= -.11896169E+04  d E =0.000000E+00
  in kB      -0.37436    -0.38953   -22.10429     0.00000    -0.00000     2.91517
  largest force 79.9 meV/Å
point 2
DAV:  15    -0.118962546118E+04   -0.62341E-06   -0.45756E-06 20950   0.191E-02
   1 F= -.11896255E+04 E0= -.11896255E+04  d E =0.000000E+00
  in kB      -1.88564    -0.99308   -21.45419     0.00000    -0.00000     3.20435
  largest force 63.4 meV/Å
point 3
DAV:  12    -0.118962888618E+04   -0.11008E-05   -0.40616E-06 20430   0.235E-02
   1 F= -.11896289E+04 E0= -.11896289E+04  d E =0.000000E+00
  in kB      -1.48165    -0.85963   -21.01548     0.00000    -0.00000     3.28877
  largest force 18.8 meV/Å
point 4
DAV:  10    -0.118962892430E+04   -0.91080E-06   -0.10192E-05 22580   0.248E-02
   1 F= -.11896289E+04 E0= -.11896289E+04  d E =0.000000E+00
  in kB      -1.11520    -0.70902   -20.92499     0.00000    -0.00000     2.96071
  largest force 10.2 meV/Å
point 5
DAV:   9    -0.118962916122E+04    0.47406E-06   -0.81232E-06 27690   0.242E-02
   1 F= -.11896292E+04 E0= -.11896292E+04  d E =0.000000E+00
  in kB      -1.12215    -0.71454   -20.94591     0.00000    -0.00000     3.01053
  largest force 3.5 meV/Å
```

The last point's cell, positions and forces are:

```
  volume of cell :      753.22
      direct lattice vectors                 reciprocal lattice vectors
    -0.000000000  4.167341190 -0.000000000     0.030290158  0.239961154  0.004415785
    -1.596252406  0.000000000 10.949523803     0.000798012  0.000000000  0.091444509
    16.528038855 -2.083670595 -0.144235814     0.060580317  0.000000000  0.008831569

 POSITION                                       TOTAL-FORCE (eV/Angst)
 -----------------------------------------------------------------------------------
     10.48892      0.00000      2.24969         0.003074     -0.000000     -0.001740
      6.68655      0.00000      3.36861         0.000448     -0.000000     -0.000613
      0.30199      2.08367      5.74119         0.001197     -0.000000     -0.000240
     12.71517      0.00000      7.72849         0.001564     -0.000000     -0.001030
     12.69123      2.08367      2.16119         0.000079     -0.000000     -0.000174
      8.95407      2.08367      4.02105        -0.001046     -0.000000     -0.000877
      8.71749     -0.00000      9.88486        -0.002126     -0.000000     -0.000369
      5.47948      2.08367      1.38576        -0.002019      0.000000      0.002086
     -0.27344      2.08367      9.57192        -0.001853      0.000000      0.000715
     11.76777      2.08367      5.50076        -0.001039     -0.000000     -0.001258
     14.57308     -0.00000      0.34613        -0.000471      0.000000      0.000695
      2.64336      2.08367      8.53421         0.000542     -0.000000     -0.000093
     15.99888      2.08367      3.01829         0.000951     -0.000000     -0.000891
     15.15724      2.08367      7.40542        -0.000193      0.000000      0.002175
     11.23261      2.08367      9.71459        -0.002047     -0.000000     -0.002406
     13.95473      0.00000      4.31925         0.001379     -0.000000     -0.000550
      2.60472      2.08367      3.19804         0.000405      0.000000      0.002225
      2.74839      0.00000      6.24658        -0.000155      0.000000      0.001149
      5.22223      2.08367      5.02372        -0.000955     -0.000000     -0.002206
      7.39333      2.08367      7.69945        -0.001160      0.000000      0.000953
      5.23099      0.00000     10.03417         0.000308      0.000000      0.000631
      2.99118      0.00000      0.90859         0.001362      0.000000      0.000081
      8.57151      2.08367      0.64780         0.000043      0.000000      0.001145
      9.47312      0.00000      6.64073         0.001711      0.000000      0.000593
 -----------------------------------------------------------------------------------
    total drift:                               -0.000846      0.000099     -0.009550
```

Step 3:

```
point 1
DAV:  14    -0.118929408501E+04   -0.88848E-06   -0.10115E-05 18780   0.141E-02
   1 F= -.11892941E+04 E0= -.11892941E+04  d E =0.000000E+00
  in kB      -0.92544    -0.10943   -25.41172    -0.00000    -0.00000     3.22271
  largest force 66.9 meV/Å
point 2
DAV:  16    -0.118930202444E+04   -0.95773E-06   -0.22023E-06 18930   0.160E-02
   1 F= -.11893020E+04 E0= -.11893020E+04  d E =0.000000E+00
  in kB      -1.88113    -0.90444   -26.08973    -0.00000     0.00000     4.34905
  largest force 75.6 meV/Å
point 3
DAV:  14    -0.118930732214E+04   -0.35842E-06   -0.26282E-06 21230   0.155E-02
   1 F= -.11893073E+04 E0= -.11893073E+04  d E =0.000000E+00
  in kB      -1.36212    -1.06908   -25.33896     0.00000     0.00000     3.54697
  largest force 18.4 meV/Å
point 4
DAV:  11    -0.118930749605E+04   -0.10079E-05   -0.30520E-06 20650   0.201E-02
   1 F= -.11893075E+04 E0= -.11893075E+04  d E =0.000000E+00
  in kB      -1.28490    -0.54735   -25.43004    -0.00000     0.00000     3.77719
  largest force 15.6 meV/Å
point 5
DAV:   9    -0.118930778388E+04   -0.54845E-06   -0.87297E-06 22680   0.241E-02
   1 F= -.11893078E+04 E0= -.11893078E+04  d E =0.000000E+00
  in kB      -1.29710    -0.72359   -25.27055    -0.00000     0.00000     3.72546
  largest force 5.9 meV/Å
```

The last point's cell, positions and forces are:

```
  volume of cell :      759.86
      direct lattice vectors                 reciprocal lattice vectors
    -0.000000006  4.149289850 -0.000000001     0.030795163  0.241005096  0.004469810
    -1.637121958 -0.000000000 11.279099805     0.001352535  0.000000000  0.088855873
    16.272267278 -2.074644900 -0.247691041     0.061590327  0.000000000  0.008939621

 POSITION                                       TOTAL-FORCE (eV/Angst)
 -----------------------------------------------------------------------------------
     10.34223      0.00000      2.25299        -0.002038     -0.000000      0.000334
      6.57331      0.00000      3.41241         0.001539      0.000000     -0.001661
      0.27244      2.07464      5.88826         0.003214      0.000000     -0.000841
     12.46847      0.00000      7.87991         0.000591      0.000000      0.000161
     12.54247      2.07464      2.08950         0.000769      0.000000     -0.000861
      8.81195      2.07464      4.04730        -0.000658     -0.000000     -0.000975
      8.46210      0.00000     10.14036         0.001266      0.000000      0.000417
      5.34664      2.07464      1.44858        -0.002134     -0.000000     -0.002438
     -0.17876      2.07464      9.76197        -0.003022     -0.000000      0.003941
     11.50430      2.07464      5.64532         0.000189      0.000000     -0.001182
     14.37405      0.00000      0.19761        -0.001570     -0.000000      0.001083
      2.70111      2.07464      8.62777        -0.005876     -0.000000      0.000092
     15.71939      2.07464      3.08710        -0.000226     -0.000000     -0.000772
     14.91822      2.07464      7.51204         0.003601      0.000000     -0.000812
     10.99197      2.07464      9.90698         0.002083      0.000000     -0.000863
     13.67753      0.00000      4.36616         0.000767      0.000000      0.000993
      2.52673      2.07464      3.28677         0.002467      0.000000      0.001394
      2.71037      0.00000      6.33614         0.002756      0.000000      0.002921
      5.15500      2.07464      5.11328         0.001524      0.000000      0.000801
      7.13199      2.07464      7.97699         0.000563      0.000000      0.001085
      4.99753      0.00000     10.40375        -0.001625     -0.000000     -0.002829
      2.85971      0.00000      0.98024        -0.002722     -0.000000      0.000782
      8.43030      2.07464      0.65629        -0.001679     -0.000000     -0.000579
      9.20107      0.00000      6.82323         0.000223      0.000000     -0.000191
 -----------------------------------------------------------------------------------
    total drift:                               -0.002987     -0.000203     -0.000442
```

Step 4:

```
point 1
DAV:  15    -0.118893306494E+04   -0.26787E-06   -0.42896E-06 18200   0.120E-02
   1 F= -.11889331E+04 E0= -.11889331E+04  d E =0.000000E+00
  in kB      -0.99254    -0.61996   -23.50811     0.00000    -0.00000     3.06071
  largest force 168.2 meV/Å
point 2
DAV:  15    -0.118894547214E+04   -0.34672E-06   -0.42396E-06 20020   0.162E-02
   1 F= -.11889455E+04 E0= -.11889455E+04  d E =0.000000E+00
  in kB      -1.39882    -0.48422   -25.99433     0.00000    -0.00000     3.91031
  largest force 72.7 meV/Å
point 3
DAV:  12    -0.118894916895E+04   -0.63297E-06   -0.29841E-06 20160   0.208E-02
   1 F= -.11889492E+04 E0= -.11889492E+04  d E =0.000000E+00
  in kB      -1.24443    -0.92581   -25.48860     0.00000    -0.00000     3.83255
  largest force 14.2 meV/Å
point 4
DAV:  10    -0.118894909358E+04   -0.65102E-06   -0.27897E-06 19910   0.216E-02
   1 F= -.11889491E+04 E0= -.11889491E+04  d E =0.000000E+00
  in kB      -1.44517    -0.61458   -25.10975     0.00000    -0.00000     3.68082
  largest force 26.3 meV/Å
point 5
DAV:   9    -0.118894929288E+04    0.58870E-07   -0.44752E-06 21260   0.209E-02
   1 F= -.11889493E+04 E0= -.11889493E+04  d E =0.000000E+00
  in kB      -1.31247    -0.71572   -25.37189     0.00000    -0.00000     3.71053
  largest force 5.5 meV/Å
```

The last point's cell, positions and forces are:

```
  volume of cell :      764.08
      direct lattice vectors                 reciprocal lattice vectors
     0.000000000  4.143194352  0.000000000     0.031481160  0.241359665  0.004678851
    -1.725720571  0.000000000 11.611329496     0.002321361 -0.000000000  0.086467792
    15.946140997 -2.071597176 -0.428098622     0.062962319 -0.000000000  0.009357703

 POSITION                                       TOTAL-FORCE (eV/Angst)
 -----------------------------------------------------------------------------------
     10.17091      0.00000      2.18591         0.003715      0.000000     -0.001495
      6.40850      0.00000      3.39606         0.001566      0.000000      0.000502
      0.22805      2.07160      6.08939        -0.000267      0.000000      0.000479
     12.13942      0.00000      7.99738         0.001703      0.000000     -0.000415
     12.36794      2.07160      1.88440        -0.001629     -0.000000     -0.000123
      8.63368      2.07160      3.97717         0.000620     -0.000000     -0.000445
      8.07331      0.00000     10.34734        -0.000602      0.000000      0.001122
      5.13891      2.07160      1.45844         0.000479     -0.000000     -0.000535
     -0.06724      2.07160      9.94494        -0.002958     -0.000000     -0.000489
     11.14587      2.07160      5.78477        -0.001023     -0.000000     -0.000407
     14.11931      0.00000     -0.09810         0.004162      0.000000     -0.001022
      2.76882      2.07160      8.72375        -0.004712     -0.000000      0.002745
     15.34706      2.07160      3.14772         0.000418     -0.000000     -0.003333
     14.58919      2.07160      7.56236        -0.002634     -0.000000      0.000434
     10.61093      2.07160     10.00973         0.001094      0.000000      0.000894
     13.30341      0.00000      4.35819         0.000374      0.000000      0.000867
      2.40584      2.07160      3.38472        -0.000009      0.000000      0.001687
      2.66722     -0.00000      6.41797         0.001556      0.000000      0.001277
      5.07172      2.07160      5.17101        -0.001155     -0.000000      0.000422
      6.79472      2.07160      8.20470         0.000361     -0.000000     -0.001551
      4.65872     -0.00000     10.75663        -0.000309      0.000000      0.000551
      2.62204     -0.00000      1.07058        -0.001189     -0.000000     -0.000140
      8.23366      2.07160      0.62160         0.000784     -0.000000     -0.000996
      8.85870      0.00000      6.96985        -0.000344     -0.000000     -0.000029
 -----------------------------------------------------------------------------------
    total drift:                                0.002267      0.000084      0.001272
```

Step 5:

```
point 1
DAV:  14    -0.118846286509E+04   -0.84551E-06   -0.10897E-05 18920   0.167E-02
   1 F= -.11884629E+04 E0= -.11884629E+04  d E =0.000000E+00
  in kB     -12.54751   -11.77331   -42.63493     0.00000     0.00000     4.44346
  largest force 202.7 meV/Å
point 2
DAV:  18    -0.118858565655E+04    0.78259E-06   -0.65716E-07 17850   0.110E-02
   1 F= -.11885857E+04 E0= -.11885857E+04  d E =0.000000E+00
  in kB      -2.30614     0.11421   -26.03702     0.00000     0.00000     3.82133
  largest force 120.6 meV/Å
point 3
DAV:  18    -0.118855769194E+04    0.23865E-06   -0.63911E-07 17990   0.112E-02
   1 F= -.11885577E+04 E0= -.11885577E+04  d E =0.000000E+00
  in kB       2.91638     1.82887   -23.25591     0.00000     0.00000     1.69485
  largest force 404.7 meV/Å
point 4
DAV:  16    -0.118859893036E+04   -0.84230E-06   -0.14425E-06 19240   0.118E-02
   1 F= -.11885989E+04 E0= -.11885989E+04  d E =0.000000E+00
  in kB      -1.43258    -0.12293   -26.10656     0.00000     0.00000     3.92313
  largest force 63.6 meV/Å
point 5
DAV:  15    -0.118860784078E+04   -0.11644E-06   -0.10690E-06 17850   0.118E-02
   1 F= -.11886078E+04 E0= -.11886078E+04  d E =0.000000E+00
  in kB      -1.69000    -1.03971   -24.84411     0.00000     0.00000     3.43610
  largest force 26.3 meV/Å
point 6
DAV:  15    -0.118860839356E+04   -0.42740E-06   -0.17721E-06 19800   0.150E-02
   1 F= -.11886084E+04 E0= -.11886084E+04  d E =0.000000E+00
  in kB      -0.92330    -0.12482   -21.66483     0.00000     0.00000     3.37359
  largest force 46.4 meV/Å
point 7
DAV:  11    -0.118861016891E+04   -0.36712E-06   -0.33149E-06 21710   0.198E-02
   1 F= -.11886102E+04 E0= -.11886102E+04  d E =0.000000E+00
  in kB      -1.17958    -0.61856   -22.32376     0.00000     0.00000     3.40880
  largest force 22.3 meV/Å
point 8
DAV:  10    -0.118861080049E+04   -0.10470E-05   -0.61981E-06 22300   0.232E-02
   1 F= -.11886108E+04 E0= -.11886108E+04  d E =0.000000E+00
  in kB      -1.27534    -1.04283   -22.98530     0.00000     0.00000     3.32380
  largest force 9.6 meV/Å
point 9
DAV:   9    -0.118861075129E+04   -0.91461E-06   -0.51907E-06 22560   0.225E-02
   1 F= -.11886108E+04 E0= -.11886108E+04  d E =0.000000E+00
  in kB      -1.29625    -0.69029   -22.68464     0.00000     0.00000     3.41839
  largest force 7.6 meV/Å
```

The last point's cell, positions and forces are:

```
  volume of cell :      765.66
      direct lattice vectors                 reciprocal lattice vectors
    -0.000000000  4.152571753  0.000000000     0.032395975  0.240814623  0.005053596
    -1.863583380  0.000000000 11.946464754     0.003723865  0.000000000  0.084287675
    15.541123874 -2.076285876 -0.686613447     0.064791951  0.000000000  0.010107191

 POSITION                                       TOTAL-FORCE (eV/Angst)
 -----------------------------------------------------------------------------------
      9.98673     -0.00000      2.00062        -0.002887      0.000000      0.007068
      6.20834      0.00000      3.31709         0.000727      0.000000      0.001105
      0.16692      2.07629      6.32135         0.000414      0.000000      0.004204
     11.70317      0.00000      8.06163        -0.000155     -0.000000     -0.001035
     12.15767      2.07629      1.56982         0.001220     -0.000000      0.004823
      8.44321      2.07629      3.75219         0.000526     -0.000000      0.004681
      7.61920      0.00000     10.51262         0.001796      0.000000     -0.002256
      4.87458      2.07629      1.42115         0.003030     -0.000000     -0.003738
     -0.05673      2.07629     10.13681        -0.001515     -0.000000     -0.001835
     10.64646      2.07629      5.89936        -0.003406      0.000000     -0.004583
     13.87677      0.00000     -0.44292        -0.004671     -0.000000     -0.002274
      2.73783      2.07629      8.82602        -0.002534      0.000000      0.000940
     14.84952      2.07629      3.19416        -0.002765     -0.000000     -0.005276
     14.12826      2.07629      7.53007        -0.003855      0.000000     -0.001840
     10.16446      2.07629     10.07856         0.001445     -0.000000     -0.006885
     12.79203      0.00000      4.33160         0.003110     -0.000000      0.002736
      2.25505      2.07629      3.47370        -0.001852      0.000000     -0.004503
      2.61690     -0.00000      6.51021         0.001014      0.000000      0.003078
      4.96657      2.07629      5.18491        -0.000934      0.000000     -0.001321
      6.38277      2.07629      8.40220         0.000230     -0.000000     -0.000609
      4.21871      0.00000     11.06080         0.005357     -0.000000      0.003622
      2.32108      0.00000      1.14911         0.004195      0.000000     -0.001251
      7.97593      2.07629      0.48745         0.003799      0.000000      0.002299
      8.41264      0.00000      7.13662        -0.002288     -0.000000      0.002851
 -----------------------------------------------------------------------------------
    total drift:                               -0.002647     -0.000316      0.003424
```

The table follows the longest of each kind of bond that the unstrained crystal has, which are the contacts within 1.2 times an atom's nearest distance and under 1 Å longer than the sum of the covalent radii. Together, the steps are:

| strain (%) | stress (GPa) | energy (meV/atom) | volume (Å³/atom) | space group | longest Bi–Bi (Å) | longest Bi–Er (Å) | longest Bi–Sb (Å) | longest Er–Sb (Å) |
| --- | --- | --- | --- | --- | --- | --- | --- | --- |
| 0.00 | -0.023 | 0.00 | 30.713 | Cm | 3.825 | 3.607 | 3.304 | 3.204 |
| 3.00 | 1.235 | 3.84 | 31.071 | Cm | 3.885 | 3.770 | 3.271 | 3.247 |
| 6.09 | 2.040 | 13.61 | 31.384 | Cm | 4.117 | 3.998 | 3.253 | 3.319 |
| 9.27 | 2.485 | 27.00 | 31.661 | Cm | 4.436 | 4.274 | 3.242 | 3.400 |
| 12.55 | 2.495 | 41.94 | 31.837 | Cm | 4.844 | 4.610 | 3.239 | 3.470 |
| 15.93 | 2.224 | 56.05 | 31.902 | Cm | 5.267 | 5.086 | 3.263 | 3.471 |

In the relaxed steps the other five stresses stay within 0.010 GPa of the unstrained cell's. The first step's rise in stress over its strain is 41.9 GPa, where the elastic tensor, calculated separately, gives 51.1 for a very small one. The work of a step is the mean of stress times volume at its two ends, times its logarithmic strain, summed over the components. Up to step 4 that comes to 41.1 meV per atom, against a rise in energy of 41.9.

The highest stress is 2.49 GPa, at step 4, so the peak lies at a strain between 9.3 and 15.9%. If the curve bends downwards, no step rises by more than the one before it, so the peak is at most 2 × 2.485 − 2.040 = 2.93 GPa. The strength is then 2.49 to 2.93 GPa. At step 5 the bond that has stretched most in proportion, which need not be the longest, is Bi–Er, from 3.19 Å at rest to 4.59. By the last relaxed step a new bond has formed, Bi–Bi, from 5.29 Å at rest to 3.67, so the structure is rearranging and not only stretching. A contact that was no bond at rest counts as a new one once it comes from beyond 1.25 to within 1.15 times its atom's nearest distance at rest, or from beyond 1.5 to within 1.2, if it is then under 1 Å longer than the sum of the covalent radii.

### The pull along [0 1 0]

In Cartesian axes the pull is along (0.00, 1.00, 0.00). Each step adds a strain of 3% to the last cell. At step 5 the stress fell when the relaxation started from the guess, so that run is set aside, and from that step on the listings are of runs without one.

Step 1:

```
point 1
DAV:  12    -0.118982978507E+04   -0.50757E-07   -0.71108E-06 22824   0.241E-02
   1 F= -.11898298E+04 E0= -.11898298E+04  d E =0.000000E+00
  in kB       1.25531   -16.89732    -0.80047    -0.00000    -0.00000    -0.12744
  largest force 85.4 meV/Å
point 2
DAV:  12    -0.118983703339E+04   -0.78657E-06   -0.35677E-06 22284   0.181E-02
   1 F= -.11898370E+04 E0= -.11898370E+04  d E =0.000000E+00
  in kB      -0.87535   -17.96543    -0.85667    -0.00000    -0.00000     0.14805
  largest force 25.0 meV/Å
point 3
DAV:  10    -0.118983759188E+04   -0.40706E-06   -0.25834E-06 21516   0.199E-02
   1 F= -.11898376E+04 E0= -.11898376E+04  d E =0.000000E+00
  in kB      -0.82535   -17.89070    -0.77583    -0.00000    -0.00000     0.02730
  largest force 5.2 meV/Å
```

The last point's cell, positions and forces are:

```
  volume of cell :      743.49
      direct lattice vectors                 reciprocal lattice vectors
     0.000000007  4.357057900  0.000000001     0.029934750  0.229512672  0.004543088
    -1.550472177 -0.000000000 10.216178957     0.000216320 -0.000000000  0.097916785
    16.708598069 -2.178528975 -0.036913065     0.059869499 -0.000000000  0.009086175

 POSITION                                       TOTAL-FORCE (eV/Angst)
 -----------------------------------------------------------------------------------
     10.59554     -0.00000      2.18597        -0.002686      0.000000      0.000564
      6.74549     -0.00000      3.17252        -0.002321      0.000000     -0.000348
      0.34510      2.17853      5.47085        -0.000787      0.000000      0.000189
     12.94429     -0.00000      7.32472         0.000025      0.000000     -0.003202
     12.75346      2.17853      2.12484        -0.001832      0.000000      0.000665
      9.03308      2.17853      3.82517        -0.002220      0.000000     -0.001488
      8.91377     -0.00000      9.25762        -0.001215      0.000000      0.000190
      5.55278      2.17853      1.23883         0.001534     -0.000000      0.000777
     -0.38520      2.17853      9.09786         0.000288     -0.000000      0.000669
     11.99387      2.17853      5.20481         0.004379     -0.000000      0.002069
     14.66927     -0.00000      0.44977         0.001753     -0.000000     -0.002306
      2.60304      2.17853      8.17359         0.002385     -0.000000     -0.001944
     16.20019      2.17853      2.86725        -0.001657      0.000000     -0.004295
     15.33301      2.17853      7.06149         0.000062      0.000000     -0.002733
     11.37692      2.17853      9.12317         0.003056     -0.000000      0.003496
     14.16494     -0.00000      4.13167        -0.001655      0.000000      0.002375
      2.62196      2.17853      2.99947         0.001329     -0.000000     -0.001387
      2.79796     -0.00000      5.91391        -0.003752      0.000000     -0.000027
      5.27734      2.17853      4.77220         0.004798     -0.000000     -0.000992
      7.70686      2.17853      7.06629         0.002469     -0.000000      0.004632
      5.46095     -0.00000      9.21809        -0.000583      0.000000     -0.000522
      3.07746     -0.00000      0.78397        -0.003393      0.000000     -0.001012
      8.64085      2.17853      0.57338         0.002556     -0.000000      0.001758
      9.77002     -0.00000      6.18144        -0.002531      0.000000      0.002871
 -----------------------------------------------------------------------------------
    total drift:                               -0.007176     -0.000013      0.008784
```

Step 2:

```
point 1
DAV:  14    -0.118949251179E+04   -0.79895E-06   -0.94301E-06 18880   0.165E-02
   1 F= -.11894925E+04 E0= -.11894925E+04  d E =0.000000E+00
  in kB       1.10318   -31.65641    -0.26101     0.00000     0.00000    -0.42515
  largest force 76.1 meV/Å
point 2
DAV:  14    -0.118949548253E+04   -0.93538E-06   -0.30336E-06 21190   0.186E-02
   1 F= -.11894955E+04 E0= -.11894955E+04  d E =0.000000E+00
  in kB      -1.44467   -32.61504    -0.58246    -0.00000     0.00000     0.52755
  largest force 45.8 meV/Å
point 3
DAV:  12    -0.118949861337E+04   -0.46923E-06   -0.38672E-06 21760   0.231E-02
   1 F= -.11894986E+04 E0= -.11894986E+04  d E =0.000000E+00
  in kB      -0.95856   -32.62564    -0.93690     0.00000     0.00000    -0.07979
  largest force 12.3 meV/Å
point 4
DAV:  13    -0.118949746945E+04   -0.63593E-06   -0.17108E-06 19100   0.175E-02
   1 F= -.11894975E+04 E0= -.11894975E+04  d E =0.000000E+00
  in kB      -0.47298   -32.40705    -0.86915     0.00000     0.00000    -0.11007
  largest force 28.8 meV/Å
point 5
DAV:  12    -0.118949871742E+04   -0.60404E-06   -0.16429E-06 19010   0.148E-02
   1 F= -.11894987E+04 E0= -.11894987E+04  d E =0.000000E+00
  in kB      -0.66497   -32.43042    -0.73708    -0.00000     0.00000     0.02294
  largest force 9.4 meV/Å
```

The last point's cell, positions and forces are:

```
  volume of cell :      749.42
      direct lattice vectors                 reciprocal lattice vectors
     0.000000000  4.487769600 -0.000000000     0.030332185  0.222827839  0.004609633
    -1.539545886 -0.000000000 10.130479668     0.000308620  0.000000000  0.098758910
    16.491972606 -2.243884800 -0.051537162     0.060664370  0.000000000  0.009219266

 POSITION                                       TOTAL-FORCE (eV/Angst)
 -----------------------------------------------------------------------------------
     10.45776     -0.00000      2.18329        -0.004841     -0.000000      0.008032
      6.64335      0.00000      3.10337         0.000066      0.000000     -0.001278
      0.36290      2.24388      5.45427        -0.000879     -0.000000      0.001315
     12.77909     -0.00000      7.26428         0.000739      0.000000     -0.001867
     12.56964      2.24388      2.10610         0.001974      0.000000     -0.001193
      8.88861      2.24388      3.78341         0.000344      0.000000     -0.000821
      8.80884      0.00000      9.18882        -0.001042      0.000000     -0.002525
      5.45009      2.24388      1.21629         0.000107     -0.000000      0.000931
     -0.41060      2.24388      9.00877         0.001978     -0.000000      0.002324
     11.82992      2.24388      5.17222        -0.001822      0.000000     -0.005115
     14.47705     -0.00000      0.45596         0.000097      0.000000     -0.001494
      2.59309      2.24388      8.08687         0.000937     -0.000000      0.001682
     15.97906      2.24388      2.84430        -0.000090      0.000000     -0.003797
     15.13376      2.24388      6.97061        -0.000612      0.000000     -0.000465
     11.23285      2.24388      9.03771         0.000246      0.000000     -0.000398
     13.96815     -0.00000      4.09677         0.003906     -0.000000      0.000365
      2.55349      2.24388      2.94473         0.001451     -0.000000      0.002134
      2.80211     -0.00000      5.86256         0.001205     -0.000000      0.003165
      5.22026      2.24388      4.71146         0.000822     -0.000000      0.001622
      7.62135      2.24388      7.00560        -0.000241      0.000000     -0.001246
      5.40294      0.00000      9.12257        -0.001928      0.000000     -0.000864
      2.98783      0.00000      0.75552        -0.003648     -0.000000     -0.000039
      8.52710      2.24388      0.54845        -0.002587      0.000000     -0.001904
      9.63814     -0.00000      6.10997         0.003818     -0.000000      0.001435
 -----------------------------------------------------------------------------------
    total drift:                               -0.004332      0.000240      0.000813
```

Step 3:

```
point 1
DAV:  14    -0.118897090238E+04   -0.73038E-06   -0.10417E-05 18690   0.164E-02
   1 F= -.11889709E+04 E0= -.11889709E+04  d E =0.000000E+00
  in kB       0.71754   -42.32657    -0.42533     0.00000     0.00000    -0.62515
  largest force 103.4 meV/Å
point 2
DAV:  15    -0.118897639732E+04   -0.10092E-05   -0.27485E-06 20580   0.167E-02
   1 F= -.11889764E+04 E0= -.11889764E+04  d E =0.000000E+00
  in kB      -1.81186   -43.14991    -0.46670     0.00000     0.00000     0.61383
  largest force 59.1 meV/Å
point 3
DAV:  13    -0.118898206203E+04   -0.57758E-06   -0.45642E-06 21360   0.235E-02
   1 F= -.11889821E+04 E0= -.11889821E+04  d E =0.000000E+00
  in kB      -0.97640   -43.02003    -0.93820     0.00000     0.00000    -0.08986
  largest force 11.7 meV/Å
point 4
DAV:  10    -0.118898174653E+04   -0.11235E-05   -0.48445E-06 20200   0.257E-02
   1 F= -.11889817E+04 E0= -.11889817E+04  d E =0.000000E+00
  in kB      -0.67843   -42.72971    -0.80409     0.00000     0.00000     0.01503
  largest force 15.8 meV/Å
point 5
DAV:  10    -0.118898213830E+04    0.18359E-06   -0.10179E-05 30580   0.281E-02
   1 F= -.11889821E+04 E0= -.11889821E+04  d E =0.000000E+00
  in kB      -0.73245   -42.79606    -0.73843     0.00000     0.00000    -0.02301
  largest force 10.6 meV/Å
point 6
DAV:   9    -0.118898205759E+04   -0.65192E-06   -0.27920E-06 19710   0.230E-02
   1 F= -.11889821E+04 E0= -.11889821E+04  d E =0.000000E+00
  in kB      -0.61337   -42.70292    -0.68471     0.00000     0.00000     0.04792
  largest force 12.8 meV/Å
point 7
DAV:   8    -0.118898216080E+04   -0.20146E-06   -0.47783E-06 21160   0.248E-02
   1 F= -.11889822E+04 E0= -.11889822E+04  d E =0.000000E+00
  in kB      -0.69044   -42.76191    -0.72814     0.00000     0.00000     0.00772
  largest force 8.1 meV/Å
point 8
DAV:   7    -0.118898217774E+04   -0.91081E-06   -0.85232E-06 26950   0.247E-02
   1 F= -.11889822E+04 E0= -.11889822E+04  d E =0.000000E+00
  in kB      -0.74823   -42.80140    -0.80145     0.00000     0.00000    -0.00748
  largest force 7.3 meV/Å
point 9
DAV:   8    -0.118898217693E+04   -0.24530E-06   -0.31852E-06 20630   0.223E-02
   1 F= -.11889822E+04 E0= -.11889822E+04  d E =0.000000E+00
  in kB      -0.78040   -42.81838    -0.83007     0.00000     0.00000     0.02703
  largest force 7.0 meV/Å
```

The last point's cell, positions and forces are:

```
  volume of cell :      753.02
      direct lattice vectors                 reciprocal lattice vectors
    -0.000000007  4.622402700 -0.000000001     0.030864050  0.216337707  0.004685642
    -1.526648019 -0.000000000 10.055940071     0.000445795  0.000000000  0.099511390
    16.211102815 -2.311201325 -0.072623204     0.061728100  0.000000000  0.009371285

 POSITION                                       TOTAL-FORCE (eV/Angst)
 -----------------------------------------------------------------------------------
     10.27713      0.00000      2.18833        -0.002850     -0.000000      0.005806
      6.50587      0.00000      3.02448         0.001206      0.000000      0.002320
      0.39657      2.31120      5.44594         0.001188      0.000000     -0.001896
     12.57394      0.00000      7.19872        -0.000026      0.000000      0.004027
     12.33263      2.31120      2.07306        -0.000515     -0.000000      0.001045
      8.68591      2.31120      3.74020         0.001660      0.000000      0.000612
      8.67867      0.00000      9.13268         0.001434      0.000000      0.001165
      5.30753      2.31120      1.19058         0.000575      0.000000     -0.002878
     -0.43110      2.31120      8.93289         0.000281     -0.000000     -0.003141
     11.61978      2.31120      5.13191        -0.000761     -0.000000      0.003097
     14.23102      0.00000      0.45752         0.004405      0.000000     -0.002484
      2.58291      2.31120      8.02274         0.002038      0.000000     -0.002102
     15.70901      2.31120      2.79972        -0.002356     -0.000000     -0.000506
     14.88687      2.31120      6.86865        -0.002402     -0.000000      0.000661
     11.04492      2.31120      8.94284         0.004042      0.000000      0.005764
     13.73020      0.00000      4.05188        -0.002150     -0.000000      0.002529
      2.46496      2.31120      2.90557        -0.000047     -0.000000     -0.001851
      2.82357      0.00000      5.83419        -0.002025     -0.000000     -0.001696
      5.13403      2.31120      4.65714        -0.001029     -0.000000     -0.003285
      7.49341      2.31120      6.95928        -0.001203     -0.000000      0.000310
      5.30311      0.00000      9.03742         0.003277      0.000000      0.000559
      2.83998      0.00000      0.73540        -0.000929     -0.000000     -0.001402
      8.37563      2.31120      0.51862        -0.000297     -0.000000     -0.002723
      9.46566      0.00000      6.04528        -0.003517     -0.000000     -0.003931
 -----------------------------------------------------------------------------------
    total drift:                                0.002272     -0.000215     -0.003313
```

Step 4:

```
point 1
DAV:  15    -0.118834227763E+04   -0.67800E-06   -0.57532E-06 18020   0.144E-02
   1 F= -.11883423E+04 E0= -.11883423E+04  d E =0.000000E+00
  in kB      -0.47449   -48.31962    -0.66176     0.00000     0.00000    -0.37636
  largest force 105.9 meV/Å
point 2
DAV:  14    -0.118835484433E+04   -0.97646E-06   -0.57081E-06 22870   0.223E-02
   1 F= -.11883548E+04 E0= -.11883548E+04  d E =0.000000E+00
  in kB      -1.59570   -49.31385    -0.45358     0.00000     0.00000    -0.03283
  largest force 42.9 meV/Å
point 3
DAV:  14    -0.118835484551E+04   -0.79655E-06   -0.11176E-05 18540   0.172E-02
   1 F= -.11883548E+04 E0= -.11883548E+04  d E =0.000000E+00
  in kB      -1.57083   -49.28830    -0.43574     0.00000     0.00000    -0.03642
  largest force 43.6 meV/Å
point 4
DAV:  13    -0.118835705507E+04   -0.52337E-06   -0.28257E-06 20620   0.188E-02
   1 F= -.11883571E+04 E0= -.11883571E+04  d E =0.000000E+00
  in kB      -0.45596   -48.36596    -0.91134    -0.00000     0.00000     0.04411
  largest force 14.7 meV/Å
point 5
DAV:   9    -0.118835765606E+04   -0.80261E-06   -0.77060E-06 22320   0.237E-02
   1 F= -.11883577E+04 E0= -.11883577E+04  d E =0.000000E+00
  in kB      -0.74731   -48.53144    -0.77328    -0.00000     0.00000     0.01575
  largest force 6.5 meV/Å
```

The last point's cell, positions and forces are:

```
  volume of cell :      752.85
      direct lattice vectors                 reciprocal lattice vectors
     0.000000000  4.761074800 -0.000000000     0.031644825  0.210036608  0.004793816
    -1.516048194 -0.000000000 10.007701754     0.000724586  0.000000000  0.100032808
    15.817728598 -2.380537400 -0.114575510     0.063289650  0.000000000  0.009587632

 POSITION                                       TOTAL-FORCE (eV/Angst)
 -----------------------------------------------------------------------------------
     10.00947     -0.00000      2.18816         0.000611     -0.000000      0.001369
      6.31918     -0.00000      2.92894        -0.000524      0.000000     -0.003646
      0.43085      2.38054      5.46160         0.001718     -0.000000      0.002514
     12.29390     -0.00000      7.12397        -0.001914     -0.000000      0.000672
     11.99630      2.38054      2.00834         0.001657      0.000000     -0.001064
      8.38974      2.38054      3.69229        -0.000442      0.000000     -0.002587
      8.49900      0.00000      9.08509        -0.000610      0.000000     -0.001413
      5.14158      2.38054      1.17836        -0.004089      0.000000     -0.000684
     -0.45116      2.38054      8.89989         0.004793      0.000000     -0.003294
     11.32525      2.38054      5.07865        -0.000055      0.000000     -0.001752
     13.86199     -0.00000      0.42607        -0.004831     -0.000000      0.003306
      2.56856      2.38054      8.00855         0.000875      0.000000     -0.003585
     15.34186      2.38054      2.74748        -0.002175     -0.000000      0.003058
     14.54644      2.38054      6.75119         0.000793     -0.000000     -0.000152
     10.76603      2.38054      8.82334        -0.000815     -0.000000      0.000951
     13.39231      0.00000      3.98285        -0.001839     -0.000000      0.001789
      2.33517      2.38054      2.87272         0.002141      0.000000     -0.000251
      2.84592     -0.00000      5.81476        -0.001026      0.000000     -0.003279
      4.97100      2.38054      4.63432         0.006357      0.000000      0.001422
      7.29516      2.38054      6.93484         0.000631     -0.000000      0.000801
      5.13214     -0.00000      8.98243        -0.001743      0.000000     -0.001733
      2.64935     -0.00000      0.71674         0.001203     -0.000000      0.000665
      8.19219      2.38054      0.47491        -0.002020     -0.000000      0.002625
      9.21296      0.00000      5.97626         0.001302     -0.000000      0.004269
 -----------------------------------------------------------------------------------
    total drift:                                0.002201     -0.000477      0.000222
```

Step 5:

```
point 1
DAV:  14    -0.118756009406E+04   -0.17455E-06   -0.74248E-06 18300   0.171E-02
   1 F= -.11875601E+04 E0= -.11875601E+04  d E =0.000000E+00
  in kB     -13.77984   -65.63587   -12.00901     0.00000     0.00000     0.11840
  largest force 145.0 meV/Å
point 2
DAV:  13    -0.118766543416E+04   -0.76413E-06   -0.50255E-06 20190   0.241E-02
   1 F= -.11876654E+04 E0= -.11876654E+04  d E =0.000000E+00
  in kB      -4.05358   -55.20790    -2.31181     0.00000     0.00000    -0.42114
  largest force 92.5 meV/Å
point 3
DAV:  16    -0.118770148890E+04   -0.84394E-06   -0.20538E-06 19570   0.168E-02
   1 F= -.11877015E+04 E0= -.11877015E+04  d E =0.000000E+00
  in kB       0.46095   -46.00731     0.07323     0.00000     0.00000    -0.64881
  largest force 51.2 meV/Å
point 4
DAV:  17    -0.118772585494E+04    0.38421E-06   -0.11116E-06 18970   0.132E-02
   1 F= -.11877259E+04 E0= -.11877259E+04  d E =0.000000E+00
  in kB       0.56585   -42.03113     1.24097     0.00000     0.00000    -0.64777
  largest force 74.1 meV/Å
point 5
DAV:  16    -0.118773649592E+04   -0.67493E-06   -0.44870E-06 19730   0.195E-02
   1 F= -.11877365E+04 E0= -.11877365E+04  d E =0.000000E+00
  in kB      -0.34104   -37.81828     1.81873     0.00000     0.00000     0.59257
  largest force 125.2 meV/Å
point 6
DAV:  15    -0.118774179280E+04   -0.49431E-06   -0.20874E-06 19680   0.165E-02
   1 F= -.11877418E+04 E0= -.11877418E+04  d E =0.000000E+00
  in kB      -3.09751   -42.14597    -1.75122     0.00000     0.00000     0.51658
  largest force 103.6 meV/Å
point 7
DAV:  13    -0.118775426371E+04   -0.61694E-06   -0.39846E-06 21700   0.185E-02
   1 F= -.11877543E+04 E0= -.11877543E+04  d E =0.000000E+00
  in kB      -1.35280   -40.83779    -1.20454     0.00000     0.00000    -0.41285
  largest force 76.6 meV/Å
point 8
DAV:  14    -0.118776416451E+04   -0.92499E-06   -0.59468E-06 21360   0.239E-02
   1 F= -.11877642E+04 E0= -.11877642E+04  d E =0.000000E+00
  in kB      -0.07000   -38.48896     0.43124     0.00000     0.00000     0.11167
  largest force 80.3 meV/Å
point 9
DAV:  13    -0.118776892504E+04   -0.86699E-06   -0.57226E-06 20140   0.218E-02
   1 F= -.11877689E+04 E0= -.11877689E+04  d E =0.000000E+00
  in kB      -0.17713   -38.25536     0.00972     0.00000     0.00000     0.27921
  largest force 71.0 meV/Å
point 10
DAV:  13    -0.118777185887E+04   -0.46803E-06   -0.21861E-06 18810   0.167E-02
   1 F= -.11877719E+04 E0= -.11877719E+04  d E =0.000000E+00
  in kB      -0.94550   -39.85037    -1.10871     0.00000     0.00000     0.14596
  largest force 43.6 meV/Å
point 11
DAV:  11    -0.118777354415E+04   -0.57559E-06   -0.31514E-06 20030   0.246E-02
   1 F= -.11877735E+04 E0= -.11877735E+04  d E =0.000000E+00
  in kB      -0.87260   -39.60671    -0.95664     0.00000     0.00000    -0.11234
  largest force 26.8 meV/Å
point 12
DAV:  12    -0.118777340208E+04   -0.49501E-06   -0.13680E-06 18570   0.150E-02
   1 F= -.11877734E+04 E0= -.11877734E+04  d E =0.000000E+00
  in kB      -0.75396   -39.56043    -0.75959     0.00000     0.00000    -0.03698
  largest force 35.5 meV/Å
point 13
DAV:  11    -0.118777391675E+04   -0.66231E-06   -0.16671E-06 18800   0.158E-02
   1 F= -.11877739E+04 E0= -.11877739E+04  d E =0.000000E+00
  in kB      -0.70804   -39.50630    -0.78477     0.00000     0.00000    -0.02181
  largest force 8.6 meV/Å
```

The last point's cell, positions and forces are:

```
  volume of cell :      745.98
      direct lattice vectors                 reciprocal lattice vectors
    -0.000000000  4.903907000 -0.000000000     0.033083280  0.203919038  0.005271033
    -1.603652607 -0.000000000 10.065215691     0.002313350  0.000000000  0.099720646
    15.169442119 -2.451953500 -0.351905311     0.066166560  0.000000000  0.010542067

 POSITION                                       TOTAL-FORCE (eV/Angst)
 -----------------------------------------------------------------------------------
      9.50603     -0.00000      2.16417        -0.000150      0.000000     -0.005603
      6.01614      0.00000      2.71062         0.003560      0.000000     -0.004365
      0.63496      2.45195      5.48216        -0.002901      0.000000      0.001143
     11.74611      0.00000      6.91035        -0.000325      0.000000     -0.001295
     11.37777      2.45195      1.81845         0.001534     -0.000000      0.001070
      7.81988      2.45195      3.62846         0.001805      0.000000     -0.001269
      8.13998     -0.00000      9.01028         0.000003     -0.000000      0.000809
      5.00622      2.45195      1.16032        -0.002244      0.000000     -0.000262
     -0.66129      2.45195      8.89719        -0.000217     -0.000000      0.001646
     10.77103      2.45195      4.93194         0.000007      0.000000     -0.001952
     13.16469     -0.00000      0.21406        -0.003328      0.000000     -0.005365
      2.38043      2.45195      8.26826        -0.002499     -0.000000      0.005695
     -0.47576     -0.00000      3.05117        -0.002900     -0.000000      0.005290
     13.99064      2.45195      6.44163        -0.000532      0.000000     -0.000852
     10.26395      2.45195      8.60322        -0.001137      0.000000      0.000317
     12.82366     -0.00000      3.84594         0.002740     -0.000000     -0.000021
      1.88611      2.45195      2.42646         0.003131     -0.000000     -0.002452
      2.89239      0.00000      6.06911         0.003839     -0.000000      0.007699
      4.25983      2.45195      4.53806         0.000329      0.000000     -0.004189
      6.76463      2.45195      6.86136         0.001320     -0.000000      0.001099
      4.85096      0.00000      8.99610        -0.002285      0.000000     -0.000817
      2.62249     -0.00000      0.42590        -0.001020     -0.000000      0.005835
      8.04760      2.45195      0.40127        -0.000642      0.000000     -0.002604
      8.66072     -0.00000      5.88437         0.001915     -0.000000      0.000444
 -----------------------------------------------------------------------------------
    total drift:                                0.004903      0.000889     -0.006028
```

The table follows the longest of each kind of bond that the unstrained crystal has, which are the contacts within 1.2 times an atom's nearest distance and under 1 Å longer than the sum of the covalent radii. Together, the steps are:

| strain (%) | stress (GPa) | energy (meV/atom) | volume (Å³/atom) | space group | longest Bi–Bi (Å) | longest Bi–Er (Å) | longest Bi–Sb (Å) | longest Er–Sb (Å) |
| --- | --- | --- | --- | --- | --- | --- | --- | --- |
| 0.00 | -0.024 | 0.00 | 30.713 | Cm | 3.825 | 3.607 | 3.304 | 3.204 |
| 3.00 | 1.688 | 4.93 | 30.979 | Cm | 3.815 | 3.567 | 3.342 | 3.226 |
| 6.09 | 3.143 | 19.05 | 31.226 | Cm | 3.800 | 3.516 | 3.382 | 3.246 |
| 9.27 | 4.182 | 40.57 | 31.376 | Cm | 3.823 | 3.574 | 3.427 | 3.257 |
| 12.55 | 4.753 | 66.59 | 31.369 | Cm | 3.886 | 3.640 | 3.450 | 3.249 |
| 15.93 | 3.850 | 90.91 | 31.082 | Cm | 4.505 | 3.627 | 3.527 | 3.317 |

In the relaxed steps the other five stresses stay within 0.008 GPa of the unstrained cell's. The first step's rise in stress over its strain is 57.1 GPa, where the elastic tensor, calculated separately, gives 58.5 for a very small one. The work of a step is the mean of stress times volume at its two ends, times its logarithmic strain, summed over the components. Up to step 4 that comes to 66.1 meV per atom, against a rise in energy of 66.6.

The highest stress is 4.75 GPa, at step 4, so the peak lies at a strain between 9.3 and 15.9%. If the curve bends downwards, no step rises by more than the one before it, so the peak is at most 2 × 4.753 − 4.182 = 5.32 GPa. The strength is then 4.75 to 5.32 GPa. At step 5 the bond that has stretched most in proportion, which need not be the longest, is Bi–Bi, from 3.61 Å at rest to 4.50. By the last relaxed step a new bond has formed, Bi–Er, from 3.88 Å at rest to 3.21, so the structure is rearranging and not only stretching. A contact that was no bond at rest counts as a new one once it comes from beyond 1.25 to within 1.15 times its atom's nearest distance at rest, or from beyond 1.5 to within 1.2, if it is then under 1 Å longer than the sum of the covalent radii.

### The shear on (1 0 0) along [0 1 0]

In Cartesian axes the plane's normal is (-0.99, 0.00, -0.15), and the side that it faces slides along (0.00, 1.00, 0.00). Each step adds a strain of 4% to the last cell.

Step 1:

```
point 1
DAV:  12    -0.118984923712E+04    0.27539E-06   -0.79352E-06 22584   0.207E-02
   1 F= -.11898492E+04 E0= -.11898492E+04  d E =0.000000E+00
  in kB      -0.60258    -0.69898    -0.52886    11.26822     1.72921     0.13344
  largest force 48.9 meV/Å
point 2
DAV:  12    -0.118985133526E+04   -0.19855E-06   -0.16728E-06 20904   0.167E-02
   1 F= -.11898513E+04 E0= -.11898513E+04  d E =0.000000E+00
  in kB      -0.67781    -0.83224    -0.90098    11.18460     1.66465    -0.12932
  largest force 20.1 meV/Å
point 3
DAV:   9    -0.118985166239E+04   -0.11260E-05   -0.11836E-05 30012   0.303E-02
   1 F= -.11898517E+04 E0= -.11898517E+04  d E =0.000000E+00
  in kB      -0.82290    -0.75462    -0.79248    11.07842     1.71623     0.04595
  largest force 15.4 meV/Å
point 4
DAV:  10    -0.118985163628E+04   -0.36715E-06   -0.21799E-06 20580   0.195E-02
   1 F= -.11898516E+04 E0= -.11898516E+04  d E =0.000000E+00
  in kB      -0.75027    -0.78823    -0.78697    11.15322     1.67668     0.00049
  largest force 8.2 meV/Å
```

The last point's cell, positions and forces are:

```
  volume of cell :      738.83
      direct lattice vectors                 reciprocal lattice vectors
     0.000212067  4.228979717 -0.001408386     0.038851663  0.236463682  0.005930781
    -1.553841722 -0.003510450 10.318949914     0.000051164  0.000032274  0.096916801
    16.931752342 -2.781734677 -0.008012269     0.059064841  0.000000000  0.008894065

 POSITION                                       TOTAL-FORCE (eV/Angst)
 -----------------------------------------------------------------------------------
     10.74239     -0.44450      2.19779         0.001052     -0.001146     -0.000363
      6.84814     -0.29342      3.24056         0.001644     -0.003830     -0.000064
      0.34292      2.07783      5.49700         0.000258      0.001471      0.001355
     13.11424     -0.53691      7.39916         0.000745      0.001161      0.000999
     12.94543      1.63360      2.15076        -0.000204     -0.000534      0.000629
      9.18509      1.69935      3.87618         0.002915     -0.001585     -0.001584
      9.03075     -0.42788      9.35105        -0.001846      0.000321     -0.001295
      5.64896      1.85298      1.26360         0.001930      0.000396      0.000415
     -0.36762      2.11616      9.19582        -0.003247      0.003914      0.006394
     12.17015      1.59951      5.24745         0.001956     -0.001053      0.000100
     14.85742     -0.49150      0.43889        -0.002692      0.001078      0.002873
      2.60779      1.96617      8.29463        -0.005044      0.001717      0.001294
     16.42936     -2.68694      2.90192        -0.001066     -0.000799     -0.003506
     15.54877      1.45934      7.16773         0.000860      0.001284      0.001252
     11.53064      1.62015      9.22477        -0.000779      0.000239     -0.000290
     14.38323     -0.54647      4.17926         0.001407     -0.000167     -0.000408
      2.71070      1.97877      3.08459        -0.002448      0.000272      0.001377
      2.81134     -0.13027      6.01165         0.001718      0.000491      0.000741
      5.35654      1.81998      4.84666        -0.001838     -0.001057     -0.005877
      7.80568      1.66463      7.14922         0.000732     -0.000587     -0.002687
      5.53622     -0.36956      9.33579        -0.000534     -0.001468     -0.001747
      3.13745     -0.14543      0.83999         0.003476     -0.000316      0.001288
      8.75684      1.73825      0.60741         0.000392      0.001266     -0.000702
      9.91165     -0.45485      6.26743         0.000613     -0.001066     -0.000195
 -----------------------------------------------------------------------------------
    total drift:                                0.001044     -0.006612     -0.003982
```

Step 2:

```
point 1
DAV:  12    -0.118955329029E+04    0.23362E-06   -0.83342E-06 22380   0.214E-02
   1 F= -.11895533E+04 E0= -.11895533E+04  d E =0.000000E+00
  in kB      -0.58975    -0.04028    -0.24848    20.07327     3.37557     0.07192
  largest force 42.7 meV/Å
point 2
DAV:  12    -0.118955653836E+04   -0.10166E-05   -0.40620E-06 21480   0.235E-02
   1 F= -.11895565E+04 E0= -.11895565E+04  d E =0.000000E+00
  in kB      -0.68267    -1.05516    -0.77389    20.28170     2.91744    -0.01064
  largest force 21.5 meV/Å
point 3
DAV:   9    -0.118955701209E+04   -0.10152E-05   -0.58987E-06 23412   0.235E-02
   1 F= -.11895570E+04 E0= -.11895570E+04  d E =0.000000E+00
  in kB      -0.81389    -0.72943    -0.83370    20.17520     3.06629     0.03717
  largest force 9.8 meV/Å
```

The last point's cell, positions and forces are:

```
  volume of cell :      743.92
      direct lattice vectors                 reciprocal lattice vectors
     0.000686178  4.226701722 -0.004541002     0.047864788  0.236591316  0.007436075
    -1.547667249 -0.011510722 10.328311338    -0.000096499  0.000104021  0.096806904
    17.037905716 -3.447588823  0.020688303     0.058681966 -0.000000079  0.008793321

 POSITION                                       TOTAL-FORCE (eV/Angst)
 -----------------------------------------------------------------------------------
     10.81970     -0.89873      2.20337        -0.000056      0.001126     -0.001327
      6.90096     -0.59184      3.25574        -0.001157     -0.004681      0.001346
      0.35031      2.04718      5.49147        -0.000155      0.000974      0.003319
     13.18074     -1.06499      7.42676        -0.001798     -0.000496      0.002728
     13.02782      1.14775      2.16793         0.000159      0.000280     -0.002135
      9.28748      1.26287      3.89141         0.000889      0.001321      0.000685
      9.09710     -0.86888      9.36757         0.003068     -0.000772     -0.001953
      5.69593      1.58445      1.27421        -0.001428     -0.000893      0.004724
     -0.39504      2.13571      9.20178         0.004103     -0.000673     -0.008864
     12.27026      1.08685      5.26344        -0.002265     -0.000177     -0.002332
     14.92914     -0.97901      0.45200         0.001179     -0.001663     -0.006824
      2.57815      1.83846      8.33152         0.005263      0.003028      0.001563
     16.52058     -3.24034      2.89273         0.001586      0.002250      0.007787
     15.65315      0.80982      7.19432        -0.001974      0.002274      0.000313
     11.60241      1.12329      9.25193        -0.001567     -0.001119     -0.001877
     14.49404     -1.08770      4.19769        -0.000835     -0.000533      0.000328
      2.77654      1.82484      3.12858        -0.002364      0.000924      0.000141
      2.82064     -0.24535      6.06088        -0.006733      0.001478      0.004085
      5.42799      1.51721      4.86517        -0.000812      0.001217     -0.002032
      7.88562      1.20486      7.15494         0.001470     -0.001091     -0.000750
      5.60824     -0.76359      9.34727         0.002939     -0.001793      0.000782
      3.15849     -0.30891      0.88638         0.000329     -0.001492      0.000783
      8.80969      1.34738      0.61818        -0.000208      0.000011     -0.000614
      9.99542     -0.91978      6.28511         0.000366      0.000500      0.000127
 -----------------------------------------------------------------------------------
    total drift:                               -0.002989     -0.006096     -0.007198
```

Step 3:

```
point 1
DAV:  14    -0.118912111928E+04   -0.80323E-06   -0.10023E-05 18810   0.152E-02
   1 F= -.11891211E+04 E0= -.11891211E+04  d E =0.000000E+00
  in kB      -0.97985     0.88574    -0.44672    25.23060     3.98830     0.19944
  largest force 47.5 meV/Å
point 2
DAV:  13    -0.118912517433E+04   -0.84081E-06   -0.54388E-06 21280   0.241E-02
   1 F= -.11891252E+04 E0= -.11891252E+04  d E =0.000000E+00
  in kB      -0.36408    -1.50744    -0.77433    25.34572     3.76467    -0.09878
  largest force 29.1 meV/Å
point 3
DAV:  11    -0.118912598617E+04   -0.12049E-07   -0.50219E-06 22710   0.238E-02
   1 F= -.11891260E+04 E0= -.11891260E+04  d E =0.000000E+00
  in kB      -0.81679    -0.85368    -0.76138    25.30325     3.82357     0.02515
  largest force 12.9 meV/Å
point 4
DAV:  11    -0.118912601666E+04   -0.87758E-06   -0.26581E-06 21190   0.190E-02
   1 F= -.11891260E+04 E0= -.11891260E+04  d E =0.000000E+00
  in kB      -0.83875    -0.55149    -0.81708    25.10624     3.85087     0.05165
  largest force 19.5 meV/Å
point 5
DAV:  10    -0.118912643575E+04    0.62471E-07   -0.33771E-06 20090   0.221E-02
   1 F= -.11891264E+04 E0= -.11891264E+04  d E =0.000000E+00
  in kB      -0.75433    -0.59036    -0.74089    25.07776     3.79428    -0.00249
  largest force 7.9 meV/Å
```

The last point's cell, positions and forces are:

```
  volume of cell :      751.58
      direct lattice vectors                 reciprocal lattice vectors
     0.001742357  4.226696980 -0.011624079     0.056674685  0.236592900  0.009053799
    -1.528711302 -0.029727109 10.346204878    -0.000384692  0.000265817  0.096597722
    17.175130393 -4.117270454  0.079728412     0.058183731 -0.000000342  0.008596980

 POSITION                                       TOTAL-FORCE (eV/Angst)
 -----------------------------------------------------------------------------------
     10.92825     -1.36913      2.22069        -0.000051      0.001746     -0.000422
      6.97039     -0.89295      3.28941        -0.000045     -0.000115      0.005026
      0.37489      2.00266      5.48876         0.002935     -0.003046     -0.001080
     13.24591     -1.57333      7.48993         0.001001     -0.001527      0.000121
     13.14049      0.66031      2.20532        -0.003072     -0.000791      0.001945
      9.43909      0.79886      3.92134        -0.000388      0.000329     -0.001346
      9.19439     -1.33244      9.40356        -0.001170      0.000069      0.001445
      5.74694      1.30651      1.30982         0.000083      0.000839     -0.003849
     -0.42720      2.15217      9.19602         0.003727     -0.000538     -0.001206
     12.41459      0.58789      5.29942         0.001284      0.002003      0.002108
     15.02496     -1.46667      0.48488        -0.001271      0.000958     -0.000483
      2.54621      1.73078      8.39078         0.002129     -0.000768      0.006180
     16.63878     -3.75241      2.86506        -0.002604     -0.001655     -0.000327
     15.79149      0.14827      7.23808        -0.001763      0.000579      0.002423
     11.69466      0.62681      9.31061         0.000106      0.000108      0.002389
     14.65870     -1.61497      4.23447         0.001743      0.002760     -0.000264
      2.87200      1.63547      3.20639        -0.007601     -0.001182      0.001636
      2.83597     -0.35202      6.14360         0.002259     -0.001449     -0.001233
      5.53370      1.21614      4.90813         0.003449      0.001872     -0.005742
      8.00052      0.74037      7.17684         0.001541      0.000135      0.001355
      5.71774     -1.20214      9.37922        -0.003069      0.001953      0.001041
      3.17882     -0.51103      0.96947         0.001434     -0.002182     -0.004867
      8.87373      0.93679      0.64424         0.000487      0.000298     -0.002557
     10.10938     -1.39171      6.31788        -0.001143     -0.000397     -0.002292
 -----------------------------------------------------------------------------------
    total drift:                                0.004239      0.010336      0.004325
```

Step 4:

```
point 1
DAV:  14    -0.118850611583E+04   -0.59461E-06   -0.10577E-05 18720   0.154E-02
   1 F= -.11885061E+04 E0= -.11885061E+04  d E =0.000000E+00
  in kB       5.70493     2.49286     2.66197    40.35464     5.51496     0.69447
  largest force 320.8 meV/Å
point 2
DAV:  16    -0.118862872582E+04   -0.10755E-05   -0.17705E-06 19080   0.142E-02
   1 F= -.11886287E+04 E0= -.11886287E+04  d E =0.000000E+00
  in kB      -0.04735     0.41377    -0.58405    29.12848     4.55576     0.06055
  largest force 78.9 meV/Å
point 3
DAV:  15    -0.118865237395E+04   -0.10053E-05   -0.32703E-06 20600   0.144E-02
   1 F= -.11886524E+04 E0= -.11886524E+04  d E =0.000000E+00
  in kB      -0.47491    -0.71526    -0.51747    24.95645     3.65219     0.34033
  largest force 49.9 meV/Å
point 4
DAV:  16    -0.118866886963E+04   -0.63547E-06   -0.23149E-06 20150   0.165E-02
   1 F= -.11886689E+04 E0= -.11886689E+04  d E =0.000000E+00
  in kB      -0.90259    -0.67751    -0.74260    20.99642     3.29885     0.07627
  largest force 96.4 meV/Å
point 5
DAV:  16    -0.118868773855E+04   -0.82830E-06   -0.23568E-06 19320   0.162E-02
   1 F= -.11886877E+04 E0= -.11886877E+04  d E =0.000000E+00
  in kB      -1.36498    -0.80737    -0.74766    18.06777     2.81357     0.22876
  largest force 154.3 meV/Å
point 6
DAV:  17    -0.118871450282E+04   -0.89382E-06   -0.11091E-06 18500   0.142E-02
   1 F= -.11887145E+04 E0= -.11887145E+04  d E =0.000000E+00
  in kB      -2.41119    -1.39421    -1.12228    17.85278     3.01842    -0.44131
  largest force 182.1 meV/Å
point 7
DAV:  17    -0.118874499366E+04   -0.93361E-06   -0.11955E-06 19640   0.153E-02
   1 F= -.11887450E+04 E0= -.11887450E+04  d E =0.000000E+00
  in kB      -1.46079    -1.35523    -0.92318    18.69107     2.50566    -0.27604
  largest force 129.6 meV/Å
point 8
DAV:  17    -0.118878808010E+04   -0.53686E-06   -0.10311E-06 18570   0.137E-02
   1 F= -.11887881E+04 E0= -.11887881E+04  d E =0.000000E+00
  in kB       0.07594    -1.49112    -0.90507    18.77666     2.82412    -0.09883
  largest force 127.5 meV/Å
point 9
DAV:  17    -0.118883446459E+04   -0.36325E-06   -0.12180E-06 19130   0.128E-02
   1 F= -.11888345E+04 E0= -.11888345E+04  d E =0.000000E+00
  in kB       0.29286    -0.94798    -1.11658    16.20849     2.14120     0.12540
  largest force 166.7 meV/Å
point 10
DAV:  17    -0.118888053491E+04   -0.66390E-06   -0.15888E-06 18750   0.139E-02
   1 F= -.11888805E+04 E0= -.11888805E+04  d E =0.000000E+00
  in kB       0.56230     0.42615    -1.23335    11.65069     1.42272    -0.10677
  largest force 201.4 meV/Å
point 11
DAV:  16    -0.118894016240E+04   -0.11631E-05   -0.23234E-06 19870   0.161E-02
   1 F= -.11889402E+04 E0= -.11889402E+04  d E =0.000000E+00
  in kB      -1.10914    -0.00989    -1.23051     7.95826     0.76333     0.21812
  largest force 197.8 meV/Å
point 12
DAV:  17    -0.118900626836E+04   -0.85661E-06   -0.18982E-06 19600   0.127E-02
   1 F= -.11890063E+04 E0= -.11890063E+04  d E =0.000000E+00
  in kB      -1.60558    -0.57972    -1.40693     4.86395     0.35547     0.02892
  largest force 238.2 meV/Å
point 13
DAV:  17    -0.118906836672E+04   -0.13358E-06   -0.14436E-06 18980   0.132E-02
   1 F= -.11890684E+04 E0= -.11890684E+04  d E =0.000000E+00
  in kB      -2.14046    -2.22509    -0.84234     0.83833     0.17704    -0.03738
  largest force 239.1 meV/Å
point 14
DAV:  17    -0.118913163625E+04   -0.68348E-06   -0.17064E-06 19710   0.145E-02
   1 F= -.11891316E+04 E0= -.11891316E+04  d E =0.000000E+00
  in kB      -1.14627    -0.72750    -0.93506    -2.44465     0.05239    -0.12069
  largest force 212.0 meV/Å
point 15
DAV:  17    -0.118918663618E+04   -0.47766E-06   -0.10248E-06 18640   0.127E-02
   1 F= -.11891866E+04 E0= -.11891866E+04  d E =0.000000E+00
  in kB      -0.60428    -0.18232    -0.79607    -5.78422    -1.01959     0.08756
  largest force 138.9 meV/Å
point 16
DAV:  17    -0.118922934488E+04   -0.59051E-06   -0.13416E-06 18950   0.145E-02
   1 F= -.11892293E+04 E0= -.11892293E+04  d E =0.000000E+00
  in kB      -0.95891    -0.07116    -0.85823    -9.42373    -1.16709    -0.05310
  largest force 171.3 meV/Å
point 17
DAV:  14    -0.118922934527E+04    0.21197E-06   -0.73506E-06 18910   0.150E-02
   1 F= -.11892293E+04 E0= -.11892293E+04  d E =0.000000E+00
  in kB      -0.93205    -0.04614    -0.83130    -9.42462    -1.16629    -0.05344
  largest force 173.4 meV/Å
point 18
DAV:  17    -0.118928999975E+04   -0.28425E-06   -0.14413E-06 19290   0.135E-02
   1 F= -.11892900E+04 E0= -.11892900E+04  d E =0.000000E+00
  in kB      -1.03414    -0.87206    -1.11555   -12.97234    -2.04091    -0.25284
  largest force 88.2 meV/Å
point 19
DAV:  17    -0.118933776251E+04   -0.10353E-05   -0.17216E-06 19890   0.138E-02
   1 F= -.11893378E+04 E0= -.11893378E+04  d E =0.000000E+00
  in kB      -0.77102    -1.08653    -0.83916   -16.39314    -2.58200    -0.10845
  largest force 105.8 meV/Å
```

The last point's cell, positions and forces are:

```
  volume of cell :      748.22
      direct lattice vectors                 reciprocal lattice vectors
     0.000334000  4.237933021 -0.002479300     0.066617637  0.235964622  0.009887533
    -1.507182286 -0.008259593 10.351813137    -0.000468955  0.000056511  0.096533202
    17.042904863 -4.815147901  0.085612706     0.058632666  0.000000373  0.008536680

 POSITION                                       TOTAL-FORCE (eV/Angst)
 -----------------------------------------------------------------------------------
     10.82361     -1.18266      2.24648         0.006360      0.024379      0.005386
      6.94288     -1.39321      3.28729        -0.029582      0.003524     -0.008644
      0.45882      0.36668      5.54162        -0.049489     -0.016128     -0.024219
     12.97157     -1.10534      7.61903         0.053652      0.046460     -0.078534
     13.02453     -3.22938      2.26522        -0.003748      0.004544      0.022754
      9.29350      0.88891      3.92731         0.009482      0.002091      0.001313
      9.12020     -1.22000      9.41017        -0.017926      0.009528      0.011535
      5.69976      0.68390      1.32026        -0.002961     -0.017998     -0.002118
     -0.31430      0.27230      9.19946        -0.012683     -0.045157      0.004900
     12.34796     -3.23674      5.35259         0.003617      0.001562      0.044750
     14.94325     -1.08127      0.57827        -0.018582      0.008591     -0.003576
      2.64811      0.53790      8.37594         0.000256     -0.033010     -0.016640
     16.48270     -3.16919      2.66789        -0.001498      0.024049      0.041706
     15.75162     -2.43186      7.27335        -0.030438     -0.052402      0.012655
     11.52028     -3.26433      9.41400         0.035036      0.009020     -0.007291
     14.60145     -0.99623      4.26290         0.022745      0.033658     -0.006867
      2.83266      0.51674      3.14793        -0.005219     -0.012610      0.010564
      2.88747      2.63230      6.07872         0.024636     -0.034361      0.001974
      5.47582      0.72173      4.90154        -0.004935     -0.001973     -0.002599
      7.90317      0.90295      7.19013        -0.000108      0.025126      0.026647
      5.65083     -1.30492      9.42736        -0.005507      0.020965     -0.013714
      3.15982      2.65825      0.90249         0.002248     -0.025387     -0.009415
      8.81141      0.83919      0.66098         0.015265      0.000762      0.000410
      9.98856     -1.20031      6.30084         0.009379      0.024768     -0.010975
 -----------------------------------------------------------------------------------
    total drift:                               -0.007745     -0.010086      0.004183
```

The table follows the longest of each kind of bond that the unstrained crystal has, which are the contacts within 1.2 times an atom's nearest distance and under 1 Å longer than the sum of the covalent radii. Together, the steps are:

| strain (%) | stress (GPa) | energy (meV/atom) | volume (Å³/atom) | space group | longest Bi–Bi (Å) | longest Bi–Er (Å) | longest Bi–Sb (Å) | longest Er–Sb (Å) |
| --- | --- | --- | --- | --- | --- | --- | --- | --- |
| 0.00 | 0.000 | 0.00 | 30.713 | Cm | 3.825 | 3.607 | 3.304 | 3.204 |
| 4.00 | 1.128 | 4.34 | 30.784 | P1 | 3.982 | 3.611 | 3.352 | 3.296 |
| 8.00 | 2.041 | 16.62 | 30.997 | P1 | 4.210 | 3.652 | 3.406 | 3.425 |
| 12.04 | 2.536 | 34.56 | 31.316 | P1 | 4.531 | 3.860 | 3.467 | 3.595 |
| 16.15 | -1.659 | 25.75 | 31.176 | P1 | 6.375 | 6.344 | 3.386 | 3.338 |

At step 4 the atoms were still moving when the relaxation stopped, with a force of 106 meV/Å, so that row is no relaxed state. In the relaxed steps the other five stresses stay within 0.017 GPa of the unstrained cell's. The first step's rise in stress over its strain is 28.2 GPa, where the elastic tensor, calculated separately, gives 28.8 for a very small one. The work of a step is the mean of stress times volume at its two ends, times its logarithmic strain, summed over the components. Up to step 3 that comes to 34.2 meV per atom, against a rise in energy of 34.6.

The stress was at its highest in the last relaxed step, and the next step did not settle, so that stress, 2.54 GPa at a strain of 12.0%, is only a lower bound on this path's strength.

### All the loads

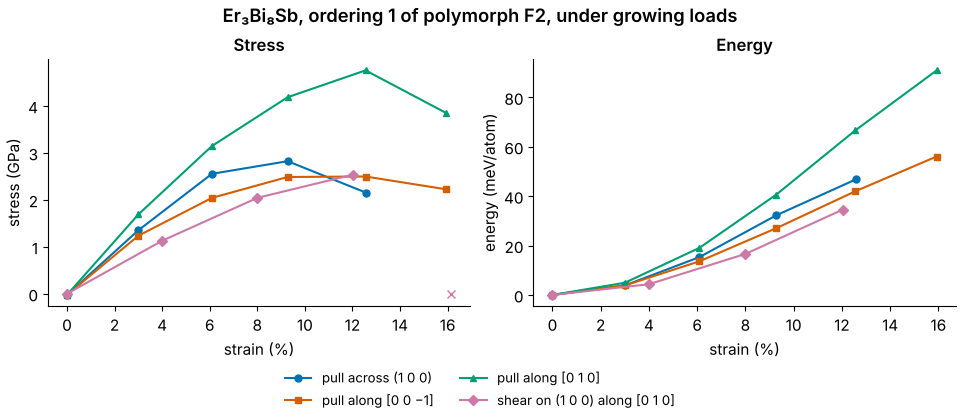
The stress (left) and the energy (right) of ordering 1 of polymorph F2 along each load, with the other strains and the atoms relaxed at every step. A curve's peak, which lies near its highest point, is its ideal strength. A curve that ends without a peak gives only a lower bound on its strength. A cross at zero stress marks the strain of a further step, which isn't drawn since its atoms didn't settle.

In the shear on (1 0 0) along [0 1 0], the atoms were still moving when the last step stopped, with a force of 106 meV/Å. By then one Bi–Er contact had come from 5.29 Å at rest to a bond's 3.30, so the structure may have been changing into another. These strengths are for a perfect crystal at 0 K, with its symmetry kept, and along these loads alone. The weakest direction may be another, and vibrations and flaws would lower them all. Their ranges come from the steps' size alone, and leave out the k-mesh and the functional's error.

## Thermal expansion and heat capacity of polymorph F2

The phonons here are calculated in the learned interatomic potential that was used for the structure search.

A harmonic crystal doesn't expand. A real one does because its frequencies change with strain, so that straining it can lower the phonons' free energy at the cost of some elastic energy. Two routes are taken. The first expands to first order about the static structure, which gives every direction. The second finds the least of the free energy over several volumes, which also gives the bulk modulus against temperature, but it keeps the static shape of the cell at each volume. Neither includes the change of frequency that the phonons' own amplitudes bring.

Polymorph F2 is an ensemble of orderings. The values are for ordering F2-20 (Cm, 24 atoms) and ordering F2-1 (Cm, 24 atoms), which stand for 65% and 33% of its weight at 300 K, each for itself and for any uncalculated orderings that are assigned to it. Its values are their averages with those weights, scaled to add up to one, at every temperature, and a spread is their weighted standard deviation. Each is a periodic ordering, so disorder within a crystal isn't included.

### Ordering F2-20

The ordering (Cm, 24 atoms) was taken from DFT and relaxed again in the learned potential, since phonons need a structure at rest in the forces that are used. Its volume went from 30.698 to 30.141 Å³ per atom, a change of −1.8%, and the furthest that an atom moved within the cell was 0.109 Å. The conventional cell is then a = 33.385, b = 4.226 and c = 10.359 Å, with α = 90.0°, β = 98.1° and γ = 90.0°.

The force constants come from moving each of the 24 atoms of the primitive cell by ±0.02 Å along three axes, in a supercell of 1248 atoms whose shortest repeat is 36.1 Å. On a mesh of 18×8×4 wave vectors, which avoids Γ, the frequencies reach 4.29 THz and average 2.28 THz. The lowest is 0.14 THz, so none is imaginary.

The mesh's modes are spread as follows, per atom of the crystal. Each mode is divided among the elements by their shares of its kinetic energy.

| Frequency (THz) | All | Sb | Er | Bi |
| --- | --- | --- | --- | --- |
| 0.00 to 0.14 | 0.0001 | 0.0000 | 0.0000 | 0.0001 |
| 0.14 to 0.29 | 0.0019 | 0.0001 | 0.0004 | 0.0014 |
| 0.29 to 0.43 | 0.0075 | 0.0004 | 0.0016 | 0.0056 |
| 0.43 to 0.57 | 0.0168 | 0.0006 | 0.0029 | 0.0133 |
| 0.57 to 0.71 | 0.0418 | 0.0012 | 0.0057 | 0.0349 |
| 0.71 to 0.86 | 0.0638 | 0.0016 | 0.0075 | 0.0546 |
| 0.86 to 1.00 | 0.1079 | 0.0018 | 0.0104 | 0.0957 |
| 1.00 to 1.14 | 0.1515 | 0.0034 | 0.0154 | 0.1326 |
| 1.14 to 1.29 | 0.1477 | 0.0034 | 0.0157 | 0.1286 |
| 1.29 to 1.43 | 0.1574 | 0.0039 | 0.0179 | 0.1356 |
| 1.43 to 1.57 | 0.1363 | 0.0033 | 0.0174 | 0.1156 |
| 1.57 to 1.72 | 0.1277 | 0.0045 | 0.0284 | 0.0949 |
| 1.72 to 1.86 | 0.1231 | 0.0056 | 0.0329 | 0.0847 |
| 1.86 to 2.00 | 0.1304 | 0.0065 | 0.0378 | 0.0860 |
| 2.00 to 2.14 | 0.1492 | 0.0063 | 0.0421 | 0.1008 |
| 2.14 to 2.29 | 0.1657 | 0.0058 | 0.0400 | 0.1198 |
| 2.29 to 2.43 | 0.1700 | 0.0059 | 0.0350 | 0.1291 |
| 2.43 to 2.57 | 0.1736 | 0.0061 | 0.0338 | 0.1337 |
| 2.57 to 2.72 | 0.1821 | 0.0052 | 0.0292 | 0.1477 |
| 2.72 to 2.86 | 0.1254 | 0.0056 | 0.0336 | 0.0862 |
| 2.86 to 3.00 | 0.1143 | 0.0058 | 0.0439 | 0.0646 |
| 3.00 to 3.15 | 0.0959 | 0.0091 | 0.0358 | 0.0510 |
| 3.15 to 3.29 | 0.1050 | 0.0212 | 0.0406 | 0.0432 |
| 3.29 to 3.43 | 0.1102 | 0.0111 | 0.0528 | 0.0463 |
| 3.43 to 3.57 | 0.0720 | 0.0087 | 0.0345 | 0.0289 |
| 3.57 to 3.72 | 0.0826 | 0.0032 | 0.0440 | 0.0354 |
| 3.72 to 3.86 | 0.0639 | 0.0126 | 0.0328 | 0.0186 |
| 3.86 to 4.00 | 0.0509 | 0.0251 | 0.0194 | 0.0065 |
| 4.00 to 4.15 | 0.0370 | 0.0235 | 0.0122 | 0.0013 |
| 4.15 to 4.29 | 0.0880 | 0.0584 | 0.0263 | 0.0032 |

#### Heat capacity and entropy

With x = hν/kT, a mode adds k·x²eˣ/(eˣ − 1)² to the heat capacity, k[x/(eˣ − 1) − ln(1 − e⁻ˣ)] to the entropy, and hν/2 + kT ln(1 − e⁻ˣ) to the free energy. These are averaged over the mesh, and given per atom. The mean square frequency is 6.06 THz², which corresponds to a Debye temperature of (h/k)·√(5⟨ν²⟩/3) = 153 K.

| T (K) | Free energy (meV) | Energy (meV) | Entropy (k) | Cv (k) | Cv (J/(g K)) |
| --- | --- | --- | --- | --- | --- |
| 0 | 14.12 | 14.12 | 0.0000 | 0.0000 | 0.0000 |
| 30 | 13.55 | 15.34 | 0.6916 | 1.2555 | 0.0546 |
| 40 | 12.77 | 16.62 | 1.1178 | 1.7058 | 0.0741 |
| 50 | 11.63 | 18.24 | 1.5352 | 2.0290 | 0.0882 |
| 75 | 7.29 | 23.17 | 2.4561 | 2.4804 | 0.1078 |
| 100 | 1.17 | 28.76 | 3.2012 | 2.6853 | 0.1167 |
| 125 | −6.40 | 34.67 | 3.8129 | 2.7912 | 0.1213 |
| 150 | −15.19 | 40.75 | 4.3277 | 2.8520 | 0.1240 |
| 200 | −35.70 | 53.19 | 5.1580 | 2.9150 | 0.1267 |
| 250 | −59.39 | 65.83 | 5.8121 | 2.9451 | 0.1280 |
| 300 | −85.62 | 78.55 | 6.3506 | 2.9617 | 0.1287 |
| 350 | −113.99 | 91.34 | 6.8080 | 2.9718 | 0.1292 |
| 400 | −144.20 | 104.16 | 7.2053 | 2.9783 | 0.1295 |
| 450 | −176.02 | 117.00 | 7.5564 | 2.9829 | 0.1297 |
| 500 | −209.27 | 129.86 | 7.8708 | 2.9861 | 0.1298 |
| 600 | −279.51 | 155.61 | 8.4156 | 2.9903 | 0.1300 |
| 700 | −354.07 | 181.39 | 8.8768 | 2.9929 | 0.1301 |
| 800 | −432.32 | 207.19 | 9.2766 | 2.9946 | 0.1302 |
| 900 | −513.81 | 233.00 | 9.6294 | 2.9957 | 0.1302 |
| 1000 | −598.18 | 258.82 | 9.9450 | 2.9965 | 0.1302 |

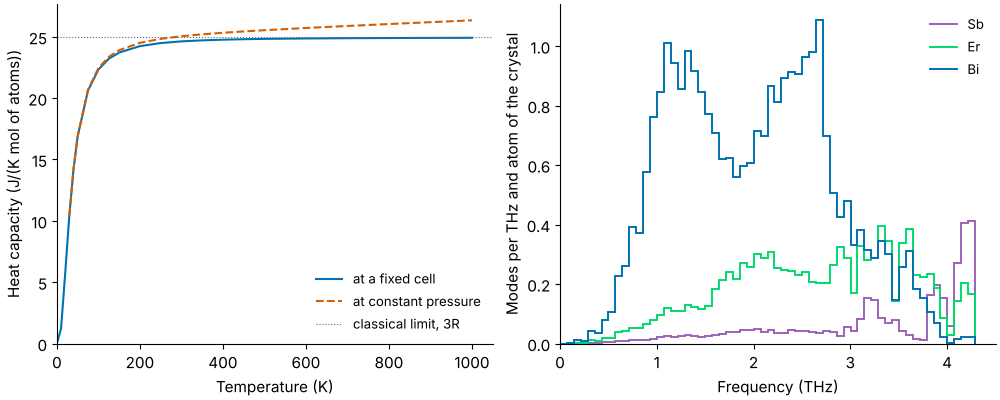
The lattice's heat capacity in ordering F2-20 (left), and the density of the phonons from which it comes, divided among the elements by their shares of each mode's kinetic energy (right).

#### Stiffness

The cell was strained by ±0.6% in each of the six Voigt directions, with shears as engineering strains, and its atoms were relaxed each time. x, y and z are the Cartesian axes in which the conventional cell's unit vectors are a = (1.000, 0.000, 0.005), b = (0.000, 1.000, 0.000), c = (−0.146, 0.000, 0.989). Stresses are in GPa, and positive in tension.

| Strain | xx | yy | zz | yz | xz | xy | Energy (meV/atom) | Largest shift (Å) |
| --- | --- | --- | --- | --- | --- | --- | --- | --- |
| +xx | 0.401 | 0.231 | 0.208 | 0.000 | 0.006 | 0.000 | 0.229 | 0.021 |
| −xx | −0.418 | −0.244 | −0.224 | 0.000 | −0.003 | 0.000 | 0.235 | 0.021 |
| +yy | 0.234 | 0.459 | 0.216 | 0.000 | 0.007 | 0.000 | 0.261 | 0.016 |
| −yy | −0.242 | −0.470 | −0.223 | 0.000 | −0.007 | 0.000 | 0.264 | 0.016 |
| +zz | 0.212 | 0.215 | 0.428 | 0.000 | −0.014 | 0.000 | 0.244 | 0.021 |
| −zz | −0.219 | −0.223 | −0.451 | 0.000 | 0.017 | 0.000 | 0.252 | 0.021 |
| +yz | −0.001 | −0.002 | −0.001 | 0.166 | 0.000 | −0.007 | 0.095 | 0.010 |
| −yz | −0.001 | −0.002 | −0.001 | −0.166 | 0.000 | 0.007 | 0.095 | 0.010 |
| +xz | 0.003 | 0.007 | −0.016 | 0.000 | 0.086 | 0.000 | 0.049 | 0.020 |
| −xz | −0.005 | −0.006 | 0.015 | 0.000 | −0.084 | 0.000 | 0.049 | 0.021 |
| +xy | −0.002 | −0.002 | −0.002 | −0.007 | 0.000 | 0.182 | 0.103 | 0.015 |
| −xy | −0.002 | −0.002 | −0.002 | 0.007 | 0.000 | −0.182 | 0.103 | 0.015 |

Each column of the stiffness is the difference between two such stresses over 0.012. So C₁₁ = (0.401 − (−0.418))/0.012 = 68.2 GPa. Making the matrix symmetric and giving it the relaxed structure's symmetry changes no entry by more than 0.1 GPa.

| C (GPa) | xx | yy | zz | yz | xz | xy |
| --- | --- | --- | --- | --- | --- | --- |
| xx | 68.2 | 39.7 | 36.0 | 0.0 | 0.8 | 0.0 |
| yy | 39.7 | 77.4 | 36.6 | 0.0 | 1.1 | 0.0 |
| zz | 36.0 | 36.6 | 73.2 | 0.0 | −2.6 | 0.0 |
| yz | 0.0 | 0.0 | 0.0 | 27.7 | 0.0 | −1.2 |
| xz | 0.8 | 1.1 | −2.6 | 0.0 | 14.1 | 0.0 |
| xy | 0.0 | 0.0 | 0.0 | −1.2 | 0.0 | 30.4 |

Its least eigenvalue is 13.8 GPa, so it resists every strain. Its inverse is the compliance S, and one over the sum of S's upper left nine entries is the static bulk modulus under even pressure, 49.1 GPa.

#### Grüneisen parameters

The force constants were calculated again in each of the twelve strained cells. A mode with eigenvector e and angular frequency ω then has γᵢ = −⟨e|∂D/∂εᵢ|e⟩/(2ω²) = −∂ln ω/∂εᵢ, where D is the dynamical matrix, and its volume parameter is the mean of γ along x, y and z. The optical modes at Γ are these. Each tensor is given the relaxed structure's symmetry, since a supercell can have less. Modes within 0.005 THz share their mean.

| Mode | THz | Mostly | γ xx | γ yy | γ zz | γ volume |
| --- | --- | --- | --- | --- | --- | --- |
| 4 | 0.59 | Bi 86% | 2.61 | 1.46 | 2.17 | 2.08 |
| 5 | 0.67 | Bi 75% | 1.86 | −0.02 | 0.93 | 0.92 |
| 6 | 0.81 | Bi 80% | −0.67 | −0.39 | 2.16 | 0.37 |
| 7 | 0.87 | Bi 85% | 2.42 | 2.17 | 1.32 | 1.97 |
| 8 | 0.96 | Bi 83% | 2.59 | 2.67 | 1.36 | 2.20 |
| 9 | 1.02 | Bi 86% | 0.36 | 0.73 | 2.89 | 1.33 |
| 10 | 1.07 | Bi 90% | −0.93 | 1.88 | 3.79 | 1.58 |
| 11 | 1.13 | Bi 95% | 0.49 | 0.17 | 2.00 | 0.89 |
| 12 | 1.15 | Bi 90% | 2.36 | 1.94 | 1.02 | 1.77 |
| 13 | 1.15 | Bi 80% | 2.36 | 1.94 | 1.02 | 1.77 |
| 14 | 1.22 | Bi 96% | 1.95 | 2.71 | 1.79 | 2.15 |
| 15 | 1.23 | Bi 81% | 1.08 | 0.84 | 2.37 | 1.43 |
| 16 | 1.25 | Bi 65% | 1.94 | 1.26 | 1.69 | 1.63 |
| 17 | 1.30 | Bi 94% | 1.66 | 2.90 | 1.34 | 1.97 |
| 18 | 1.34 | Bi 90% | 1.09 | 2.41 | 3.19 | 2.23 |
| 19 | 1.38 | Bi 91% | 0.39 | 1.09 | 1.23 | 0.90 |
| 20 | 1.41 | Bi 75% | 3.29 | 1.70 | 1.63 | 2.21 |
| 21 | 1.42 | Bi 84% | 3.24 | 1.54 | 2.18 | 2.32 |
| 22 | 1.49 | Bi 98% | 2.76 | 2.09 | 1.37 | 2.07 |
| 23 | 1.58 | Bi 67% | 1.84 | 0.89 | 1.68 | 1.47 |
| 24 | 1.73 | Bi 75% | 1.72 | 1.58 | 0.59 | 1.30 |
| 25 | 1.74 | Bi 53% | 0.79 | 2.13 | 0.88 | 1.26 |
| 26 | 1.79 | Bi 65% | 1.35 | 1.28 | 1.70 | 1.44 |
| 27 | 1.80 | Bi 81% | 2.43 | 1.88 | 2.60 | 2.30 |
| 28 | 1.88 | Bi 72% | 0.70 | 1.94 | 1.13 | 1.26 |
| 29 | 1.90 | Bi 79% | 2.01 | 1.39 | 1.75 | 1.72 |
| 30 | 1.92 | Bi 62% | 1.40 | 1.93 | 0.70 | 1.34 |
| 31 | 2.04 | Bi 70% | 1.51 | 1.66 | 0.70 | 1.29 |
| 32 | 2.05 | Bi 48% | 1.51 | 1.66 | 0.70 | 1.29 |
| 33 | 2.09 | Bi 66% | 1.36 | 2.06 | 0.82 | 1.41 |
| 34 | 2.15 | Bi 73% | 1.84 | 1.78 | 1.61 | 1.74 |
| 35 | 2.18 | Bi 73% | 1.13 | 2.05 | 0.72 | 1.30 |
| 36 | 2.19 | Bi 84% | 1.68 | 1.78 | 1.82 | 1.76 |
| 37 | 2.28 | Bi 74% | 1.04 | 1.09 | 1.50 | 1.21 |
| 38 | 2.30 | Bi 80% | 1.58 | 1.19 | 1.35 | 1.37 |
| 39 | 2.34 | Bi 86% | 0.70 | 1.66 | 0.71 | 1.02 |
| 40 | 2.36 | Bi 79% | 1.20 | 1.65 | 1.44 | 1.43 |
| 41 | 2.40 | Bi 83% | 0.94 | 1.29 | 1.01 | 1.08 |
| 42 | 2.50 | Bi 72% | 1.93 | 2.15 | 1.46 | 1.85 |
| 43 | 2.53 | Bi 89% | 1.25 | 1.39 | 1.09 | 1.24 |
| 44 | 2.54 | Bi 84% | 1.25 | 1.39 | 1.09 | 1.24 |
| 45 | 2.59 | Bi 65% | 1.60 | 1.68 | 1.25 | 1.51 |
| 46 | 2.60 | Bi 71% | 1.60 | 1.54 | 1.50 | 1.55 |
| 47 | 2.61 | Bi 80% | 1.60 | 1.54 | 1.50 | 1.55 |
| 48 | 2.64 | Bi 80% | 1.34 | 1.50 | 1.51 | 1.45 |
| 49 | 2.66 | Bi 83% | 0.97 | 1.37 | 0.84 | 1.06 |
| 50 | 2.77 | Bi 89% | 1.33 | 1.63 | 1.43 | 1.46 |
| 51 | 2.79 | Bi 76% | 0.81 | 1.14 | 1.59 | 1.18 |
| 52 | 2.84 | Bi 57% | 1.29 | 1.79 | 1.43 | 1.50 |
| 53 | 2.84 | Er 57% | 1.29 | 1.79 | 1.43 | 1.50 |
| 54 | 2.87 | Er 59% | 1.56 | 2.05 | 1.86 | 1.82 |
| 55 | 3.00 | Bi 89% | 0.98 | 1.25 | 1.59 | 1.27 |
| 56 | 3.06 | Bi 77% | 1.32 | 1.21 | 1.44 | 1.32 |
| 57 | 3.09 | Bi 54% | 2.15 | 2.03 | 1.51 | 1.90 |
| 58 | 3.14 | Er 56% | 2.03 | 1.66 | 0.94 | 1.54 |
| 59 | 3.26 | Er 48% | 1.14 | 1.36 | 1.39 | 1.30 |
| 60 | 3.28 | Bi 50% | 0.72 | 1.04 | 1.90 | 1.22 |
| 61 | 3.36 | Er 49% | 0.88 | 1.62 | 1.83 | 1.45 |
| 62 | 3.38 | Er 51% | 2.02 | 2.09 | 1.86 | 1.99 |
| 63 | 3.43 | Er 55% | 1.53 | 1.39 | 1.83 | 1.58 |
| 64 | 3.49 | Sb 45% | 1.06 | 1.69 | 1.24 | 1.33 |
| 65 | 3.56 | Er 44% | 0.83 | 1.25 | 1.93 | 1.34 |
| 66 | 3.65 | Er 57% | 1.52 | 1.88 | 1.41 | 1.60 |
| 67 | 3.76 | Er 57% | 0.86 | 1.37 | 2.94 | 1.72 |
| 68 | 3.84 | Sb 78% | 1.79 | 2.17 | 0.97 | 1.64 |
| 69 | 3.92 | Er 54% | 1.03 | 1.31 | 2.03 | 1.46 |
| 70 | 4.07 | Sb 68% | 1.82 | 1.93 | 1.12 | 1.63 |
| 71 | 4.11 | Sb 62% | 1.27 | 2.14 | 0.86 | 1.42 |
| 72 | 4.23 | Sb 63% | 1.24 | 1.82 | 1.32 | 1.46 |

Over the whole mesh, with the branches numbered by frequency at each wave vector:

| Branch | Range (THz) | Mean γ | Its standard deviation | Heat capacity at 300 K (k) | Mostly |
| --- | --- | --- | --- | --- | --- |
| 1 | 0.14 to 0.88 | 0.22 | 1.36 | 0.999 | Bi 88% |
| 2 | 0.16 to 0.93 | 0.96 | 0.40 | 0.999 | Bi 86% |
| 3 | 0.30 to 0.95 | 1.26 | 0.35 | 0.999 | Bi 87% |
| 4 | 0.54 to 1.03 | 1.27 | 0.36 | 0.998 | Bi 86% |
| 5 | 0.65 to 1.07 | 1.33 | 0.33 | 0.998 | Bi 87% |
| 6 | 0.74 to 1.10 | 1.35 | 0.33 | 0.998 | Bi 86% |
| 7 | 0.82 to 1.14 | 1.42 | 0.32 | 0.998 | Bi 86% |
| 8 | 0.93 to 1.17 | 1.40 | 0.31 | 0.998 | Bi 86% |
| 9 | 0.98 to 1.22 | 1.41 | 0.35 | 0.997 | Bi 88% |
| 10 | 1.03 to 1.30 | 1.32 | 0.35 | 0.997 | Bi 87% |
| 11 | 1.07 to 1.31 | 1.37 | 0.32 | 0.997 | Bi 87% |
| 12 | 1.11 to 1.33 | 1.31 | 0.24 | 0.997 | Bi 87% |
| 13 | 1.14 to 1.35 | 1.39 | 0.26 | 0.997 | Bi 87% |
| 14 | 1.16 to 1.42 | 1.57 | 0.27 | 0.996 | Bi 87% |
| 15 | 1.21 to 1.44 | 1.61 | 0.22 | 0.996 | Bi 87% |
| 16 | 1.24 to 1.48 | 1.58 | 0.22 | 0.996 | Bi 86% |
| 17 | 1.29 to 1.52 | 1.44 | 0.26 | 0.996 | Bi 84% |
| 18 | 1.33 to 1.59 | 1.54 | 0.27 | 0.995 | Bi 83% |
| 19 | 1.35 to 1.63 | 1.61 | 0.26 | 0.995 | Bi 82% |
| 20 | 1.39 to 1.66 | 1.61 | 0.28 | 0.995 | Bi 81% |
| 21 | 1.41 to 1.70 | 1.61 | 0.35 | 0.995 | Bi 80% |
| 22 | 1.47 to 1.73 | 1.48 | 0.33 | 0.994 | Bi 74% |
| 23 | 1.53 to 1.78 | 1.49 | 0.27 | 0.994 | Bi 72% |
| 24 | 1.62 to 1.83 | 1.53 | 0.28 | 0.994 | Bi 72% |
| 25 | 1.69 to 1.89 | 1.47 | 0.22 | 0.993 | Bi 71% |
| 26 | 1.72 to 1.96 | 1.51 | 0.22 | 0.993 | Bi 67% |
| 27 | 1.76 to 1.99 | 1.48 | 0.17 | 0.992 | Bi 65% |
| 28 | 1.85 to 2.04 | 1.39 | 0.19 | 0.992 | Bi 64% |
| 29 | 1.88 to 2.07 | 1.53 | 0.20 | 0.992 | Bi 67% |
| 30 | 1.92 to 2.11 | 1.42 | 0.22 | 0.991 | Bi 69% |
| 31 | 1.97 to 2.15 | 1.41 | 0.19 | 0.991 | Bi 68% |
| 32 | 2.00 to 2.18 | 1.28 | 0.15 | 0.991 | Bi 68% |
| 33 | 2.04 to 2.21 | 1.33 | 0.14 | 0.990 | Bi 67% |
| 34 | 2.11 to 2.24 | 1.32 | 0.14 | 0.990 | Bi 71% |
| 35 | 2.14 to 2.26 | 1.35 | 0.13 | 0.990 | Bi 70% |
| 36 | 2.16 to 2.29 | 1.37 | 0.12 | 0.989 | Bi 74% |
| 37 | 2.21 to 2.31 | 1.33 | 0.15 | 0.989 | Bi 76% |
| 38 | 2.28 to 2.35 | 1.35 | 0.15 | 0.989 | Bi 76% |
| 39 | 2.31 to 2.39 | 1.37 | 0.19 | 0.988 | Bi 78% |
| 40 | 2.34 to 2.43 | 1.33 | 0.17 | 0.988 | Bi 76% |
| 41 | 2.38 to 2.46 | 1.33 | 0.13 | 0.988 | Bi 76% |
| 42 | 2.42 to 2.49 | 1.36 | 0.14 | 0.987 | Bi 78% |
| 43 | 2.47 to 2.52 | 1.44 | 0.13 | 0.987 | Bi 76% |
| 44 | 2.50 to 2.56 | 1.41 | 0.10 | 0.986 | Bi 77% |
| 45 | 2.52 to 2.60 | 1.40 | 0.11 | 0.986 | Bi 77% |
| 46 | 2.56 to 2.64 | 1.37 | 0.11 | 0.986 | Bi 79% |
| 47 | 2.60 to 2.67 | 1.40 | 0.12 | 0.985 | Bi 82% |
| 48 | 2.61 to 2.69 | 1.39 | 0.12 | 0.985 | Bi 84% |
| 49 | 2.65 to 2.72 | 1.40 | 0.10 | 0.985 | Bi 80% |
| 50 | 2.69 to 2.76 | 1.38 | 0.08 | 0.984 | Bi 77% |
| 51 | 2.73 to 2.81 | 1.37 | 0.10 | 0.984 | Bi 73% |
| 52 | 2.78 to 2.86 | 1.37 | 0.11 | 0.983 | Bi 63% |
| 53 | 2.83 to 2.91 | 1.50 | 0.09 | 0.983 | Bi 57% |
| 54 | 2.87 to 2.98 | 1.48 | 0.10 | 0.982 | Bi 54% |
| 55 | 2.92 to 3.02 | 1.42 | 0.07 | 0.981 | Bi 60% |
| 56 | 2.97 to 3.11 | 1.46 | 0.06 | 0.981 | Bi 59% |
| 57 | 3.05 to 3.16 | 1.61 | 0.10 | 0.980 | Bi 50% |
| 58 | 3.08 to 3.18 | 1.55 | 0.07 | 0.979 | Bi 46% |
| 59 | 3.15 to 3.26 | 1.43 | 0.06 | 0.978 | Bi 37% |
| 60 | 3.18 to 3.31 | 1.42 | 0.14 | 0.978 | Bi 44% |
| 61 | 3.27 to 3.40 | 1.49 | 0.07 | 0.977 | Er 49% |
| 62 | 3.31 to 3.41 | 1.64 | 0.14 | 0.976 | Er 51% |
| 63 | 3.36 to 3.48 | 1.55 | 0.13 | 0.975 | Er 42% |
| 64 | 3.47 to 3.56 | 1.61 | 0.11 | 0.974 | Er 51% |
| 65 | 3.53 to 3.64 | 1.56 | 0.12 | 0.973 | Er 51% |
| 66 | 3.60 to 3.66 | 1.70 | 0.10 | 0.972 | Er 54% |
| 67 | 3.68 to 3.80 | 1.70 | 0.04 | 0.971 | Er 57% |
| 68 | 3.81 to 3.87 | 1.56 | 0.03 | 0.969 | Er 44% |
| 69 | 3.89 to 4.00 | 1.45 | 0.04 | 0.968 | Sb 51% |
| 70 | 4.07 to 4.19 | 1.59 | 0.04 | 0.965 | Sb 64% |
| 71 | 4.11 to 4.27 | 1.54 | 0.08 | 0.963 | Sb 66% |
| 72 | 4.20 to 4.29 | 1.49 | 0.06 | 0.962 | Sb 67% |

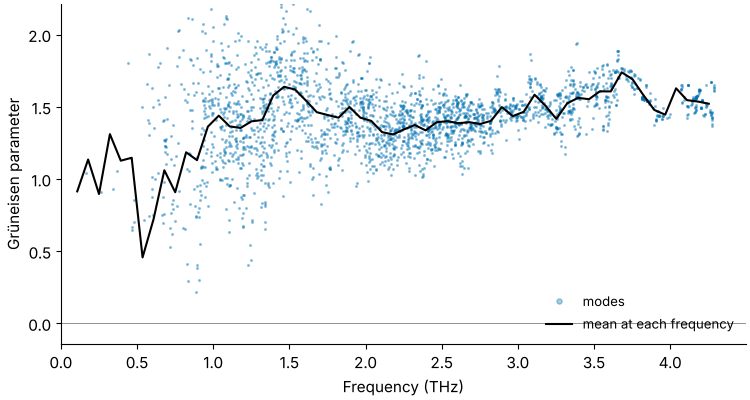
The volume Grüneisen parameters of 2,500 modes of ordering F2-20 picked at random from the mesh, of which 18 lie outside the plot. A positive one softens as the crystal swells. Modes with a negative one hold 0.3% of the heat capacity at 300 K.

#### Expansion to first order

Warming at a fixed cell builds up a thermal pressure, positive in compression, whose slope with temperature is Σ c·γᵢ/V over the modes, where c is a mode's heat capacity. Letting the cell yield turns that into α = S·Σ c·γ/V. At 300 K, Cv = 2.9617 k per atom and V = 30.141 Å³ per atom, so Cv/V = 1.3566 MPa/K.

| Direction | γ, weighted by heat capacity | Thermal pressure's slope (MPa/K) | α (10⁻⁶/K) |
| --- | --- | --- | --- |
| xx | 1.313 | 1.782 | 10.08 |
| yy | 1.498 | 2.032 | 14.05 |
| zz | 1.465 | 1.987 | 15.02 |
| yz | 0.000 | 0.000 | 0.00 |
| xz | −0.052 | −0.071 | −3.93 |
| xy | 0.000 | 0.000 | 0.00 |

The first three add up to a volume coefficient of 39.2×10⁻⁶/K, and the shears are engineering strains. The tensor's principal values are 9.4, 14.0, 15.7×10⁻⁶/K. Zero-point motion alone swells the static cell by 0.22% in volume. The heat capacity at constant pressure adds T·V·α·C·α, which is 0.0502 k per atom at 300 K.

| T (K) | γ = αBV/Cv | α along a (10⁻⁶/K) | along b | along c | α volume | Volume over the static one (%) | Cp (J/(K mol of atoms)) |
| --- | --- | --- | --- | --- | --- | --- | --- |
| 30 | 1.381 | 4.04 | 4.30 | 7.93 | 16.18 | 0.238 | 10.446 |
| 40 | 1.393 | 5.68 | 6.73 | 9.92 | 22.18 | 0.258 | 14.200 |
| 50 | 1.400 | 6.83 | 8.55 | 11.34 | 26.52 | 0.282 | 16.902 |
| 75 | 1.408 | 8.41 | 11.17 | 13.34 | 32.61 | 0.357 | 20.695 |
| 100 | 1.412 | 9.12 | 12.39 | 14.25 | 35.39 | 0.443 | 22.440 |
| 125 | 1.414 | 9.48 | 13.02 | 14.72 | 36.83 | 0.533 | 23.361 |
| 150 | 1.414 | 9.69 | 13.39 | 14.99 | 37.66 | 0.626 | 23.906 |
| 200 | 1.415 | 9.90 | 13.77 | 15.28 | 38.52 | 0.817 | 24.506 |
| 250 | 1.416 | 10.01 | 13.95 | 15.41 | 38.93 | 1.011 | 24.831 |
| 300 | 1.416 | 10.06 | 14.05 | 15.48 | 39.15 | 1.206 | 25.042 |
| 350 | 1.416 | 10.10 | 14.11 | 15.53 | 39.29 | 1.402 | 25.199 |
| 400 | 1.416 | 10.12 | 14.15 | 15.56 | 39.38 | 1.599 | 25.326 |
| 450 | 1.416 | 10.13 | 14.18 | 15.58 | 39.44 | 1.796 | 25.436 |
| 500 | 1.416 | 10.14 | 14.20 | 15.59 | 39.49 | 1.993 | 25.535 |
| 600 | 1.417 | 10.16 | 14.22 | 15.61 | 39.54 | 2.388 | 25.715 |
| 700 | 1.417 | 10.17 | 14.24 | 15.62 | 39.58 | 2.784 | 25.879 |
| 800 | 1.417 | 10.17 | 14.25 | 15.63 | 39.60 | 3.180 | 26.037 |
| 900 | 1.417 | 10.18 | 14.26 | 15.64 | 39.62 | 3.576 | 26.190 |
| 1000 | 1.417 | 10.18 | 14.26 | 15.64 | 39.63 | 3.972 | 26.340 |

Under 30 K the mesh is too coarse for the few modes that count.

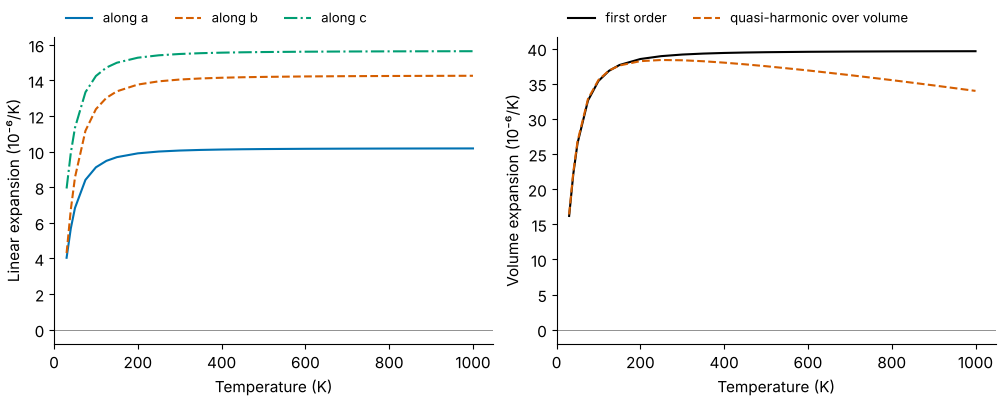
The coefficients of thermal expansion of ordering F2-20, along the conventional cell's axes to first order (left) and of its volume (right). The quasi-harmonic curve ends where its least free energy leaves the volumes in the fit, or at 1,000 K.

#### The quasi-harmonic approximation over volume

At each of these volumes the cell's shape and the atoms were relaxed in the static potential, and the phonons were calculated again. Energies are in meV per atom, the static one being measured from the static minimum.

| Change (%) | Volume (Å³/atom) | Static energy | Static pressure (GPa) | Lowest mode (THz) | Mean (THz) | Phonons' free energy at 0 K | 300 K | 600 K | 900 K | In the fit |
| --- | --- | --- | --- | --- | --- | --- | --- | --- | --- | --- |
| −3.5 | 29.087 | 6.13 | 1.935 | 0.14 | 2.402 | 14.90 | −81.53 | −271.41 | −501.68 | no |
| −2.0 | 29.539 | 1.93 | 1.051 | 0.14 | 2.346 | 14.56 | −83.30 | −274.91 | −506.93 | yes |
| −1.0 | 29.840 | 0.47 | 0.508 | 0.14 | 2.310 | 14.33 | −84.51 | −277.31 | −510.52 | yes |
| 0.0 | 30.141 | 0.00 | 0.000 | 0.14 | 2.276 | 14.12 | −85.62 | −279.51 | −513.81 | yes |
| 1.0 | 30.443 | 0.45 | −0.474 | 0.13 | 2.244 | 13.92 | −86.71 | −281.67 | −517.05 | yes |
| 2.0 | 30.744 | 1.76 | −0.912 | 0.13 | 2.214 | 13.74 | −87.76 | −283.74 | −520.14 | yes |
| 3.5 | 31.196 | 5.19 | −1.507 | 0.13 | 2.171 | 13.47 | −89.33 | −286.86 | −524.82 | yes |
| 5.0 | 31.649 | 10.19 | −2.027 | 0.13 | 2.132 | 13.23 | −90.80 | −289.77 | −529.18 | yes |
| 7.0 | 32.251 | 18.93 | −2.591 | 0.12 | 2.092 | 12.98 | −92.38 | −292.92 | −533.89 | yes |
| 9.5 | 33.005 | 32.31 | −3.042 | 0.10 | 2.061 | 12.78 | −93.81 | −295.74 | −538.11 | yes |

Modes that are imaginary or under 0.1 THz are left out of the sums, and take their entropy with them. So the fit uses the longest run of volumes round the static one in which a real lowest mode keeps a third of its frequency, the share that is left out changes by under 0.05%, the cell relaxed, and the results lie on smooth curves.

The static energy is fitted by a third-order Birch–Murnaghan curve, which gives the calculated pressures within 0.09 GPa, and the phonons' free energy by a parabola, which misses it at 300 K by at most 0.114 meV per atom. Their sum F is least at the equilibrium volume. There B = V·∂²F/∂V², α = (∂s/∂V)/B with s the entropy, and Cp = Cv + T·V·B·α².

| T (K) | Volume (Å³/atom) | B (GPa) | α volume (10⁻⁶/K) | The same to first order | Cp (J/(K mol of atoms)) |
| --- | --- | --- | --- | --- | --- |
| 0 | 30.2050 | 50.2 | 0.0 | 0.0 | 0.000 |
| 50 | 30.2232 | 50.0 | 26.8 | 26.5 | 16.953 |
| 75 | 30.2466 | 49.9 | 32.8 | 32.6 | 20.737 |
| 100 | 30.2726 | 49.8 | 35.5 | 35.4 | 22.473 |
| 125 | 30.2995 | 49.7 | 36.9 | 36.8 | 23.387 |
| 150 | 30.3281 | 49.5 | 37.6 | 37.7 | 23.927 |
| 200 | 30.3853 | 49.3 | 38.2 | 38.5 | 24.517 |
| 250 | 30.4442 | 49.1 | 38.4 | 38.9 | 24.832 |
| 300 | 30.5023 | 48.9 | 38.3 | 39.2 | 25.032 |
| 350 | 30.5612 | 48.7 | 38.2 | 39.3 | 25.176 |
| 400 | 30.6193 | 48.5 | 38.0 | 39.4 | 25.288 |
| 450 | 30.6773 | 48.3 | 37.8 | 39.4 | 25.381 |
| 500 | 30.7354 | 48.2 | 37.5 | 39.5 | 25.461 |
| 600 | 30.8498 | 47.9 | 36.9 | 39.5 | 25.596 |
| 700 | 30.9624 | 47.8 | 36.2 | 39.6 | 25.707 |
| 800 | 31.0733 | 47.6 | 35.5 | 39.6 | 25.801 |
| 900 | 31.1834 | 47.5 | 34.8 | 39.6 | 25.882 |
| 1000 | 31.2908 | 47.5 | 34.0 | 39.6 | 25.951 |

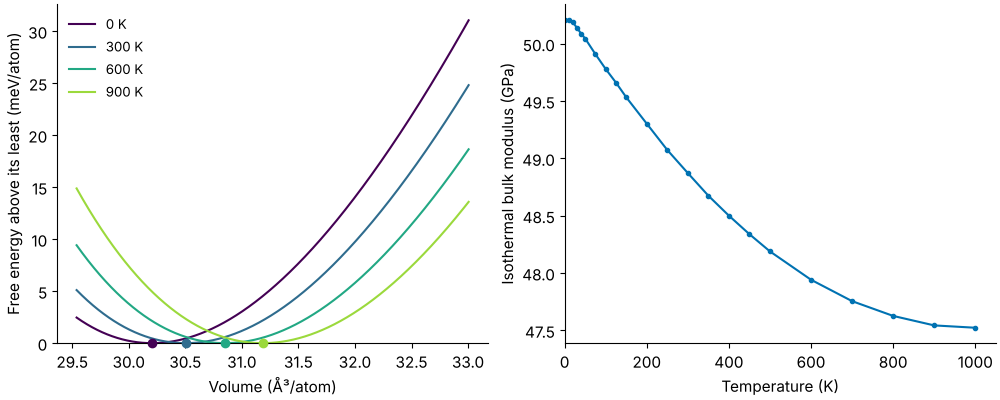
The fitted quasi-harmonic free energy of ordering F2-20 against volume, each curve measured from its own lowest value, with a dot on each minimum that lies inside the range (left). The bulk modulus is the curvature at the minimum (right).

#### Error bars

The first-order calculation was repeated with a supercell of 720 atoms, a mesh of 14×6×4 and strains of ±1.0%. Its lowest mode is 0.16 THz. At 300 K the two runs give the following.

| Run | α along a (10⁻⁶/K) | along b | along c | α volume | γ = αBV/Cv | Static B (GPa) | Cp (J/(K mol of atoms)) | Entropy (J/(K mol of atoms)) |
| --- | --- | --- | --- | --- | --- | --- | --- | --- |
| Main | 10.06 | 14.05 | 15.48 | 39.15 | 1.42 | 49.07 | 25.04 | 52.80 |
| Repeated | 10.56 | 12.77 | 16.35 | 39.25 | 1.42 | 49.04 | 25.04 | 52.80 |

The fit over volume was repeated without an outer volume.

| Fit | B (GPa) | α volume (10⁻⁶/K) |
| --- | --- | --- |
| All volumes | 48.87 | 38.34 |
| Without the smallest | 49.64 | 38.29 |
| Without the largest | 47.64 | 38.95 |

The potential was tested against r²SCAN+rVV10 in a cell of 24 atoms of ordering F2-20, at rest and with every atom moved at random by about 0.06 Å along each axis, one way and then the opposite way. The part of the forces that changes sign is harmonic, and the part that keeps its sign is anharmonic.

| Part | DFT's rms force (eV/Å) | The potential's over DFT's, by least squares | Rms miss |
| --- | --- | --- | --- |
| Harmonic | 0.3328 | 0.94 | 9% |
| Anharmonic | 0.0672 | 0.89 | 16% |

Scaling each set of constants to match DFT gives a further row. The expansion goes as the cubic constants over the square of the harmonic ones, γ as their plain ratio, B as the harmonic ones, and the entropy as −1.5R times their logarithm.

| Value | Source | Arithmetic | Change |
| --- | --- | --- | --- |
| Volume expansion, first order (10⁻⁶/K) | supercell, mesh and strain | 39.25 − 39.15 | 0.10 |
| Volume expansion, first order (10⁻⁶/K) | the two theories | 38.34 − 39.15 | −0.81 |
| Volume expansion, first order (10⁻⁶/K) | the potential against DFT | 39.15 × (0.94²/0.89 − 1) | −0.28 |
| Volume expansion, quasi-harmonic over volume (10⁻⁶/K) | the two theories | 39.15 − 38.34 | 0.81 |
| Volume expansion, quasi-harmonic over volume (10⁻⁶/K) | the fit's range | 38.95 − 38.34 | 0.61 |
| Volume expansion, quasi-harmonic over volume (10⁻⁶/K) | the potential against DFT | 38.34 × (0.94²/0.89 − 1) | −0.28 |
| Grüneisen parameter, αBV/Cv | supercell, mesh and strain | 1.42 − 1.42 | 0.00 |
| Grüneisen parameter, αBV/Cv | the two theories | −0.81 × 0.0362, which is BV/Cv in 10⁶ K | −0.03 |
| Grüneisen parameter, αBV/Cv | the potential against DFT | 1.42 × (0.94/0.89 − 1) | 0.08 |
| Cp (J/(K mol of atoms)) | supercell, mesh and strain | 25.04 − 25.04 | 0.00 |
| Cp (J/(K mol of atoms)) | the expansion's bar | 2 × 0.86/39.15 × 0.42, which is Cp − Cv | 0.02 |
| Vibrational entropy (J/(K mol of atoms)) | supercell, mesh and strain | 52.80 − 52.80 | 0.00 |
| Vibrational entropy (J/(K mol of atoms)) | the potential against DFT | 1.5R × ln 0.94 | −0.77 |
| Static bulk modulus (GPa) | supercell, mesh and strain | 49.04 − 49.07 | −0.03 |
| Static bulk modulus (GPa) | the potential against DFT | 49.07 × (1/0.94 − 1) | 3.13 |
| Bulk modulus, quasi-harmonic over volume (GPa) | the fit's range | 47.64 − 48.87 | −1.23 |
| Bulk modulus, quasi-harmonic over volume (GPa) | the potential against DFT | 48.87 × (1/0.94 − 1) | 3.12 |

A value's bar is the root of the sum of the squares of its changes, and at least one in the last place that is printed.

### Ordering F2-1

The ordering (Cm, 24 atoms) was taken from DFT and relaxed again in the learned potential, since phonons need a structure at rest in the forces that are used. Its volume went from 30.680 to 30.144 Å³ per atom, a change of −1.7%, and the furthest that an atom moved within the cell was 0.114 Å. The conventional cell is then a = 33.391, b = 4.235 and c = 10.334 Å, with α = 90.0°, β = 98.0° and γ = 90.0°.

The force constants come from moving each of the 24 atoms of the primitive cell by ±0.02 Å along three axes, in a supercell of 1248 atoms whose shortest repeat is 36.1 Å. On a mesh of 18×8×4 wave vectors, which avoids Γ, the frequencies reach 4.35 THz and average 2.27 THz. The lowest is 0.13 THz, so none is imaginary.

The mesh's modes are spread as follows, per atom of the crystal. Each mode is divided among the elements by their shares of its kinetic energy.

| Frequency (THz) | All | Sb | Er | Bi |
| --- | --- | --- | --- | --- |
| 0.00 to 0.15 | 0.0001 | 0.0000 | 0.0000 | 0.0001 |
| 0.15 to 0.29 | 0.0020 | 0.0001 | 0.0004 | 0.0015 |
| 0.29 to 0.44 | 0.0080 | 0.0004 | 0.0017 | 0.0059 |
| 0.44 to 0.58 | 0.0190 | 0.0006 | 0.0031 | 0.0152 |
| 0.58 to 0.73 | 0.0511 | 0.0009 | 0.0067 | 0.0434 |
| 0.73 to 0.87 | 0.0742 | 0.0012 | 0.0087 | 0.0643 |
| 0.87 to 1.02 | 0.1069 | 0.0017 | 0.0111 | 0.0942 |
| 1.02 to 1.16 | 0.1584 | 0.0029 | 0.0166 | 0.1389 |
| 1.16 to 1.31 | 0.1613 | 0.0036 | 0.0193 | 0.1384 |
| 1.31 to 1.45 | 0.1451 | 0.0030 | 0.0175 | 0.1247 |
| 1.45 to 1.60 | 0.1502 | 0.0033 | 0.0234 | 0.1235 |
| 1.60 to 1.74 | 0.1241 | 0.0032 | 0.0300 | 0.0909 |
| 1.74 to 1.89 | 0.1107 | 0.0044 | 0.0302 | 0.0760 |
| 1.89 to 2.03 | 0.1343 | 0.0059 | 0.0365 | 0.0919 |
| 2.03 to 2.18 | 0.1497 | 0.0072 | 0.0432 | 0.0993 |
| 2.18 to 2.32 | 0.1684 | 0.0074 | 0.0426 | 0.1184 |
| 2.32 to 2.47 | 0.1568 | 0.0087 | 0.0346 | 0.1135 |
| 2.47 to 2.61 | 0.1710 | 0.0093 | 0.0361 | 0.1256 |
| 2.61 to 2.76 | 0.2030 | 0.0103 | 0.0397 | 0.1530 |
| 2.76 to 2.90 | 0.1302 | 0.0080 | 0.0364 | 0.0858 |
| 2.90 to 3.05 | 0.1072 | 0.0080 | 0.0321 | 0.0671 |
| 3.05 to 3.19 | 0.1030 | 0.0115 | 0.0342 | 0.0572 |
| 3.19 to 3.34 | 0.1111 | 0.0111 | 0.0429 | 0.0571 |
| 3.34 to 3.48 | 0.0974 | 0.0092 | 0.0463 | 0.0418 |
| 3.48 to 3.63 | 0.0661 | 0.0057 | 0.0339 | 0.0265 |
| 3.63 to 3.77 | 0.0846 | 0.0157 | 0.0430 | 0.0259 |
| 3.77 to 3.92 | 0.0495 | 0.0138 | 0.0247 | 0.0110 |
| 3.92 to 4.06 | 0.0550 | 0.0282 | 0.0216 | 0.0053 |
| 4.06 to 4.21 | 0.0341 | 0.0207 | 0.0121 | 0.0013 |
| 4.21 to 4.35 | 0.0674 | 0.0439 | 0.0215 | 0.0020 |

#### Heat capacity and entropy

With x = hν/kT, a mode adds k·x²eˣ/(eˣ − 1)² to the heat capacity, k[x/(eˣ − 1) − ln(1 − e⁻ˣ)] to the entropy, and hν/2 + kT ln(1 − e⁻ˣ) to the free energy. These are averaged over the mesh, and given per atom. The mean square frequency is 6.05 THz², which corresponds to a Debye temperature of (h/k)·√(5⟨ν²⟩/3) = 152 K.

| T (K) | Free energy (meV) | Energy (meV) | Entropy (k) | Cv (k) | Cv (J/(g K)) |
| --- | --- | --- | --- | --- | --- |
| 0 | 14.10 | 14.10 | 0.0000 | 0.0000 | 0.0000 |
| 30 | 13.52 | 15.32 | 0.6983 | 1.2587 | 0.0547 |
| 40 | 12.73 | 16.61 | 1.1252 | 1.7081 | 0.0742 |
| 50 | 11.58 | 18.23 | 1.5431 | 2.0309 | 0.0883 |
| 75 | 7.23 | 23.16 | 2.4645 | 2.4815 | 0.1079 |
| 100 | 1.09 | 28.75 | 3.2099 | 2.6860 | 0.1168 |
| 125 | −6.50 | 34.66 | 3.8218 | 2.7916 | 0.1213 |
| 150 | −15.31 | 40.75 | 4.3366 | 2.8524 | 0.1240 |
| 200 | −35.86 | 53.19 | 5.1670 | 2.9152 | 0.1267 |
| 250 | −59.58 | 65.82 | 5.8211 | 2.9452 | 0.1280 |
| 300 | −85.86 | 78.55 | 6.3597 | 2.9618 | 0.1287 |
| 350 | −114.27 | 91.34 | 6.8171 | 2.9718 | 0.1292 |
| 400 | −144.52 | 104.16 | 7.2143 | 2.9784 | 0.1295 |
| 450 | −176.37 | 117.00 | 7.5654 | 2.9829 | 0.1297 |
| 500 | −209.66 | 129.86 | 7.8799 | 2.9861 | 0.1298 |
| 600 | −279.98 | 155.61 | 8.4247 | 2.9904 | 0.1300 |
| 700 | −354.62 | 181.39 | 8.8859 | 2.9929 | 0.1301 |
| 800 | −432.95 | 207.19 | 9.2857 | 2.9946 | 0.1302 |
| 900 | −514.52 | 233.00 | 9.6384 | 2.9957 | 0.1302 |
| 1000 | −598.96 | 258.82 | 9.9541 | 2.9965 | 0.1303 |

#### Stiffness

The cell was strained by ±0.6% in each of the six Voigt directions, with shears as engineering strains, and its atoms were relaxed each time. x, y and z are the Cartesian axes in which the conventional cell's unit vectors are a = (1.000, 0.000, 0.003), b = (0.000, 1.000, 0.000), c = (−0.143, 0.000, 0.990). Stresses are in GPa, and positive in tension.

| Strain | xx | yy | zz | yz | xz | xy | Energy (meV/atom) | Largest shift (Å) |
| --- | --- | --- | --- | --- | --- | --- | --- | --- |
| +xx | 0.391 | 0.231 | 0.205 | 0.000 | 0.014 | 0.000 | 0.223 | 0.023 |
| −xx | −0.407 | −0.244 | −0.221 | 0.000 | −0.011 | 0.000 | 0.229 | 0.023 |
| +yy | 0.233 | 0.455 | 0.220 | 0.000 | 0.005 | 0.000 | 0.259 | 0.016 |
| −yy | −0.242 | −0.466 | −0.228 | 0.000 | −0.006 | 0.000 | 0.263 | 0.016 |
| +zz | 0.209 | 0.220 | 0.439 | 0.000 | −0.010 | 0.000 | 0.251 | 0.021 |
| −zz | −0.217 | −0.228 | −0.461 | 0.000 | 0.012 | 0.000 | 0.259 | 0.021 |
| +yz | −0.001 | −0.002 | −0.001 | 0.167 | 0.000 | −0.006 | 0.095 | 0.011 |
| −yz | −0.001 | −0.002 | −0.001 | −0.167 | 0.000 | 0.006 | 0.095 | 0.011 |
| +xz | 0.011 | 0.006 | −0.012 | 0.000 | 0.084 | 0.000 | 0.047 | 0.020 |
| −xz | −0.013 | −0.005 | 0.010 | 0.000 | −0.083 | 0.000 | 0.047 | 0.020 |
| +xy | −0.002 | −0.003 | −0.002 | −0.006 | 0.000 | 0.177 | 0.101 | 0.016 |
| −xy | −0.003 | −0.003 | −0.002 | 0.006 | 0.000 | −0.177 | 0.101 | 0.016 |

Each column of the stiffness is the difference between two such stresses over 0.012. So C₁₁ = (0.391 − (−0.407))/0.012 = 66.5 GPa. Making the matrix symmetric and giving it the relaxed structure's symmetry changes no entry by more than 0.1 GPa.

| C (GPa) | xx | yy | zz | yz | xz | xy |
| --- | --- | --- | --- | --- | --- | --- |
| xx | 66.5 | 39.6 | 35.5 | 0.0 | 2.0 | 0.0 |
| yy | 39.6 | 76.7 | 37.4 | 0.0 | 0.9 | 0.0 |
| zz | 35.5 | 37.4 | 75.0 | 0.0 | −1.9 | 0.0 |
| yz | 0.0 | 0.0 | 0.0 | 27.8 | 0.0 | −1.0 |
| xz | 2.0 | 0.9 | −1.9 | 0.0 | 13.9 | 0.0 |
| xy | 0.0 | 0.0 | 0.0 | −1.0 | 0.0 | 29.5 |

Its least eigenvalue is 13.6 GPa, so it resists every strain. Its inverse is the compliance S, and one over the sum of S's upper left nine entries is the static bulk modulus under even pressure, 49.0 GPa.

#### Grüneisen parameters

The force constants were calculated again in each of the twelve strained cells. A mode with eigenvector e and angular frequency ω then has γᵢ = −⟨e|∂D/∂εᵢ|e⟩/(2ω²) = −∂ln ω/∂εᵢ, where D is the dynamical matrix, and its volume parameter is the mean of γ along x, y and z. The optical modes at Γ are these. Each tensor is given the relaxed structure's symmetry, since a supercell can have less. Modes within 0.005 THz share their mean.

| Mode | THz | Mostly | γ xx | γ yy | γ zz | γ volume |
| --- | --- | --- | --- | --- | --- | --- |
| 4 | 0.61 | Bi 86% | 2.17 | 0.21 | 0.14 | 0.84 |
| 5 | 0.66 | Bi 79% | 2.19 | −0.64 | 0.01 | 0.52 |
| 6 | 0.77 | Bi 77% | −1.42 | −0.26 | 1.26 | −0.14 |
| 7 | 0.86 | Bi 82% | 2.63 | 2.31 | 1.42 | 2.12 |
| 8 | 0.97 | Bi 86% | 2.76 | 1.96 | 1.51 | 2.08 |
| 9 | 1.03 | Bi 87% | −0.14 | 0.42 | 2.81 | 1.03 |
| 10 | 1.05 | Bi 90% | −0.72 | 2.72 | 4.32 | 2.11 |
| 11 | 1.13 | Bi 75% | 0.97 | 0.65 | −0.02 | 0.54 |
| 12 | 1.16 | Bi 87% | 1.75 | 0.27 | 1.09 | 1.04 |
| 13 | 1.20 | Bi 75% | 1.90 | 1.46 | 1.19 | 1.51 |
| 14 | 1.20 | Bi 96% | 1.90 | 1.46 | 1.19 | 1.51 |
| 15 | 1.23 | Bi 81% | 0.77 | 1.05 | 1.99 | 1.27 |
| 16 | 1.24 | Bi 92% | 1.37 | 2.76 | 0.53 | 1.55 |
| 17 | 1.25 | Bi 97% | 2.05 | 4.13 | 1.94 | 2.70 |
| 18 | 1.34 | Bi 81% | 1.17 | 1.94 | 2.50 | 1.87 |
| 19 | 1.35 | Bi 91% | 1.17 | 1.94 | 2.50 | 1.87 |
| 20 | 1.42 | Bi 85% | 2.74 | 1.22 | 1.71 | 1.89 |
| 21 | 1.43 | Bi 65% | 2.74 | 1.22 | 1.71 | 1.89 |
| 22 | 1.47 | Bi 98% | 2.61 | 2.24 | 1.43 | 2.09 |
| 23 | 1.50 | Bi 81% | 2.05 | 0.91 | 1.59 | 1.52 |
| 24 | 1.71 | Bi 76% | 1.79 | 1.26 | 0.76 | 1.27 |
| 25 | 1.79 | Bi 60% | 1.15 | 1.45 | 1.12 | 1.24 |
| 26 | 1.79 | Bi 68% | 1.15 | 1.45 | 1.12 | 1.24 |
| 27 | 1.82 | Bi 83% | 2.45 | 1.97 | 2.31 | 2.24 |
| 28 | 1.89 | Bi 66% | 0.96 | 1.88 | 0.55 | 1.13 |
| 29 | 1.91 | Bi 73% | 1.36 | 1.92 | 1.23 | 1.50 |
| 30 | 1.92 | Bi 60% | 1.36 | 1.92 | 1.23 | 1.50 |
| 31 | 2.01 | Bi 76% | 1.79 | 1.62 | 0.62 | 1.34 |
| 32 | 2.04 | Er 50% | 1.21 | 1.80 | 1.14 | 1.38 |
| 33 | 2.08 | Bi 66% | 1.46 | 2.17 | 0.83 | 1.49 |
| 34 | 2.12 | Bi 71% | 1.97 | 1.90 | 1.87 | 1.91 |
| 35 | 2.17 | Bi 85% | 1.72 | 2.00 | 1.71 | 1.81 |
| 36 | 2.20 | Bi 70% | 1.30 | 2.05 | 0.82 | 1.39 |
| 37 | 2.27 | Bi 70% | 0.78 | 1.29 | 1.52 | 1.20 |
| 38 | 2.31 | Bi 83% | 1.58 | 1.64 | 1.17 | 1.46 |
| 39 | 2.34 | Bi 71% | 1.40 | 1.33 | 1.30 | 1.34 |
| 40 | 2.40 | Bi 72% | 0.98 | 1.48 | 1.09 | 1.18 |
| 41 | 2.46 | Bi 64% | 1.30 | 1.63 | 1.04 | 1.32 |
| 42 | 2.50 | Bi 82% | 1.83 | 2.01 | 1.40 | 1.75 |
| 43 | 2.53 | Bi 92% | 1.20 | 1.28 | 1.13 | 1.20 |
| 44 | 2.56 | Bi 88% | 1.43 | 1.89 | 1.22 | 1.51 |
| 45 | 2.57 | Bi 72% | 1.54 | 1.85 | 1.48 | 1.62 |
| 46 | 2.62 | Bi 80% | 0.90 | 1.40 | 1.26 | 1.19 |
| 47 | 2.65 | Bi 56% | 1.44 | 1.49 | 0.97 | 1.30 |
| 48 | 2.67 | Bi 65% | 1.43 | 1.51 | 1.66 | 1.53 |
| 49 | 2.71 | Bi 74% | 1.26 | 1.45 | 0.57 | 1.09 |
| 50 | 2.76 | Bi 79% | 0.77 | 1.34 | 1.67 | 1.26 |
| 51 | 2.80 | Er 52% | 1.50 | 1.93 | 1.75 | 1.73 |
| 52 | 2.82 | Bi 80% | 1.34 | 1.52 | 1.58 | 1.48 |
| 53 | 2.84 | Bi 64% | 0.96 | 1.25 | 1.06 | 1.09 |
| 54 | 2.90 | Bi 50% | 1.26 | 1.90 | 1.91 | 1.69 |
| 55 | 3.00 | Bi 89% | 0.84 | 1.49 | 1.25 | 1.19 |
| 56 | 3.03 | Bi 80% | 1.14 | 1.25 | 1.46 | 1.28 |
| 57 | 3.11 | Er 54% | 1.58 | 1.45 | 1.08 | 1.37 |
| 58 | 3.18 | Bi 57% | 1.96 | 2.02 | 1.80 | 1.93 |
| 59 | 3.19 | Bi 61% | 1.28 | 1.54 | 1.38 | 1.40 |
| 60 | 3.23 | Bi 72% | 1.11 | 1.51 | 1.23 | 1.28 |
| 61 | 3.27 | Bi 57% | 1.95 | 2.16 | 1.45 | 1.85 |
| 62 | 3.34 | Er 40% | 0.61 | 1.24 | 1.57 | 1.14 |
| 63 | 3.45 | Er 54% | 0.54 | 1.26 | 2.38 | 1.39 |
| 64 | 3.47 | Er 48% | 0.95 | 1.37 | 1.88 | 1.40 |
| 65 | 3.53 | Er 50% | 1.57 | 1.61 | 1.26 | 1.48 |
| 66 | 3.67 | Sb 60% | 2.05 | 2.59 | 1.64 | 2.09 |
| 67 | 3.71 | Er 50% | 1.30 | 1.54 | 1.81 | 1.55 |
| 68 | 3.74 | Er 54% | 1.01 | 1.67 | 1.83 | 1.50 |
| 69 | 3.90 | Er 55% | 0.70 | 1.25 | 2.81 | 1.59 |
| 70 | 4.12 | Sb 66% | 1.52 | 1.49 | 1.08 | 1.36 |
| 71 | 4.13 | Sb 57% | 1.06 | 1.87 | 2.05 | 1.66 |
| 72 | 4.29 | Sb 65% | 0.99 | 1.81 | 1.49 | 1.43 |

Over the whole mesh, with the branches numbered by frequency at each wave vector:

| Branch | Range (THz) | Mean γ | Its standard deviation | Heat capacity at 300 K (k) | Mostly |
| --- | --- | --- | --- | --- | --- |
| 1 | 0.13 to 0.86 | 0.00 | 1.35 | 0.999 | Bi 88% |
| 2 | 0.15 to 0.89 | 0.86 | 0.39 | 0.999 | Bi 86% |
| 3 | 0.30 to 0.94 | 0.91 | 0.40 | 0.999 | Bi 86% |
| 4 | 0.54 to 1.03 | 1.05 | 0.30 | 0.998 | Bi 87% |
| 5 | 0.64 to 1.05 | 1.02 | 0.39 | 0.998 | Bi 87% |
| 6 | 0.72 to 1.09 | 1.04 | 0.34 | 0.998 | Bi 86% |
| 7 | 0.80 to 1.13 | 1.14 | 0.42 | 0.998 | Bi 86% |
| 8 | 0.92 to 1.16 | 1.23 | 0.38 | 0.998 | Bi 87% |
| 9 | 0.97 to 1.21 | 1.18 | 0.45 | 0.997 | Bi 87% |
| 10 | 1.03 to 1.25 | 1.14 | 0.34 | 0.997 | Bi 87% |
| 11 | 1.06 to 1.28 | 1.25 | 0.29 | 0.997 | Bi 85% |
| 12 | 1.10 to 1.34 | 1.20 | 0.19 | 0.997 | Bi 86% |
| 13 | 1.14 to 1.36 | 1.32 | 0.23 | 0.997 | Bi 87% |
| 14 | 1.16 to 1.40 | 1.41 | 0.24 | 0.996 | Bi 87% |
| 15 | 1.20 to 1.43 | 1.36 | 0.22 | 0.996 | Bi 85% |
| 16 | 1.22 to 1.47 | 1.34 | 0.19 | 0.996 | Bi 84% |
| 17 | 1.25 to 1.51 | 1.42 | 0.23 | 0.996 | Bi 85% |
| 18 | 1.29 to 1.55 | 1.50 | 0.34 | 0.995 | Bi 84% |
| 19 | 1.33 to 1.60 | 1.58 | 0.27 | 0.995 | Bi 83% |
| 20 | 1.39 to 1.64 | 1.57 | 0.27 | 0.995 | Bi 83% |
| 21 | 1.43 to 1.69 | 1.51 | 0.27 | 0.995 | Bi 79% |
| 22 | 1.44 to 1.72 | 1.48 | 0.28 | 0.994 | Bi 74% |
| 23 | 1.53 to 1.77 | 1.54 | 0.29 | 0.994 | Bi 75% |
| 24 | 1.61 to 1.80 | 1.51 | 0.28 | 0.994 | Bi 73% |
| 25 | 1.67 to 1.88 | 1.51 | 0.18 | 0.993 | Bi 70% |
| 26 | 1.72 to 1.94 | 1.55 | 0.21 | 0.993 | Bi 68% |
| 27 | 1.76 to 1.99 | 1.53 | 0.20 | 0.992 | Bi 69% |
| 28 | 1.85 to 2.04 | 1.49 | 0.23 | 0.992 | Bi 67% |
| 29 | 1.88 to 2.06 | 1.54 | 0.23 | 0.992 | Bi 67% |
| 30 | 1.93 to 2.13 | 1.46 | 0.21 | 0.991 | Bi 71% |
| 31 | 1.96 to 2.15 | 1.44 | 0.20 | 0.991 | Bi 67% |
| 32 | 1.98 to 2.17 | 1.30 | 0.20 | 0.991 | Bi 64% |
| 33 | 2.03 to 2.21 | 1.35 | 0.23 | 0.990 | Bi 64% |
| 34 | 2.10 to 2.24 | 1.33 | 0.16 | 0.990 | Bi 67% |
| 35 | 2.14 to 2.26 | 1.40 | 0.14 | 0.990 | Bi 70% |
| 36 | 2.18 to 2.30 | 1.44 | 0.15 | 0.989 | Bi 72% |
| 37 | 2.23 to 2.34 | 1.41 | 0.17 | 0.989 | Bi 71% |
| 38 | 2.28 to 2.38 | 1.39 | 0.13 | 0.989 | Bi 72% |
| 39 | 2.30 to 2.42 | 1.42 | 0.17 | 0.988 | Bi 74% |
| 40 | 2.34 to 2.44 | 1.36 | 0.15 | 0.988 | Bi 72% |
| 41 | 2.41 to 2.47 | 1.35 | 0.12 | 0.987 | Bi 72% |
| 42 | 2.45 to 2.50 | 1.36 | 0.14 | 0.987 | Bi 74% |
| 43 | 2.48 to 2.52 | 1.35 | 0.13 | 0.987 | Bi 72% |
| 44 | 2.50 to 2.57 | 1.33 | 0.15 | 0.986 | Bi 73% |
| 45 | 2.53 to 2.62 | 1.35 | 0.13 | 0.986 | Bi 76% |
| 46 | 2.57 to 2.65 | 1.32 | 0.13 | 0.986 | Bi 74% |
| 47 | 2.61 to 2.69 | 1.34 | 0.11 | 0.985 | Bi 75% |
| 48 | 2.64 to 2.71 | 1.37 | 0.12 | 0.985 | Bi 76% |
| 49 | 2.67 to 2.73 | 1.33 | 0.13 | 0.985 | Bi 77% |
| 50 | 2.71 to 2.77 | 1.36 | 0.10 | 0.984 | Bi 76% |
| 51 | 2.73 to 2.80 | 1.34 | 0.09 | 0.984 | Bi 72% |
| 52 | 2.77 to 2.84 | 1.35 | 0.10 | 0.983 | Bi 69% |
| 53 | 2.82 to 2.90 | 1.43 | 0.10 | 0.983 | Bi 62% |
| 54 | 2.87 to 2.98 | 1.41 | 0.10 | 0.982 | Bi 58% |
| 55 | 2.90 to 3.04 | 1.35 | 0.06 | 0.981 | Bi 64% |
| 56 | 2.97 to 3.09 | 1.36 | 0.06 | 0.981 | Bi 63% |
| 57 | 3.02 to 3.14 | 1.42 | 0.07 | 0.980 | Bi 59% |
| 58 | 3.08 to 3.18 | 1.47 | 0.12 | 0.979 | Bi 53% |
| 59 | 3.15 to 3.24 | 1.49 | 0.10 | 0.978 | Bi 51% |
| 60 | 3.20 to 3.32 | 1.51 | 0.07 | 0.978 | Bi 54% |
| 61 | 3.25 to 3.36 | 1.57 | 0.08 | 0.977 | Bi 51% |
| 62 | 3.31 to 3.39 | 1.50 | 0.10 | 0.976 | Bi 46% |
| 63 | 3.36 to 3.44 | 1.50 | 0.08 | 0.976 | Er 49% |
| 64 | 3.46 to 3.53 | 1.59 | 0.11 | 0.974 | Er 49% |
| 65 | 3.50 to 3.64 | 1.57 | 0.05 | 0.974 | Er 53% |
| 66 | 3.63 to 3.70 | 1.70 | 0.08 | 0.972 | Er 53% |
| 67 | 3.68 to 3.78 | 1.70 | 0.10 | 0.971 | Er 49% |
| 68 | 3.75 to 3.88 | 1.61 | 0.10 | 0.969 | Er 49% |
| 69 | 3.90 to 4.01 | 1.73 | 0.09 | 0.967 | Er 43% |
| 70 | 4.03 to 4.12 | 1.71 | 0.06 | 0.965 | Sb 57% |
| 71 | 4.12 to 4.24 | 1.44 | 0.07 | 0.963 | Sb 63% |
| 72 | 4.24 to 4.35 | 1.34 | 0.07 | 0.961 | Sb 67% |

#### Expansion to first order

Warming at a fixed cell builds up a thermal pressure, positive in compression, whose slope with temperature is Σ c·γᵢ/V over the modes, where c is a mode's heat capacity. Letting the cell yield turns that into α = S·Σ c·γ/V. At 300 K, Cv = 2.9618 k per atom and V = 30.144 Å³ per atom, so Cv/V = 1.3565 MPa/K.

| Direction | γ, weighted by heat capacity | Thermal pressure's slope (MPa/K) | α (10⁻⁶/K) |
| --- | --- | --- | --- |
| xx | 1.240 | 1.682 | 9.42 |
| yy | 1.477 | 2.003 | 14.69 |
| zz | 1.404 | 1.905 | 13.54 |
| yz | 0.000 | 0.000 | 0.00 |
| xz | −0.029 | −0.039 | −3.32 |
| xy | 0.000 | 0.000 | 0.00 |

The first three add up to a volume coefficient of 37.7×10⁻⁶/K, and the shears are engineering strains. The tensor's principal values are 8.8, 14.1, 14.7×10⁻⁶/K. Zero-point motion alone swells the static cell by 0.22% in volume. The heat capacity at constant pressure adds T·V·α·C·α, which is 0.0466 k per atom at 300 K.

| T (K) | γ = αBV/Cv | α along a (10⁻⁶/K) | along b | along c | α volume | Volume over the static one (%) | Cp (J/(K mol of atoms)) |
| --- | --- | --- | --- | --- | --- | --- | --- |
| 30 | 1.283 | 4.06 | 4.86 | 6.40 | 15.11 | 0.232 | 10.471 |
| 40 | 1.312 | 5.59 | 7.36 | 8.24 | 20.96 | 0.250 | 14.218 |
| 50 | 1.328 | 6.64 | 9.22 | 9.62 | 25.22 | 0.274 | 16.914 |
| 75 | 1.345 | 8.02 | 11.85 | 11.64 | 31.21 | 0.345 | 20.698 |
| 100 | 1.351 | 8.62 | 13.06 | 12.60 | 33.94 | 0.427 | 22.437 |
| 125 | 1.354 | 8.93 | 13.68 | 13.10 | 35.36 | 0.514 | 23.353 |
| 150 | 1.356 | 9.10 | 14.04 | 13.39 | 36.18 | 0.603 | 23.895 |
| 200 | 1.358 | 9.28 | 14.42 | 13.69 | 37.02 | 0.787 | 24.489 |
| 250 | 1.359 | 9.36 | 14.60 | 13.84 | 37.43 | 0.973 | 24.807 |
| 300 | 1.359 | 9.41 | 14.69 | 13.92 | 37.65 | 1.161 | 25.013 |
| 350 | 1.359 | 9.44 | 14.75 | 13.97 | 37.79 | 1.349 | 25.165 |
| 400 | 1.360 | 9.45 | 14.79 | 14.00 | 37.87 | 1.538 | 25.287 |
| 450 | 1.360 | 9.47 | 14.82 | 14.02 | 37.93 | 1.728 | 25.392 |
| 500 | 1.360 | 9.48 | 14.84 | 14.04 | 37.98 | 1.918 | 25.486 |
| 600 | 1.360 | 9.49 | 14.87 | 14.06 | 38.04 | 2.298 | 25.655 |
| 700 | 1.360 | 9.50 | 14.88 | 14.07 | 38.07 | 2.678 | 25.810 |
| 800 | 1.360 | 9.50 | 14.89 | 14.08 | 38.09 | 3.059 | 25.957 |
| 900 | 1.360 | 9.50 | 14.90 | 14.09 | 38.11 | 3.440 | 26.100 |
| 1000 | 1.360 | 9.51 | 14.90 | 14.09 | 38.12 | 3.821 | 26.239 |

Under 30 K the mesh is too coarse for the few modes that count.

#### The quasi-harmonic approximation over volume

At each of these volumes the cell's shape and the atoms were relaxed in the static potential, and the phonons were calculated again. Energies are in meV per atom, the static one being measured from the static minimum.

| Change (%) | Volume (Å³/atom) | Static energy | Static pressure (GPa) | Lowest mode (THz) | Mean (THz) | Phonons' free energy at 0 K | 300 K | 600 K | 900 K | In the fit |
| --- | --- | --- | --- | --- | --- | --- | --- | --- | --- | --- |
| −3.5 | 29.089 | 6.12 | 1.934 | 0.14 | 2.398 | 14.88 | −81.73 | −271.82 | −502.30 | yes |
| −2.0 | 29.541 | 1.93 | 1.050 | 0.13 | 2.341 | 14.52 | −83.58 | −275.47 | −507.76 | yes |
| −1.0 | 29.843 | 0.47 | 0.507 | 0.13 | 2.305 | 14.30 | −84.77 | −277.83 | −511.29 | yes |
| 0.0 | 30.144 | 0.00 | 0.000 | 0.13 | 2.272 | 14.09 | −85.86 | −279.98 | −514.52 | yes |
| 1.0 | 30.446 | 0.45 | −0.473 | 0.13 | 2.241 | 13.90 | −86.89 | −282.02 | −517.57 | yes |
| 2.0 | 30.747 | 1.76 | −0.913 | 0.13 | 2.212 | 13.72 | −87.90 | −284.02 | −520.57 | yes |
| 3.5 | 31.199 | 5.19 | −1.507 | 0.13 | 2.171 | 13.47 | −89.37 | −286.94 | −524.94 | yes |
| 5.0 | 31.652 | 10.20 | −2.032 | 0.13 | 2.132 | 13.23 | −90.81 | −289.80 | −529.23 | yes |
| 7.0 | 32.254 | 18.97 | −2.596 | 0.12 | 2.089 | 12.96 | −92.57 | −293.30 | −534.46 | yes |
| 9.5 | 33.008 | 32.27 | −2.984 | 0.09 | 2.067 | 12.82 | −93.69 | −295.51 | −537.76 | no |

Modes that are imaginary or under 0.1 THz are left out of the sums, and take their entropy with them. So the fit uses the longest run of volumes round the static one in which a real lowest mode keeps a third of its frequency, the share that is left out changes by under 0.05%, the cell relaxed, and the results lie on smooth curves.

The static energy is fitted by a third-order Birch–Murnaghan curve, which gives the calculated pressures within 0.04 GPa, and the phonons' free energy by a parabola, which misses it at 300 K by at most 0.057 meV per atom. Their sum F is least at the equilibrium volume. There B = V·∂²F/∂V², α = (∂s/∂V)/B with s the entropy, and Cp = Cv + T·V·B·α².

| T (K) | Volume (Å³/atom) | B (GPa) | α volume (10⁻⁶/K) | The same to first order | Cp (J/(K mol of atoms)) |
| --- | --- | --- | --- | --- | --- |
| 0 | 30.2066 | 48.7 | 0.0 | 0.0 | 0.000 |
| 50 | 30.2248 | 48.5 | 26.0 | 25.2 | 16.956 |
| 75 | 30.2470 | 48.4 | 32.0 | 31.2 | 20.733 |
| 100 | 30.2723 | 48.2 | 34.8 | 33.9 | 22.466 |
| 125 | 30.2992 | 48.1 | 36.2 | 35.4 | 23.378 |
| 150 | 30.3269 | 47.9 | 37.0 | 36.2 | 23.915 |
| 200 | 30.3839 | 47.6 | 37.8 | 37.0 | 24.503 |
| 250 | 30.4416 | 47.4 | 38.2 | 37.4 | 24.817 |
| 300 | 30.5002 | 47.1 | 38.4 | 37.7 | 25.019 |
| 350 | 30.5587 | 46.8 | 38.5 | 37.8 | 25.165 |
| 400 | 30.6181 | 46.5 | 38.6 | 37.9 | 25.281 |
| 450 | 30.6766 | 46.3 | 38.6 | 37.9 | 25.380 |
| 500 | 30.7360 | 46.0 | 38.5 | 38.0 | 25.467 |
| 600 | 30.8547 | 45.5 | 38.5 | 38.0 | 25.619 |
| 700 | 30.9734 | 45.1 | 38.3 | 38.1 | 25.753 |
| 800 | 31.0921 | 44.7 | 38.1 | 38.1 | 25.875 |
| 900 | 31.2108 | 44.3 | 37.9 | 38.1 | 25.988 |
| 1000 | 31.3287 | 43.9 | 37.7 | 38.1 | 26.093 |

#### Error bars

The first-order calculation was repeated with a supercell of 720 atoms, a mesh of 14×6×4 and strains of ±1.0%. Its lowest mode is 0.16 THz. At 300 K the two runs give the following.

| Run | α along a (10⁻⁶/K) | along b | along c | α volume | γ = αBV/Cv | Static B (GPa) | Cp (J/(K mol of atoms)) | Entropy (J/(K mol of atoms)) |
| --- | --- | --- | --- | --- | --- | --- | --- | --- |
| Main | 9.41 | 14.69 | 13.92 | 37.65 | 1.36 | 48.97 | 25.01 | 52.88 |
| Repeated | 10.35 | 13.36 | 14.15 | 37.62 | 1.36 | 48.98 | 25.01 | 52.88 |

The fit over volume was repeated without an outer volume.

| Fit | B (GPa) | α volume (10⁻⁶/K) |
| --- | --- | --- |
| All volumes | 47.07 | 38.42 |
| Without the smallest | 47.09 | 38.06 |
| Without the largest | 47.46 | 37.95 |

The potential was tested against r²SCAN+rVV10 in a cell of 24 atoms of ordering F2-1, at rest and with every atom moved at random by about 0.06 Å along each axis, one way and then the opposite way. The part of the forces that changes sign is harmonic, and the part that keeps its sign is anharmonic.

| Part | DFT's rms force (eV/Å) | The potential's over DFT's, by least squares | Rms miss |
| --- | --- | --- | --- |
| Harmonic | 0.3155 | 0.95 | 8% |
| Anharmonic | 0.0483 | 0.93 | 15% |

Scaling each set of constants to match DFT gives a further row. The expansion goes as the cubic constants over the square of the harmonic ones, γ as their plain ratio, B as the harmonic ones, and the entropy as −1.5R times their logarithm.

| Value | Source | Arithmetic | Change |
| --- | --- | --- | --- |
| Volume expansion, first order (10⁻⁶/K) | supercell, mesh and strain | 37.62 − 37.65 | −0.03 |
| Volume expansion, first order (10⁻⁶/K) | the two theories | 38.42 − 37.65 | 0.77 |
| Volume expansion, first order (10⁻⁶/K) | the potential against DFT | 37.65 × (0.95²/0.93 − 1) | −1.11 |
| Volume expansion, quasi-harmonic over volume (10⁻⁶/K) | the two theories | 37.65 − 38.42 | −0.77 |
| Volume expansion, quasi-harmonic over volume (10⁻⁶/K) | the fit's range | 37.95 − 38.42 | −0.47 |
| Volume expansion, quasi-harmonic over volume (10⁻⁶/K) | the potential against DFT | 38.42 × (0.95²/0.93 − 1) | −1.14 |
| Grüneisen parameter, αBV/Cv | supercell, mesh and strain | 1.36 − 1.36 | 0.00 |
| Grüneisen parameter, αBV/Cv | the two theories | 0.77 × 0.0361, which is BV/Cv in 10⁶ K | 0.03 |
| Grüneisen parameter, αBV/Cv | the potential against DFT | 1.36 × (0.95/0.93 − 1) | 0.03 |
| Cp (J/(K mol of atoms)) | supercell, mesh and strain | 25.01 − 25.01 | 0.00 |
| Cp (J/(K mol of atoms)) | the expansion's bar | 2 × 1.35/37.65 × 0.39, which is Cp − Cv | 0.03 |
| Vibrational entropy (J/(K mol of atoms)) | supercell, mesh and strain | 52.88 − 52.88 | 0.00 |
| Vibrational entropy (J/(K mol of atoms)) | the potential against DFT | 1.5R × ln 0.95 | −0.64 |
| Static bulk modulus (GPa) | supercell, mesh and strain | 48.98 − 48.97 | 0.01 |
| Static bulk modulus (GPa) | the potential against DFT | 48.97 × (1/0.95 − 1) | 2.58 |
| Bulk modulus, quasi-harmonic over volume (GPa) | the fit's range | 47.46 − 47.07 | 0.39 |
| Bulk modulus, quasi-harmonic over volume (GPa) | the potential against DFT | 47.07 × (1/0.95 − 1) | 2.48 |

A value's bar is the root of the sum of the squares of its changes, and at least one in the last place that is printed.

### The polymorph's values

| At 300 K | Value | Error bar | The bar covers | Spread among orderings |
| --- | --- | --- | --- | --- |
| Volume expansion, first order (10⁻⁶/K) | 38.7 | ±1.0 | supercell, mesh and strain; the two theories; the potential against DFT | 0.7 |
| Volume expansion, quasi-harmonic over volume (10⁻⁶/K) | 38.4 | ±1.2 | the two theories; the fit's range; the potential against DFT | 0.0 |
| Grüneisen parameter, αBV/Cv | 1.40 | ±0.07 | supercell, mesh and strain; the two theories; the potential against DFT | 0.03 |
| Cp (J/(K mol of atoms)) | 25.03 | ±0.02 | supercell, mesh and strain; the expansion's bar | 0.01 |
| Vibrational entropy (J/(K mol of atoms)) | 52.83 | ±0.73 | supercell, mesh and strain; the potential against DFT | 0.04 |
| Static bulk modulus (GPa) | 49.0 | ±2.9 | supercell, mesh and strain; the potential against DFT | 0.0 |
| Bulk modulus, quasi-harmonic over volume (GPa) | 48.3 | ±3.1 | the fit's range; the potential against DFT | 0.9 |
| Cp (J/(g K)) | 0.131 | ±0.001 | supercell, mesh and strain; the expansion's bar | 0.000 |
| Debye temperature of the hot limit, from the mean square frequency (K) | 152 | not calculated | nothing | 0 |

The linear expansion of ordering F2-20 at 300 K, to first order and in 10⁻⁶/K, is:

| Run | Along a | Along b | Along c | Least principal value | Middle | Greatest |
| --- | --- | --- | --- | --- | --- | --- |
| Main | 10.1 | 14.0 | 15.5 | 9.4 | 14.0 | 15.7 |
| Repeated with other settings | 10.6 | 12.8 | 16.4 | 9.9 | 12.8 | 16.6 |

Each error bar is the weighted mean of the orderings' own. No bar covers anharmonicity beyond the quasi-harmonic level or the functional's error. The test against DFT enters only as overall ratios of the forces in a fixed cell, and strains nothing, so the potential's error can be far over these bars, most of all in the bulk modulus. Values above room temperature assume that the phase survives. The electrons' heat capacity is left out.

## Thermal conductivity of the lattice of polymorph F2

The phonons here are calculated in the learned interatomic potential that was used for the structure search.

Phonons carry heat in two ways. Each mode travels as a particle until it is scattered, which gives κ = Σ c·v·v·τ/V from its heat capacity c, group velocity v and lifetime τ. Where branches lie closer together than their widths, heat also passes between them like a wave. That second part, the coherence, comes from the terms of the Green–Kubo formula that join two different branches at one wave vector, each weighted by a Lorentzian of their difference in frequency with the sum of their widths. It is negligible in simple crystals, but its share grows with temperature, and it can dominate in large or soft cells. Both need the modes' widths, and so the cubic part of the energy.

Polymorph F2 is an ensemble of orderings. The values are for ordering F2-20 (Cm, 24 atoms) and ordering F2-1 (Cm, 24 atoms), which stand for 65% and 33% of its weight at 300 K, each for itself and for any uncalculated orderings that are assigned to it. Its values are their averages with those weights, scaled to add up to one, at every temperature, and a spread is their weighted standard deviation. Each is a periodic ordering, so disorder within a crystal isn't included.

### Ordering F2-20

The structure (24 atoms in the primitive cell) is at rest in the potential, and its harmonic constants come from a supercell of 1248 atoms.

#### How anharmonic it is

Six supercells were drawn at each temperature from the harmonic phonons' own distribution of displacements, with zero-point motion and without modes under 0.3 THz. The measure is the rms of the force that the harmonic constants miss, over the rms of the whole force. The test's supercell is smaller than the phonons', and has harmonic constants of its own. Perturbation theory is taken here to be rough where that passes 0.4.

| T (K) | All atoms | Sb | Er | Bi |
| --- | --- | --- | --- | --- |
| 100 | 0.161 | 0.147 | 0.146 | 0.171 |
| 300 | 0.275 | 0.232 | 0.254 | 0.289 |
| 600 | 0.375 | 0.379 | 0.333 | 0.394 |

#### Third-order force constants

Each atom of the primitive cell was moved by ±0.03 Å along each axis, together with each atom within 6.56 Å of it, in a supercell of 144 atoms. That took 33,552 supercells. From the force F on a third atom, Φ = −[F(+,+) − F(+,−) − F(−,+) + F(−,−)]/(4h²), where h is the step. The constants were kept for the 17,232 ordered sets of three atoms, the first in the primitive cell, that all lie within that range of one another. They should not depend on the order of the three, and averaging over the orders changed them by 3.74%. They should also sum to zero over any one atom, since moving the whole crystal costs nothing. The cut-off breaks that rule slightly, and restoring it changed them by 3.42%.

#### Widths

A mode decays into two others, or merges with one, at a rate given by the golden rule, and its width is that rate over 2π. The sum runs over a mesh of 260 wave vectors, of which 77 are distinct, with tetrahedra for the conservation of energy. Natural isotopes add a width that doesn't depend on temperature. Widths here are full widths in THz, and a lifetime is τ = 1/(2π × width). These are the optical modes at Γ. The rule fails for a mode that is wider than its frequency, and overstates the isotopes' width in a flat branch.

| Mode | THz | Width at 100 K | 300 K | 600 K | From isotopes | Lifetime at 300 K (ps) |
| --- | --- | --- | --- | --- | --- | --- |
| 4 | 0.59 | 0.0076 | 0.0239 | 0.0481 | 0.0000 | 6.66 |
| 5 | 0.67 | 0.0069 | 0.0217 | 0.0437 | 0.0000 | 7.32 |
| 6 | 0.81 | 0.0084 | 0.0266 | 0.0535 | 0.0000 | 5.98 |
| 7 | 0.87 | 0.0066 | 0.0216 | 0.0436 | 0.0000 | 7.36 |
| 8 | 0.96 | 0.0159 | 0.0523 | 0.1056 | 0.0000 | 3.04 |
| 9 | 1.02 | 0.0092 | 0.0291 | 0.0585 | 0.0000 | 5.47 |
| 10 | 1.07 | 0.0081 | 0.0255 | 0.0512 | 0.0000 | 6.25 |
| 11 | 1.13 | 0.0107 | 0.0338 | 0.0680 | 0.0000 | 4.71 |
| 12 | 1.15 | 0.0183 | 0.0603 | 0.1218 | 0.0000 | 2.64 |
| 13 | 1.15 | 0.0134 | 0.0431 | 0.0868 | 0.0000 | 3.69 |
| 14 | 1.22 | 0.0128 | 0.0412 | 0.0830 | 0.0000 | 3.86 |
| 15 | 1.23 | 0.0125 | 0.0398 | 0.0801 | 0.0000 | 3.99 |
| 16 | 1.25 | 0.0103 | 0.0327 | 0.0658 | 0.0000 | 4.86 |
| 17 | 1.30 | 0.0132 | 0.0429 | 0.0864 | 0.0000 | 3.71 |
| 18 | 1.34 | 0.0086 | 0.0273 | 0.0550 | 0.0000 | 5.82 |
| 19 | 1.38 | 0.0103 | 0.0327 | 0.0657 | 0.0000 | 4.87 |
| 20 | 1.41 | 0.0094 | 0.0299 | 0.0601 | 0.0000 | 5.33 |
| 21 | 1.42 | 0.0105 | 0.0331 | 0.0666 | 0.0000 | 4.80 |
| 22 | 1.49 | 0.0101 | 0.0323 | 0.0651 | 0.0000 | 4.92 |
| 23 | 1.58 | 0.0108 | 0.0341 | 0.0686 | 0.0000 | 4.66 |
| 24 | 1.73 | 0.0169 | 0.0521 | 0.1045 | 0.0001 | 3.05 |
| 25 | 1.74 | 0.0144 | 0.0460 | 0.0926 | 0.0000 | 3.46 |
| 26 | 1.79 | 0.0117 | 0.0364 | 0.0730 | 0.0000 | 4.37 |
| 27 | 1.80 | 0.0192 | 0.0588 | 0.1177 | 0.0000 | 2.71 |
| 28 | 1.88 | 0.0142 | 0.0443 | 0.0890 | 0.0000 | 3.59 |
| 29 | 1.90 | 0.0186 | 0.0571 | 0.1144 | 0.0000 | 2.79 |
| 30 | 1.92 | 0.0161 | 0.0504 | 0.1013 | 0.0001 | 3.15 |
| 31 | 2.04 | 0.0169 | 0.0516 | 0.1035 | 0.0001 | 3.08 |
| 32 | 2.05 | 0.0202 | 0.0632 | 0.1269 | 0.0001 | 2.51 |
| 33 | 2.09 | 0.0204 | 0.0634 | 0.1272 | 0.0001 | 2.51 |
| 34 | 2.15 | 0.0220 | 0.0672 | 0.1346 | 0.0001 | 2.37 |
| 35 | 2.18 | 0.0158 | 0.0489 | 0.0982 | 0.0001 | 3.25 |
| 36 | 2.19 | 0.0267 | 0.0806 | 0.1613 | 0.0000 | 1.97 |
| 37 | 2.28 | 0.0235 | 0.0712 | 0.1426 | 0.0000 | 2.23 |
| 38 | 2.30 | 0.0241 | 0.0727 | 0.1455 | 0.0000 | 2.19 |
| 39 | 2.34 | 0.0241 | 0.0734 | 0.1471 | 0.0000 | 2.17 |
| 40 | 2.36 | 0.0263 | 0.0792 | 0.1586 | 0.0001 | 2.01 |
| 41 | 2.40 | 0.0145 | 0.0446 | 0.0895 | 0.0001 | 3.56 |
| 42 | 2.50 | 0.0296 | 0.0883 | 0.1765 | 0.0003 | 1.80 |
| 43 | 2.53 | 0.0166 | 0.0495 | 0.0989 | 0.0000 | 3.21 |
| 44 | 2.54 | 0.0210 | 0.0631 | 0.1263 | 0.0000 | 2.52 |
| 45 | 2.59 | 0.0268 | 0.0800 | 0.1600 | 0.0001 | 1.99 |
| 46 | 2.60 | 0.0229 | 0.0678 | 0.1355 | 0.0001 | 2.34 |
| 47 | 2.61 | 0.0189 | 0.0577 | 0.1155 | 0.0001 | 2.76 |
| 48 | 2.64 | 0.0193 | 0.0571 | 0.1141 | 0.0001 | 2.78 |
| 49 | 2.66 | 0.0186 | 0.0550 | 0.1098 | 0.0000 | 2.89 |
| 50 | 2.77 | 0.0189 | 0.0559 | 0.1118 | 0.0000 | 2.84 |
| 51 | 2.79 | 0.0185 | 0.0544 | 0.1087 | 0.0000 | 2.92 |
| 52 | 2.84 | 0.0272 | 0.0811 | 0.1622 | 0.0002 | 1.96 |
| 53 | 2.84 | 0.0197 | 0.0594 | 0.1188 | 0.0003 | 2.67 |
| 54 | 2.87 | 0.0204 | 0.0620 | 0.1242 | 0.0007 | 2.54 |
| 55 | 3.00 | 0.0241 | 0.0704 | 0.1404 | 0.0001 | 2.26 |
| 56 | 3.06 | 0.0273 | 0.0794 | 0.1584 | 0.0000 | 2.00 |
| 57 | 3.09 | 0.0233 | 0.0682 | 0.1360 | 0.0006 | 2.31 |
| 58 | 3.14 | 0.0270 | 0.0789 | 0.1574 | 0.0010 | 1.99 |
| 59 | 3.26 | 0.0289 | 0.0842 | 0.1679 | 0.0006 | 1.88 |
| 60 | 3.28 | 0.0236 | 0.0687 | 0.1370 | 0.0006 | 2.30 |
| 61 | 3.36 | 0.0278 | 0.0803 | 0.1601 | 0.0008 | 1.96 |
| 62 | 3.38 | 0.0219 | 0.0634 | 0.1264 | 0.0016 | 2.45 |
| 63 | 3.43 | 0.0339 | 0.0976 | 0.1944 | 0.0003 | 1.63 |
| 64 | 3.49 | 0.0354 | 0.1019 | 0.2029 | 0.0013 | 1.54 |
| 65 | 3.56 | 0.0287 | 0.0825 | 0.1642 | 0.0006 | 1.92 |
| 66 | 3.65 | 0.0325 | 0.0932 | 0.1856 | 0.0025 | 1.66 |
| 67 | 3.76 | 0.0409 | 0.1169 | 0.2327 | 0.0025 | 1.33 |
| 68 | 3.84 | 0.0232 | 0.0664 | 0.1321 | 0.0025 | 2.31 |
| 69 | 3.92 | 0.0320 | 0.0909 | 0.1809 | 0.0011 | 1.73 |
| 70 | 4.07 | 0.0192 | 0.0545 | 0.1084 | 0.0013 | 2.85 |
| 71 | 4.11 | 0.0211 | 0.0598 | 0.1189 | 0.0072 | 2.38 |
| 72 | 4.23 | 0.0214 | 0.0604 | 0.1201 | 0.0013 | 2.58 |

Over the whole mesh at 300 K, with the branches numbered by frequency and the means weighted by heat capacity:

| Branch | Mean THz | Heat capacity (kJ/(m³ K)) | Mean speed (km/s) | Mean width (THz) | Particle conductivity (mW/(m K)) |
| --- | --- | --- | --- | --- | --- |
| 1 | 0.61 | 19.0 | 0.748 | 0.0199 | 63.0 |
| 2 | 0.72 | 19.0 | 0.603 | 0.0195 | 58.0 |
| 3 | 0.80 | 19.0 | 0.499 | 0.0228 | 50.8 |
| 4 | 0.86 | 19.1 | 0.439 | 0.0229 | 16.2 |
| 5 | 0.92 | 19.1 | 0.378 | 0.0278 | 10.9 |
| 6 | 0.97 | 19.0 | 0.384 | 0.0279 | 10.6 |
| 7 | 1.02 | 19.0 | 0.364 | 0.0302 | 7.6 |
| 8 | 1.07 | 19.0 | 0.312 | 0.0302 | 5.7 |
| 9 | 1.11 | 19.0 | 0.276 | 0.0333 | 3.5 |
| 10 | 1.15 | 19.0 | 0.250 | 0.0336 | 2.4 |
| 11 | 1.19 | 19.0 | 0.291 | 0.0342 | 3.3 |
| 12 | 1.22 | 19.0 | 0.247 | 0.0358 | 2.4 |
| 13 | 1.26 | 19.0 | 0.238 | 0.0354 | 2.2 |
| 14 | 1.30 | 19.0 | 0.279 | 0.0346 | 3.1 |
| 15 | 1.34 | 19.0 | 0.247 | 0.0359 | 2.4 |
| 16 | 1.38 | 19.0 | 0.263 | 0.0354 | 2.5 |
| 17 | 1.43 | 19.0 | 0.259 | 0.0362 | 2.5 |
| 18 | 1.47 | 19.0 | 0.248 | 0.0385 | 2.1 |
| 19 | 1.51 | 19.0 | 0.279 | 0.0379 | 2.6 |
| 20 | 1.54 | 19.0 | 0.242 | 0.0390 | 2.0 |
| 21 | 1.58 | 19.0 | 0.279 | 0.0379 | 2.6 |
| 22 | 1.63 | 19.0 | 0.296 | 0.0397 | 3.2 |
| 23 | 1.68 | 19.0 | 0.285 | 0.0421 | 2.4 |
| 24 | 1.74 | 19.0 | 0.326 | 0.0457 | 2.8 |
| 25 | 1.78 | 19.0 | 0.241 | 0.0474 | 1.5 |
| 26 | 1.84 | 18.9 | 0.269 | 0.0497 | 1.9 |
| 27 | 1.88 | 18.9 | 0.280 | 0.0505 | 2.0 |
| 28 | 1.92 | 18.9 | 0.207 | 0.0531 | 1.1 |
| 29 | 1.96 | 18.9 | 0.215 | 0.0556 | 1.1 |
| 30 | 2.01 | 18.9 | 0.230 | 0.0564 | 1.2 |
| 31 | 2.05 | 18.9 | 0.263 | 0.0569 | 1.6 |
| 32 | 2.09 | 18.9 | 0.200 | 0.0544 | 0.9 |
| 33 | 2.13 | 18.9 | 0.238 | 0.0547 | 1.3 |
| 34 | 2.17 | 18.9 | 0.190 | 0.0578 | 0.8 |
| 35 | 2.20 | 18.9 | 0.189 | 0.0591 | 0.7 |
| 36 | 2.24 | 18.9 | 0.184 | 0.0581 | 0.8 |
| 37 | 2.27 | 18.9 | 0.166 | 0.0595 | 0.6 |
| 38 | 2.31 | 18.9 | 0.165 | 0.0599 | 0.6 |
| 39 | 2.35 | 18.9 | 0.162 | 0.0627 | 0.6 |
| 40 | 2.39 | 18.9 | 0.185 | 0.0593 | 0.7 |
| 41 | 2.42 | 18.8 | 0.159 | 0.0605 | 0.6 |
| 42 | 2.46 | 18.8 | 0.146 | 0.0636 | 0.4 |
| 43 | 2.49 | 18.8 | 0.167 | 0.0633 | 0.5 |
| 44 | 2.53 | 18.8 | 0.132 | 0.0626 | 0.3 |
| 45 | 2.56 | 18.8 | 0.162 | 0.0607 | 0.6 |
| 46 | 2.59 | 18.8 | 0.150 | 0.0599 | 0.5 |
| 47 | 2.63 | 18.8 | 0.146 | 0.0575 | 0.5 |
| 48 | 2.65 | 18.8 | 0.121 | 0.0567 | 0.3 |
| 49 | 2.68 | 18.8 | 0.150 | 0.0585 | 0.5 |
| 50 | 2.73 | 18.8 | 0.156 | 0.0593 | 0.5 |
| 51 | 2.77 | 18.8 | 0.150 | 0.0611 | 0.4 |
| 52 | 2.82 | 18.8 | 0.151 | 0.0605 | 0.5 |
| 53 | 2.87 | 18.8 | 0.152 | 0.0687 | 0.4 |
| 54 | 2.92 | 18.7 | 0.195 | 0.0703 | 0.7 |
| 55 | 2.98 | 18.7 | 0.186 | 0.0713 | 0.6 |
| 56 | 3.03 | 18.7 | 0.227 | 0.0808 | 0.8 |
| 57 | 3.10 | 18.7 | 0.155 | 0.0858 | 0.4 |
| 58 | 3.15 | 18.7 | 0.156 | 0.0945 | 0.4 |
| 59 | 3.21 | 18.7 | 0.148 | 0.1051 | 0.3 |
| 60 | 3.26 | 18.7 | 0.186 | 0.0834 | 0.6 |
| 61 | 3.33 | 18.6 | 0.161 | 0.0858 | 0.3 |
| 62 | 3.36 | 18.6 | 0.151 | 0.0864 | 0.3 |
| 63 | 3.42 | 18.6 | 0.200 | 0.0982 | 0.5 |
| 64 | 3.52 | 18.6 | 0.115 | 0.0899 | 0.2 |
| 65 | 3.59 | 18.6 | 0.137 | 0.0953 | 0.3 |
| 66 | 3.64 | 18.6 | 0.096 | 0.1109 | 0.1 |
| 67 | 3.74 | 18.5 | 0.152 | 0.1004 | 0.3 |
| 68 | 3.84 | 18.5 | 0.072 | 0.0908 | 0.1 |
| 69 | 3.94 | 18.5 | 0.173 | 0.0808 | 0.5 |
| 70 | 4.12 | 18.4 | 0.129 | 0.0772 | 0.3 |
| 71 | 4.18 | 18.4 | 0.147 | 0.1113 | 0.3 |
| 72 | 4.24 | 18.4 | 0.092 | 0.1047 | 0.1 |

The heat capacity comes to 1.36 MJ/(m³ K), and the last column to 0.295 W/(m K). The mean mode moves at 0.23 km/s and has a width of 0.058 THz, against a mean spacing between branches of 4.29/72 = 0.060 THz. Weighted by the particle conductivity, the median speed is 0.99 km/s, the median lifetime 11 ps and the median mean free path 11 nm.

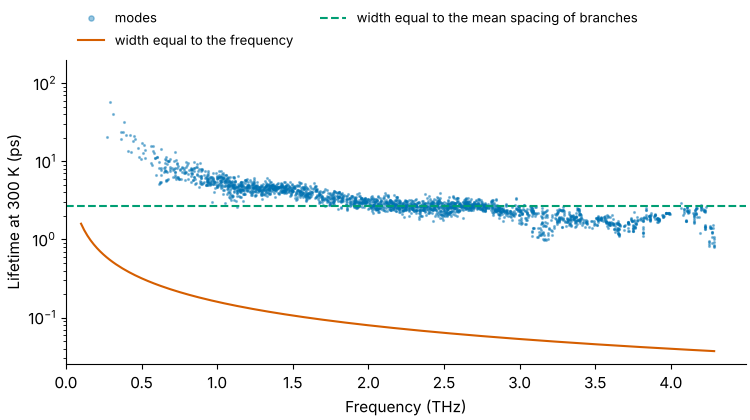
The lifetimes at 300 K of 2,500 modes of ordering F2-20, picked at random from the mesh's distinct wave vectors. Modes below the dashed line overlap their neighbours, as do some above it where branches crowd. Below the solid line a mode would hardly oscillate, and none of those drawn lies there.

#### The conductivity

Conductivities are in W/(m K). x, y and z are the Cartesian axes in which the conventional cell's unit vectors are a = (1.000, 0.000, 0.005), b = (0.000, 1.000, 0.000), c = (−0.146, 0.000, 0.989).

| T (K) | xx | yy | zz | yz | xz | xy | Mean as particles | Mean between branches | Mean in total | Width ÷ frequency, capped at 100%, mean by heat capacity |
| --- | --- | --- | --- | --- | --- | --- | --- | --- | --- | --- |
| 50 | 1.377 | 3.310 | 1.591 | 0.000 | −0.109 | 0.000 | 2.051 | 0.042 | 2.093 | 0.4% |
| 100 | 0.666 | 1.584 | 0.762 | 0.000 | −0.059 | 0.000 | 0.916 | 0.088 | 1.004 | 0.9% |
| 150 | 0.484 | 1.109 | 0.541 | 0.000 | −0.045 | 0.000 | 0.598 | 0.113 | 0.711 | 1.3% |
| 200 | 0.402 | 0.884 | 0.438 | 0.000 | −0.039 | 0.000 | 0.445 | 0.130 | 0.575 | 1.7% |
| 300 | 0.328 | 0.666 | 0.340 | 0.000 | −0.033 | 0.000 | 0.295 | 0.150 | 0.445 | 2.6% |
| 400 | 0.295 | 0.558 | 0.294 | 0.000 | −0.030 | 0.000 | 0.221 | 0.161 | 0.382 | 3.5% |
| 500 | 0.276 | 0.493 | 0.267 | 0.000 | −0.028 | 0.000 | 0.177 | 0.169 | 0.345 | 4.3% |
| 600 | 0.264 | 0.450 | 0.249 | 0.000 | −0.027 | 0.000 | 0.147 | 0.174 | 0.321 | 5.2% |
| 750 | 0.253 | 0.405 | 0.231 | 0.000 | −0.026 | 0.000 | 0.118 | 0.179 | 0.296 | 6.5% |
| 900 | 0.245 | 0.374 | 0.219 | 0.000 | −0.025 | 0.000 | 0.098 | 0.182 | 0.280 | 7.8% |

At 300 K the principal values are 0.301, 0.368 and 0.666, and the terms between branches give 34% of the mean. From 300 to 600 K the mean goes as T to the power −0.47, where particles with a classical heat capacity would give −1. The value at 50 K hangs on few modes, and is the least sure.

With the heat capacity C, the mean conductivity gives the diffusivity κ/C, which sets how fast a change of temperature spreads, and the effusivity √(κC), which sets how much heat a surface takes up.

| T (K) | κ (W/(m K)) | C (MJ/(m³ K)) | Diffusivity (mm²/s) | Effusivity (W √s/(m² K)) |
| --- | --- | --- | --- | --- |
| 100 | 1.00 | 1.23 | 0.816 | 1110 |
| 300 | 0.445 | 1.36 | 0.328 | 780 |
| 600 | 0.321 | 1.37 | 0.234 | 660 |

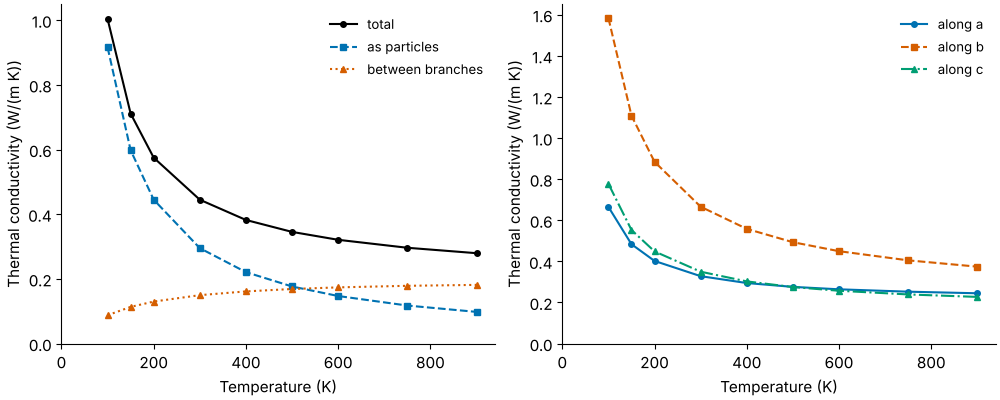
The lattice's thermal conductivity of ordering F2-20, from the first run (on a mesh, with Lorentzian lines), as the mean over directions with its two parts (left), and in total along the conventional cell's axes (right).

#### Which phonons carry it

| Frequency (THz) | Particle conductivity at 300 K (mW/(m K)) |
| --- | --- |
| 0.00 to 0.21 | 3.1 |
| 0.21 to 0.43 | 78.4 |
| 0.43 to 0.64 | 69.8 |
| 0.64 to 0.86 | 46.3 |
| 0.86 to 1.07 | 25.7 |
| 1.07 to 1.29 | 15.2 |
| 1.29 to 1.50 | 13.7 |
| 1.50 to 1.71 | 10.7 |
| 1.71 to 1.93 | 7.3 |
| 1.93 to 2.14 | 6.4 |
| 2.14 to 2.36 | 4.1 |
| 2.36 to 2.57 | 3.3 |
| 2.57 to 2.79 | 2.8 |
| 2.79 to 3.00 | 2.4 |
| 3.00 to 3.22 | 1.6 |
| 3.22 to 3.43 | 1.7 |
| 3.43 to 3.64 | 0.7 |
| 3.64 to 3.86 | 0.3 |
| 3.86 to 4.07 | 0.6 |
| 4.07 to 4.29 | 0.7 |

| Mean free path up to (nm) | Share of the particle conductivity |
| --- | --- |
| 0.24 | 0.4% |
| 0.48 | 2.7% |
| 0.96 | 9.0% |
| 1.9 | 20.1% |
| 3.9 | 31.3% |
| 7.7 | 43.6% |
| 15 | 59.1% |
| 31 | 72.1% |
| 62 | 84.7% |

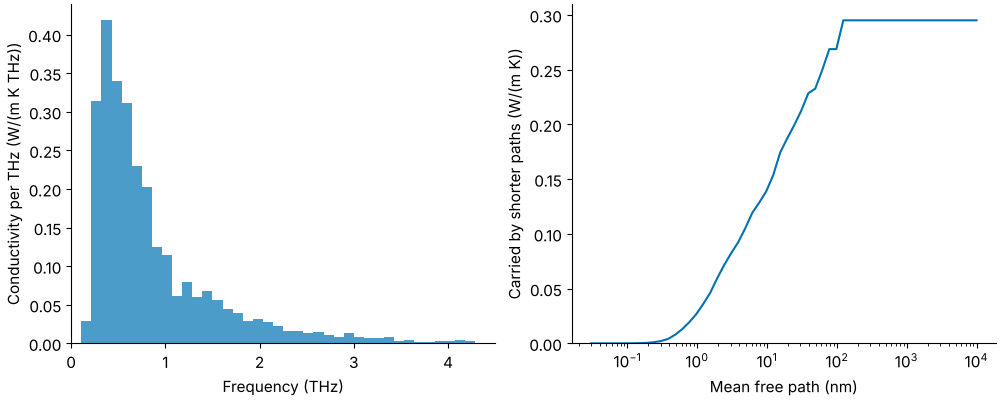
Which phonons of ordering F2-20 carry the particle part of the conductivity at 300 K, by frequency (left) and accumulated over mean free path (right). Half of it comes from under 0.6 THz, and half from paths shorter than 11 nm.

Walls a distance L apart add a rate of about v/L to each mode. This is the mean conductivity with them, taking the terms between branches as unchanged, beside that of an isotopically pure crystal.

| T (K) | Large crystal | L = 10 nm | L = 30 nm | L = 100 nm | L = 1,000 nm | No isotopes |
| --- | --- | --- | --- | --- | --- | --- |
| 100 | 1.00 | 0.374 | 0.530 | 0.708 | 0.940 | 1.00 |
| 300 | 0.445 | 0.298 | 0.349 | 0.397 | 0.438 | 0.445 |
| 600 | 0.321 | 0.264 | 0.288 | 0.306 | 0.319 | 0.321 |

#### Convergence

At 300 K, as means over directions in W/(m K):

| Run | Wave vectors | Range of the constants (Å) | As particles | Between branches | Total |
| --- | --- | --- | --- | --- | --- |
| Main | 260 | 6.56 | 0.295 | 0.150 | 0.445 |
| Coarser mesh | 110 | 6.56 | 0.270 | 0.150 | 0.420 |
| Coarser mesh and shorter range | 110 | 5.38 | 0.343 | 0.143 | 0.486 |

The bar below also uses the test against r²SCAN+rVV10 that was made for the thermal expansion, in which the potential's harmonic forces were 0.94 times DFT's, and its anharmonic ones 0.89 times.

The runs' differences give an error bar on the mean at 300 K. Where the finer mesh gives more, what a mesh misses is taken to go as its spacing. The particle part goes as the harmonic constants to the power 3.5, over the square of the cubic ones, and the coherence roughly as the root of the harmonic ones. Scaling each set to match DFT's forces gives the last two rows.

| Source | Arithmetic | Change (W/(m K)) |
| --- | --- | --- |
| Mesh, carried on to an endless one | (0.445 − 0.420)/(∛(260/110) − 1) | 0.075 |
| Range of the constants | 0.486 − 0.420 | 0.066 |
| The potential against DFT, in the particle part | 0.295 × (0.89²/0.94^3.5 − 1) | −0.005 |
| The potential against DFT, in the coherence | 0.150 × (1/√0.94 − 1) | 0.005 |

The root of the sum of their squares is 0.100 W/(m K).

A finite mesh misses the longest sound waves, and relaxation times treat collisions that keep the crystal momentum as if they resisted the flow. Both tend to make the value too low, and leaving out four-phonon scattering and defects makes it too high.

### Ordering F2-1

The structure (24 atoms in the primitive cell) is at rest in the potential, and its harmonic constants come from a supercell of 1248 atoms.

#### How anharmonic it is

Six supercells were drawn at each temperature from the harmonic phonons' own distribution of displacements, with zero-point motion and without modes under 0.3 THz. The measure is the rms of the force that the harmonic constants miss, over the rms of the whole force. The test's supercell is smaller than the phonons', and has harmonic constants of its own. Perturbation theory is taken here to be rough where that passes 0.4.

| T (K) | All atoms | Sb | Er | Bi |
| --- | --- | --- | --- | --- |
| 100 | 0.165 | 0.166 | 0.151 | 0.171 |
| 300 | 0.268 | 0.254 | 0.243 | 0.283 |
| 600 | 0.380 | 0.363 | 0.354 | 0.394 |

#### Third-order force constants

Each atom of the primitive cell was moved by ±0.03 Å along each axis, together with each atom within 6.58 Å of it, in a supercell of 144 atoms. That took 33,624 supercells. From the force F on a third atom, Φ = −[F(+,+) − F(+,−) − F(−,+) + F(−,−)]/(4h²), where h is the step. The constants were kept for the 17,298 ordered sets of three atoms, the first in the primitive cell, that all lie within that range of one another. They should not depend on the order of the three, and averaging over the orders changed them by 2.68%. They should also sum to zero over any one atom, since moving the whole crystal costs nothing. The cut-off breaks that rule slightly, and restoring it changed them by 3.26%.

#### Widths

A mode decays into two others, or merges with one, at a rate given by the golden rule, and its width is that rate over 2π. The sum runs over a mesh of 260 wave vectors, of which 77 are distinct, with tetrahedra for the conservation of energy. Natural isotopes add a width that doesn't depend on temperature. Widths here are full widths in THz, and a lifetime is τ = 1/(2π × width). These are the optical modes at Γ. The rule fails for a mode that is wider than its frequency, and overstates the isotopes' width in a flat branch.

| Mode | THz | Width at 100 K | 300 K | 600 K | From isotopes | Lifetime at 300 K (ps) |
| --- | --- | --- | --- | --- | --- | --- |
| 4 | 0.61 | 0.0083 | 0.0263 | 0.0528 | 0.0000 | 6.05 |
| 5 | 0.66 | 0.0090 | 0.0285 | 0.0573 | 0.0000 | 5.58 |
| 6 | 0.77 | 0.0076 | 0.0240 | 0.0483 | 0.0000 | 6.63 |
| 7 | 0.86 | 0.0068 | 0.0222 | 0.0447 | 0.0000 | 7.18 |
| 8 | 0.97 | 0.0140 | 0.0454 | 0.0915 | 0.0000 | 3.50 |
| 9 | 1.03 | 0.0107 | 0.0338 | 0.0680 | 0.0000 | 4.71 |
| 10 | 1.05 | 0.0080 | 0.0255 | 0.0513 | 0.0000 | 6.24 |
| 11 | 1.13 | 0.0075 | 0.0241 | 0.0485 | 0.0000 | 6.60 |
| 12 | 1.16 | 0.0134 | 0.0425 | 0.0854 | 0.0000 | 3.75 |
| 13 | 1.20 | 0.0120 | 0.0379 | 0.0763 | 0.0000 | 4.19 |
| 14 | 1.20 | 0.0153 | 0.0492 | 0.0990 | 0.0000 | 3.24 |
| 15 | 1.23 | 0.0101 | 0.0320 | 0.0644 | 0.0000 | 4.97 |
| 16 | 1.24 | 0.0143 | 0.0464 | 0.0934 | 0.0000 | 3.43 |
| 17 | 1.25 | 0.0155 | 0.0501 | 0.1009 | 0.0000 | 3.18 |
| 18 | 1.34 | 0.0125 | 0.0394 | 0.0792 | 0.0000 | 4.04 |
| 19 | 1.35 | 0.0085 | 0.0270 | 0.0544 | 0.0000 | 5.89 |
| 20 | 1.42 | 0.0087 | 0.0278 | 0.0559 | 0.0000 | 5.72 |
| 21 | 1.43 | 0.0108 | 0.0342 | 0.0688 | 0.0000 | 4.65 |
| 22 | 1.47 | 0.0108 | 0.0343 | 0.0691 | 0.0000 | 4.63 |
| 23 | 1.50 | 0.0105 | 0.0331 | 0.0666 | 0.0000 | 4.80 |
| 24 | 1.71 | 0.0223 | 0.0686 | 0.1375 | 0.0001 | 2.32 |
| 25 | 1.79 | 0.0129 | 0.0409 | 0.0822 | 0.0000 | 3.89 |
| 26 | 1.79 | 0.0133 | 0.0415 | 0.0834 | 0.0000 | 3.83 |
| 27 | 1.82 | 0.0245 | 0.0746 | 0.1494 | 0.0000 | 2.13 |
| 28 | 1.89 | 0.0173 | 0.0544 | 0.1093 | 0.0000 | 2.92 |
| 29 | 1.91 | 0.0177 | 0.0549 | 0.1102 | 0.0001 | 2.89 |
| 30 | 1.92 | 0.0199 | 0.0615 | 0.1234 | 0.0001 | 2.58 |
| 31 | 2.01 | 0.0166 | 0.0507 | 0.1016 | 0.0001 | 3.14 |
| 32 | 2.04 | 0.0177 | 0.0553 | 0.1109 | 0.0001 | 2.87 |
| 33 | 2.08 | 0.0204 | 0.0632 | 0.1267 | 0.0001 | 2.52 |
| 34 | 2.12 | 0.0227 | 0.0691 | 0.1384 | 0.0001 | 2.30 |
| 35 | 2.17 | 0.0243 | 0.0731 | 0.1463 | 0.0000 | 2.17 |
| 36 | 2.20 | 0.0184 | 0.0571 | 0.1146 | 0.0001 | 2.78 |
| 37 | 2.27 | 0.0223 | 0.0672 | 0.1345 | 0.0001 | 2.37 |
| 38 | 2.31 | 0.0200 | 0.0605 | 0.1210 | 0.0000 | 2.63 |
| 39 | 2.34 | 0.0329 | 0.0990 | 0.1981 | 0.0001 | 1.61 |
| 40 | 2.40 | 0.0159 | 0.0490 | 0.0982 | 0.0001 | 3.25 |
| 41 | 2.46 | 0.0391 | 0.1179 | 0.2358 | 0.0001 | 1.35 |
| 42 | 2.50 | 0.0289 | 0.0860 | 0.1719 | 0.0001 | 1.85 |
| 43 | 2.53 | 0.0182 | 0.0546 | 0.1092 | 0.0000 | 2.91 |
| 44 | 2.56 | 0.0216 | 0.0641 | 0.1280 | 0.0000 | 2.48 |
| 45 | 2.57 | 0.0257 | 0.0765 | 0.1530 | 0.0001 | 2.08 |
| 46 | 2.62 | 0.0196 | 0.0578 | 0.1155 | 0.0000 | 2.75 |
| 47 | 2.65 | 0.0322 | 0.0963 | 0.1926 | 0.0003 | 1.65 |
| 48 | 2.67 | 0.0141 | 0.0427 | 0.0855 | 0.0002 | 3.71 |
| 49 | 2.71 | 0.0254 | 0.0758 | 0.1515 | 0.0001 | 2.10 |
| 50 | 2.76 | 0.0184 | 0.0554 | 0.1108 | 0.0001 | 2.87 |
| 51 | 2.80 | 0.0214 | 0.0645 | 0.1290 | 0.0003 | 2.46 |
| 52 | 2.82 | 0.0192 | 0.0564 | 0.1125 | 0.0000 | 2.82 |
| 53 | 2.84 | 0.0263 | 0.0779 | 0.1557 | 0.0000 | 2.04 |
| 54 | 2.90 | 0.0190 | 0.0569 | 0.1138 | 0.0006 | 2.77 |
| 55 | 3.00 | 0.0212 | 0.0619 | 0.1235 | 0.0000 | 2.57 |
| 56 | 3.03 | 0.0228 | 0.0667 | 0.1330 | 0.0001 | 2.39 |
| 57 | 3.11 | 0.0297 | 0.0869 | 0.1733 | 0.0002 | 1.83 |
| 58 | 3.18 | 0.0240 | 0.0700 | 0.1395 | 0.0002 | 2.27 |
| 59 | 3.19 | 0.0317 | 0.0920 | 0.1834 | 0.0002 | 1.73 |
| 60 | 3.23 | 0.0191 | 0.0554 | 0.1105 | 0.0002 | 2.86 |
| 61 | 3.27 | 0.0198 | 0.0576 | 0.1148 | 0.0011 | 2.71 |
| 62 | 3.34 | 0.0191 | 0.0557 | 0.1111 | 0.0011 | 2.80 |
| 63 | 3.45 | 0.0253 | 0.0728 | 0.1450 | 0.0000 | 2.19 |
| 64 | 3.47 | 0.0358 | 0.1030 | 0.2052 | 0.0054 | 1.47 |
| 65 | 3.53 | 0.0413 | 0.1186 | 0.2362 | 0.0022 | 1.32 |
| 66 | 3.67 | 0.0413 | 0.1186 | 0.2362 | 0.0039 | 1.30 |
| 67 | 3.71 | 0.0326 | 0.0933 | 0.1857 | 0.0018 | 1.67 |
| 68 | 3.74 | 0.0350 | 0.1001 | 0.1993 | 0.0007 | 1.58 |
| 69 | 3.90 | 0.0329 | 0.0936 | 0.1862 | 0.0022 | 1.66 |
| 70 | 4.12 | 0.0155 | 0.0440 | 0.0874 | 0.0051 | 3.24 |
| 71 | 4.13 | 0.0321 | 0.0912 | 0.1814 | 0.0019 | 1.71 |
| 72 | 4.29 | 0.0188 | 0.0528 | 0.1050 | 0.0035 | 2.83 |

Over the whole mesh at 300 K, with the branches numbered by frequency and the means weighted by heat capacity:

| Branch | Mean THz | Heat capacity (kJ/(m³ K)) | Mean speed (km/s) | Mean width (THz) | Particle conductivity (mW/(m K)) |
| --- | --- | --- | --- | --- | --- |
| 1 | 0.60 | 19.0 | 0.744 | 0.0197 | 62.9 |
| 2 | 0.70 | 19.0 | 0.566 | 0.0219 | 54.8 |
| 3 | 0.79 | 19.0 | 0.487 | 0.0238 | 46.3 |
| 4 | 0.85 | 19.1 | 0.430 | 0.0239 | 14.7 |
| 5 | 0.90 | 19.1 | 0.367 | 0.0279 | 8.5 |
| 6 | 0.96 | 19.0 | 0.378 | 0.0280 | 10.3 |
| 7 | 1.01 | 19.0 | 0.348 | 0.0278 | 7.5 |
| 8 | 1.06 | 19.0 | 0.314 | 0.0314 | 5.5 |
| 9 | 1.10 | 19.0 | 0.286 | 0.0330 | 3.7 |
| 10 | 1.14 | 19.0 | 0.239 | 0.0332 | 2.4 |
| 11 | 1.19 | 19.0 | 0.261 | 0.0358 | 2.5 |
| 12 | 1.22 | 19.0 | 0.261 | 0.0380 | 2.5 |
| 13 | 1.26 | 19.0 | 0.253 | 0.0371 | 2.4 |
| 14 | 1.29 | 19.0 | 0.232 | 0.0374 | 2.1 |
| 15 | 1.33 | 19.0 | 0.256 | 0.0372 | 2.6 |
| 16 | 1.38 | 19.0 | 0.264 | 0.0380 | 2.3 |
| 17 | 1.41 | 19.0 | 0.247 | 0.0410 | 2.0 |
| 18 | 1.45 | 19.0 | 0.268 | 0.0426 | 2.4 |
| 19 | 1.49 | 19.0 | 0.258 | 0.0411 | 2.5 |
| 20 | 1.53 | 19.0 | 0.261 | 0.0418 | 2.0 |
| 21 | 1.57 | 19.0 | 0.285 | 0.0434 | 2.3 |
| 22 | 1.61 | 19.0 | 0.308 | 0.0447 | 2.8 |
| 23 | 1.66 | 19.0 | 0.276 | 0.0466 | 2.0 |
| 24 | 1.72 | 19.0 | 0.337 | 0.0496 | 2.6 |
| 25 | 1.77 | 19.0 | 0.264 | 0.0509 | 1.7 |
| 26 | 1.83 | 18.9 | 0.265 | 0.0540 | 1.7 |
| 27 | 1.88 | 18.9 | 0.249 | 0.0562 | 1.3 |
| 28 | 1.92 | 18.9 | 0.200 | 0.0562 | 0.9 |
| 29 | 1.96 | 18.9 | 0.205 | 0.0598 | 1.0 |
| 30 | 2.01 | 18.9 | 0.206 | 0.0577 | 1.0 |
| 31 | 2.06 | 18.9 | 0.240 | 0.0588 | 1.3 |
| 32 | 2.09 | 18.9 | 0.212 | 0.0576 | 1.0 |
| 33 | 2.13 | 18.9 | 0.224 | 0.0582 | 1.1 |
| 34 | 2.18 | 18.9 | 0.180 | 0.0555 | 0.7 |
| 35 | 2.21 | 18.9 | 0.181 | 0.0574 | 0.7 |
| 36 | 2.25 | 18.9 | 0.166 | 0.0592 | 0.6 |
| 37 | 2.28 | 18.9 | 0.175 | 0.0624 | 0.6 |
| 38 | 2.32 | 18.9 | 0.185 | 0.0669 | 0.6 |
| 39 | 2.36 | 18.9 | 0.172 | 0.0659 | 0.5 |
| 40 | 2.40 | 18.9 | 0.214 | 0.0633 | 1.0 |
| 41 | 2.44 | 18.8 | 0.150 | 0.0695 | 0.4 |
| 42 | 2.47 | 18.8 | 0.142 | 0.0660 | 0.4 |
| 43 | 2.50 | 18.8 | 0.142 | 0.0669 | 0.4 |
| 44 | 2.54 | 18.8 | 0.145 | 0.0649 | 0.4 |
| 45 | 2.57 | 18.8 | 0.140 | 0.0666 | 0.4 |
| 46 | 2.61 | 18.8 | 0.150 | 0.0646 | 0.4 |
| 47 | 2.65 | 18.8 | 0.156 | 0.0622 | 0.5 |
| 48 | 2.68 | 18.8 | 0.126 | 0.0606 | 0.3 |
| 49 | 2.70 | 18.8 | 0.139 | 0.0653 | 0.4 |
| 50 | 2.73 | 18.8 | 0.122 | 0.0647 | 0.3 |
| 51 | 2.77 | 18.8 | 0.133 | 0.0658 | 0.3 |
| 52 | 2.81 | 18.8 | 0.158 | 0.0681 | 0.4 |
| 53 | 2.86 | 18.8 | 0.173 | 0.0708 | 0.6 |
| 54 | 2.92 | 18.7 | 0.177 | 0.0733 | 0.5 |
| 55 | 2.97 | 18.7 | 0.215 | 0.0719 | 0.8 |
| 56 | 3.02 | 18.7 | 0.190 | 0.0757 | 0.6 |
| 57 | 3.08 | 18.7 | 0.210 | 0.0787 | 0.7 |
| 58 | 3.14 | 18.7 | 0.154 | 0.0771 | 0.4 |
| 59 | 3.20 | 18.7 | 0.171 | 0.0756 | 0.5 |
| 60 | 3.25 | 18.7 | 0.223 | 0.0740 | 0.8 |
| 61 | 3.30 | 18.6 | 0.154 | 0.0715 | 0.5 |
| 62 | 3.35 | 18.6 | 0.108 | 0.0728 | 0.2 |
| 63 | 3.40 | 18.6 | 0.118 | 0.0854 | 0.2 |
| 64 | 3.49 | 18.6 | 0.079 | 0.0950 | 0.1 |
| 65 | 3.54 | 18.6 | 0.160 | 0.0955 | 0.4 |
| 66 | 3.65 | 18.5 | 0.118 | 0.1017 | 0.2 |
| 67 | 3.72 | 18.5 | 0.113 | 0.1135 | 0.1 |
| 68 | 3.82 | 18.5 | 0.153 | 0.1054 | 0.3 |
| 69 | 3.96 | 18.5 | 0.132 | 0.1319 | 0.2 |
| 70 | 4.07 | 18.4 | 0.105 | 0.0966 | 0.1 |
| 71 | 4.20 | 18.4 | 0.132 | 0.0728 | 0.5 |
| 72 | 4.30 | 18.3 | 0.134 | 0.0659 | 0.4 |

The heat capacity comes to 1.36 MJ/(m³ K), and the last column to 0.278 W/(m K). The mean mode moves at 0.22 km/s and has a width of 0.059 THz, against a mean spacing between branches of 4.35/72 = 0.060 THz. Weighted by the particle conductivity, the median speed is 0.97 km/s, the median lifetime 11 ps and the median mean free path 11 nm.

#### The conductivity

Conductivities are in W/(m K). x, y and z are the Cartesian axes in which the conventional cell's unit vectors are a = (1.000, 0.000, 0.003), b = (0.000, 1.000, 0.000), c = (−0.143, 0.000, 0.990).

| T (K) | xx | yy | zz | yz | xz | xy | Mean as particles | Mean between branches | Mean in total | Width ÷ frequency, capped at 100%, mean by heat capacity |
| --- | --- | --- | --- | --- | --- | --- | --- | --- | --- | --- |
| 50 | 1.280 | 3.067 | 1.568 | 0.000 | −0.020 | 0.000 | 1.926 | 0.045 | 1.971 | 0.4% |
| 100 | 0.624 | 1.480 | 0.754 | 0.000 | −0.016 | 0.000 | 0.863 | 0.090 | 0.953 | 0.9% |
| 150 | 0.456 | 1.041 | 0.539 | 0.000 | −0.015 | 0.000 | 0.564 | 0.115 | 0.678 | 1.3% |
| 200 | 0.380 | 0.833 | 0.439 | 0.000 | −0.015 | 0.000 | 0.420 | 0.131 | 0.551 | 1.8% |
| 300 | 0.312 | 0.631 | 0.345 | 0.000 | −0.016 | 0.000 | 0.278 | 0.151 | 0.429 | 2.7% |
| 400 | 0.281 | 0.532 | 0.301 | 0.000 | −0.016 | 0.000 | 0.208 | 0.163 | 0.371 | 3.6% |
| 500 | 0.263 | 0.472 | 0.275 | 0.000 | −0.017 | 0.000 | 0.167 | 0.170 | 0.337 | 4.5% |
| 600 | 0.252 | 0.431 | 0.258 | 0.000 | −0.017 | 0.000 | 0.139 | 0.175 | 0.314 | 5.3% |
| 750 | 0.242 | 0.390 | 0.240 | 0.000 | −0.017 | 0.000 | 0.111 | 0.180 | 0.291 | 6.7% |
| 900 | 0.235 | 0.362 | 0.229 | 0.000 | −0.018 | 0.000 | 0.092 | 0.183 | 0.275 | 8.0% |

At 300 K the principal values are 0.305, 0.352 and 0.631, and the terms between branches give 35% of the mean. From 300 to 600 K the mean goes as T to the power −0.45, where particles with a classical heat capacity would give −1. The value at 50 K hangs on few modes, and is the least sure.

With the heat capacity C, the mean conductivity gives the diffusivity κ/C, which sets how fast a change of temperature spreads, and the effusivity √(κC), which sets how much heat a surface takes up.

| T (K) | κ (W/(m K)) | C (MJ/(m³ K)) | Diffusivity (mm²/s) | Effusivity (W √s/(m² K)) |
| --- | --- | --- | --- | --- |
| 100 | 0.953 | 1.23 | 0.775 | 1080 |
| 300 | 0.429 | 1.36 | 0.317 | 760 |
| 600 | 0.314 | 1.37 | 0.229 | 660 |

#### Which phonons carry it

| Frequency (THz) | Particle conductivity at 300 K (mW/(m K)) |
| --- | --- |
| 0.00 to 0.22 | 2.9 |
| 0.22 to 0.44 | 76.5 |
| 0.44 to 0.65 | 70.1 |
| 0.65 to 0.87 | 40.4 |
| 0.87 to 1.09 | 22.7 |
| 1.09 to 1.31 | 15.0 |
| 1.31 to 1.52 | 12.9 |
| 1.52 to 1.74 | 9.5 |
| 1.74 to 1.96 | 5.8 |
| 1.96 to 2.18 | 5.5 |
| 2.18 to 2.39 | 3.8 |
| 2.39 to 2.61 | 2.7 |
| 2.61 to 2.83 | 2.6 |
| 2.83 to 3.05 | 2.4 |
| 3.05 to 3.27 | 2.3 |
| 3.27 to 3.48 | 1.2 |
| 3.48 to 3.70 | 0.6 |
| 3.70 to 3.92 | 0.5 |
| 3.92 to 4.14 | 0.3 |
| 4.14 to 4.35 | 1.0 |

| Mean free path up to (nm) | Share of the particle conductivity |
| --- | --- |
| 0.24 | 0.4% |
| 0.48 | 2.8% |
| 0.96 | 9.8% |
| 1.9 | 21.3% |
| 3.9 | 31.8% |
| 7.7 | 43.3% |
| 15 | 60.1% |
| 31 | 71.5% |
| 62 | 85.2% |

Walls a distance L apart add a rate of about v/L to each mode. This is the mean conductivity with them, taking the terms between branches as unchanged, beside that of an isotopically pure crystal.

| T (K) | Large crystal | L = 10 nm | L = 30 nm | L = 100 nm | L = 1,000 nm | No isotopes |
| --- | --- | --- | --- | --- | --- | --- |
| 100 | 0.953 | 0.363 | 0.510 | 0.677 | 0.895 | 0.954 |
| 300 | 0.429 | 0.292 | 0.340 | 0.385 | 0.423 | 0.430 |
| 600 | 0.314 | 0.261 | 0.283 | 0.301 | 0.312 | 0.314 |

#### Convergence

At 300 K, as means over directions in W/(m K):

| Run | Wave vectors | Range of the constants (Å) | As particles | Between branches | Total |
| --- | --- | --- | --- | --- | --- |
| Main | 260 | 6.58 | 0.278 | 0.151 | 0.429 |
| Coarser mesh | 110 | 6.58 | 0.253 | 0.152 | 0.405 |
| Coarser mesh and shorter range | 110 | 5.39 | 0.323 | 0.145 | 0.467 |

The bar below also uses the test against r²SCAN+rVV10 that was made for the thermal expansion, in which the potential's harmonic forces were 0.95 times DFT's, and its anharmonic ones 0.93 times.

The runs' differences give an error bar on the mean at 300 K. Where the finer mesh gives more, what a mesh misses is taken to go as its spacing. The particle part goes as the harmonic constants to the power 3.5, over the square of the cubic ones, and the coherence roughly as the root of the harmonic ones. Scaling each set to match DFT's forces gives the last two rows.

| Source | Arithmetic | Change (W/(m K)) |
| --- | --- | --- |
| Mesh, carried on to an endless one | (0.429 − 0.405)/(∛(260/110) − 1) | 0.072 |
| Range of the constants | 0.467 − 0.405 | 0.062 |
| The potential against DFT, in the particle part | 0.278 × (0.93²/0.95^3.5 − 1) | 0.010 |
| The potential against DFT, in the coherence | 0.151 × (1/√0.95 − 1) | 0.004 |

The root of the sum of their squares is 0.096 W/(m K).

A finite mesh misses the longest sound waves, and relaxation times treat collisions that keep the crystal momentum as if they resisted the flow. Both tend to make the value too low, and leaving out four-phonon scattering and defects makes it too high.

### The polymorph's values

| T (K) | Mean over directions (W/(m K)) | Share from coherence between branches | Spread among orderings |
| --- | --- | --- | --- |
| 100 | 0.987 | 9% | 0.024 |
| 200 | 0.567 | 23% | 0.011 |
| 300 | 0.440 | 34% | 0.0073 |
| 600 | 0.319 | 55% | 0.0033 |
| 900 | 0.278 | 65% | 0.0021 |

At 300 K the mean is 0.44 ± 0.10 W/(m K). That bar is the mean's alone, and covers the mesh and the range of the third-order constants, and the potential's difference from DFT. It doesn't cover the harmonic supercell's size, four-phonon scattering, the shift of frequencies with temperature or defects, which may matter more.

At 300 K ordering F2-20 conducts 0.328, 0.666 and 0.350 W/(m K) along its conventional axes a, b and c. Half of its particle part comes from mean free paths under 11 nm, and grains of 30 nm would bring the average over the orderings down to 0.346 W/(m K).

The error bar is the weighted mean of the orderings' own, which are 0.100 for ordering F2-20 and 0.096 for ordering F2-1. In ordering F2-20 a shorter range for the third-order constants changes the value by 16%, so it isn't converged in that range. This is the lattice's part alone. If it is a metal, as in the DFT that relaxed it, the electrons carry heat too and scatter the phonons, and both are left out. In ordering F2-1 a shorter range for the third-order constants changes the value by 15%, so it isn't converged in that range. The values are for a perfect crystal, and assume that the phase survives at each temperature.



## Powder patterns and thermal motion of polymorph F2

DFT here is VASP in r²SCAN+rVV10.

The phonons here are calculated in the learned interatomic potential that was used for the structure search.

A powder pattern is how a laboratory would recognise the phase. The lines' places follow from the cell by Bragg's law, λ = 2d sin θ, and their strengths from the structure factor F = Σ f·exp(−2π² g·U·g)·exp(2πi g·r), summed over the atoms. Here g is the reciprocal vector of length 1/d, r an atom's place, U its tensor of mean square displacements, and f its scattering strength. For X-rays f starts at the atomic number and falls with sin θ/λ, and for neutrons it's a fixed length, which doesn't grow with the atomic number. Both come from standard tables for neutral, natural atoms. The wavelength is set to λ = 1.5406 Å (copper Kα₁) throughout.

Polymorph F2 is an ensemble of orderings. Patterns were simulated for ordering F2-20 (Cm, 24 atoms) and ordering F2-1 (Cm, 24 atoms), which stand for 65% and 33% of its weight at 300 K, each for itself and for any uncalculated orderings that are assigned to it. The drawn pattern is their sum with those weights. Each is a periodic ordering, so disorder within a crystal isn't included.

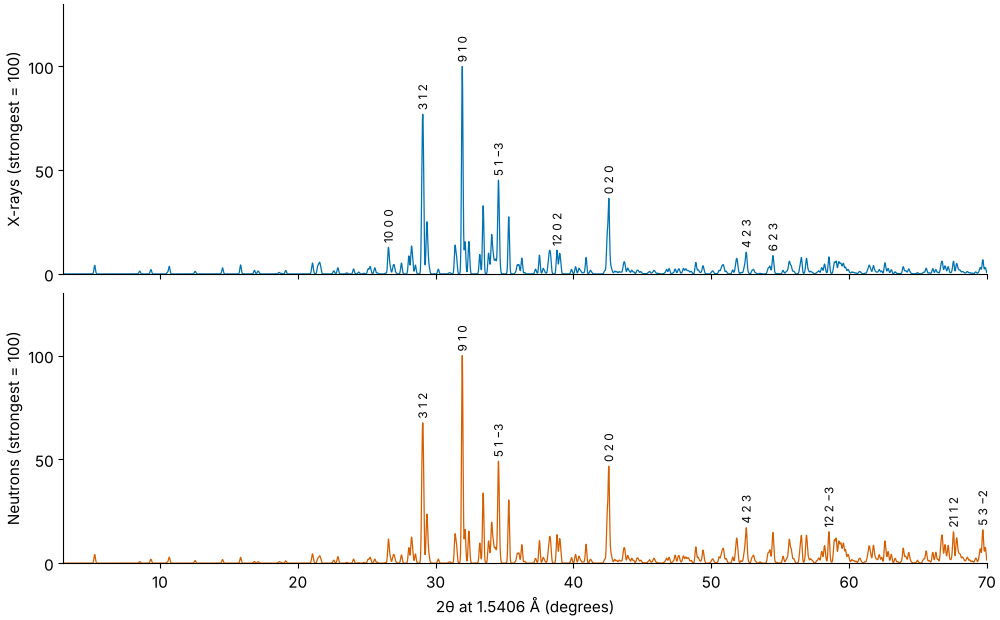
The calculated powder pattern of ordering F2-20 and ordering F2-1, added by their weights as separate crystallites, for X-rays (top) and neutrons (bottom). Lines are given a full width of 0.12°, and some strong peaks are labelled, in the conventional cell of ordering F2-20, by the reflection that adds the most at their top.

### Ordering F2-20

DFT's static cell, in Cm, has a = 33.793, b = 4.226 and c = 10.434 Å, with α = 90.0°, β = 98.5° and γ = 90.0°. The thermal strain comes from the learned potential's phonons in twelve strained cells. To first order it is the elastic compliance times Σ E·γ/V, where E is a mode's energy with its zero-point part, γ its Grüneisen tensor and V the volume. At 300 K that gives 0.31%, 0.44% and 0.47% along a, b and c. The cell then has a = 33.898, b = 4.244 and c = 10.484 Å, with α = 90.0°, β = 98.6° and γ = 90.0°, which is 1.2% larger in volume. The fractional coordinates are left as DFT's.

#### Thermal motion

An atom of mass m has U = Σ E·e·e*/(m·ω²), averaged over the mesh's wave vectors and summed over the branches, where E is a mode's energy with its zero-point part and e the atom's part of its eigenvector. These come from the learned potential's harmonic phonons, on a mesh of 18×8×4. A finite mesh misses a little of the longest waves' motion. At 300 K the distinct sites have the following, in Å², with B = 8π²U for the mean.

| Element and Wyckoff letter | x | y | z | Least U | Middle | Greatest | Mean U | B |
| --- | --- | --- | --- | --- | --- | --- | --- | --- |
| Sb a | 0.3269 | 0.0000 | 0.2139 | 0.0083 | 0.0090 | 0.0102 | 0.0092 | 0.73 |
| Sb a | 0.2165 | 0.0000 | 0.3135 | 0.0086 | 0.0098 | 0.0160 | 0.0115 | 0.91 |
| Er a | 0.0347 | 0.5000 | 0.5328 | 0.0114 | 0.0119 | 0.0197 | 0.0144 | 1.13 |
| Er a | 0.4204 | 0.0000 | 0.7170 | 0.0088 | 0.0089 | 0.0117 | 0.0098 | 0.78 |
| Er a | 0.3920 | 0.5000 | 0.2091 | 0.0079 | 0.0092 | 0.0109 | 0.0093 | 0.74 |
| Er a | 0.2881 | 0.5000 | 0.3765 | 0.0085 | 0.0086 | 0.0101 | 0.0091 | 0.72 |
| Er a | 0.3088 | 0.0000 | 0.9073 | 0.0081 | 0.0100 | 0.0131 | 0.0104 | 0.82 |
| Er a | 0.1723 | 0.5000 | 0.1216 | 0.0110 | 0.0111 | 0.0162 | 0.0128 | 1.01 |
| Bi a | 0.0298 | 0.5000 | 0.8920 | 0.0144 | 0.0188 | 0.0239 | 0.0190 | 1.50 |
| Bi a | 0.3824 | 0.5000 | 0.5088 | 0.0083 | 0.0107 | 0.0113 | 0.0101 | 0.80 |
| Bi a | 0.4410 | 0.0000 | 0.0442 | 0.0114 | 0.0168 | 0.0193 | 0.0158 | 1.25 |
| Bi a | 0.1141 | 0.5000 | 0.8052 | 0.0166 | 0.0186 | 0.0198 | 0.0184 | 1.45 |
| Bi a | 0.4990 | 0.5000 | 0.2841 | 0.0157 | 0.0183 | 0.0247 | 0.0196 | 1.55 |
| Bi a | 0.4911 | 0.5000 | 0.6954 | 0.0099 | 0.0103 | 0.0169 | 0.0124 | 0.98 |
| Bi a | 0.3819 | 0.5000 | 0.8944 | 0.0091 | 0.0097 | 0.0145 | 0.0111 | 0.88 |
| Bi a | 0.4433 | 0.0000 | 0.4055 | 0.0097 | 0.0116 | 0.0145 | 0.0119 | 0.94 |
| Bi a | 0.0937 | 0.5000 | 0.2988 | 0.0138 | 0.0185 | 0.0191 | 0.0171 | 1.35 |
| Bi a | 0.1100 | 0.0000 | 0.5827 | 0.0121 | 0.0123 | 0.0263 | 0.0169 | 1.34 |
| Bi a | 0.1798 | 0.5000 | 0.4704 | 0.0137 | 0.0194 | 0.0206 | 0.0179 | 1.41 |
| Bi a | 0.2620 | 0.5000 | 0.6954 | 0.0124 | 0.0135 | 0.0178 | 0.0146 | 1.15 |
| Bi a | 0.2049 | 0.0000 | 0.9037 | 0.0135 | 0.0150 | 0.0184 | 0.0156 | 1.23 |
| Bi a | 0.0962 | 0.0000 | 0.0796 | 0.0130 | 0.0130 | 0.0276 | 0.0179 | 1.41 |
| Bi a | 0.2613 | 0.5000 | 0.0592 | 0.0087 | 0.0123 | 0.0138 | 0.0116 | 0.91 |
| Bi a | 0.3201 | 0.0000 | 0.6074 | 0.0086 | 0.0111 | 0.0149 | 0.0115 | 0.91 |

| T (K) | Mean U of Sb | Mean U of Er | Mean U of Bi |
| --- | --- | --- | --- |
| 0 | 0.0015 | 0.0014 | 0.0015 |
| 100 | 0.0037 | 0.0039 | 0.0052 |
| 200 | 0.0070 | 0.0074 | 0.0101 |
| 300 | 0.0103 | 0.0110 | 0.0151 |
| 400 | 0.0137 | 0.0146 | 0.0201 |
| 600 | 0.0205 | 0.0218 | 0.0301 |
| 900 | 0.0307 | 0.0326 | 0.0451 |

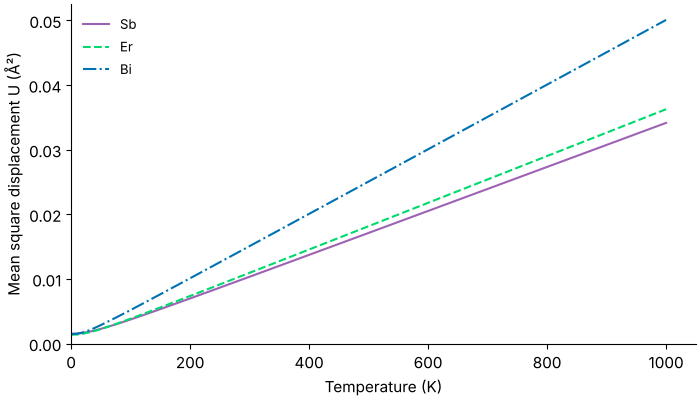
The harmonic mean square displacement along one direction in ordering F2-20, averaged over directions and over each element's atoms. What remains at 0 K is zero-point motion.

#### The strongest X-ray line, worked through

For 9 1 0, d = 2.7993 Å, so 2θ = 31.95° and sin θ/λ = 0.1786 per Å. Each element's sum is over its atoms in the calculated cell of 24, and holds their phases and thermal factors.

| Element | f (electrons) | Sum, real part | Imaginary part |
| --- | --- | --- | --- |
| Sb | 42.25 | 1.839 | −0.661 |
| Er | 58.64 | 3.450 | −1.795 |
| Bi | 71.93 | 8.893 | −4.937 |

Adding f times each sum gives |F| = 1041.3 electrons. The line's strength is |F|² times the number of equivalent reflections, 4, times the Lorentz and polarisation factor (1 + cos²2θ)/(sin²θ·cos θ) = 23.6. Neutrons have the same form without the factor 1 + cos²2θ.

#### Lines

From 2θ = 3.1° to 70°, 239 distinct reflections reach 1% of the strongest for X-rays or for neutrons. These are the 150 strongest. Reflections that overlap are listed apart.

| h k l | d (Å) | 2θ (°) | Equivalents | X-ray F (electrons) | X-ray strength (strongest = 100) | Neutron F (fm) | Neutron strength (strongest = 100) |
| --- | --- | --- | --- | --- | --- | --- | --- |
| 2 0 0 | 16.7597 | 5.27 | 2 | 56.6 | 5.9 | 7.1 | 5.3 |
| 2 0 1 | 8.2815 | 10.67 | 2 | 97.3 | 4.2 | 11.2 | 3.2 |
| 4 0 1 | 6.0884 | 14.54 | 2 | 99.2 | 2.3 | 10.2 | 1.4 |
| 6 0 0 | 5.5866 | 15.85 | 2 | 148.1 | 4.4 | 15.4 | 2.8 |
| 6 0 −1 | 5.2559 | 16.86 | 2 | 114.0 | 2.3 | 10.0 | 1.1 |
| 1 1 0 | 4.2103 | 21.08 | 4 | 170.5 | 6.4 | 20.0 | 5.4 |
| 4 0 2 | 4.1407 | 21.44 | 2 | 175.9 | 3.3 | 17.0 | 1.9 |
| 6 0 −2 | 4.1181 | 21.56 | 2 | 235.2 | 5.9 | 23.5 | 3.6 |
| 1 1 1 | 3.8757 | 22.93 | 4 | 128.0 | 3.1 | 17.0 | 3.3 |
| 8 0 1 | 3.6979 | 24.05 | 2 | 173.0 | 2.5 | 19.4 | 2.0 |
| 6 0 2 | 3.5454 | 25.10 | 2 | 176.0 | 2.4 | 19.5 | 1.8 |
| 8 0 −2 | 3.5255 | 25.24 | 2 | 240.7 | 4.4 | 26.7 | 3.4 |
| 10 0 0 | 3.3519 | 26.57 | 2 | 430.5 | 12.7 | 51.3 | 11.4 |
| 10 0 −1 | 3.3383 | 26.68 | 2 | 228.2 | 3.5 | 27.3 | 3.2 |
| 5 1 1 | 3.3083 | 26.93 | 4 | 147.9 | 2.9 | 18.9 | 3.0 |
| 1 1 −2 | 3.2984 | 27.01 | 4 | 134.7 | 2.4 | 15.9 | 2.1 |
| 1 1 2 | 3.2385 | 27.52 | 4 | 188.7 | 4.5 | 20.4 | 3.4 |
| 7 1 0 | 3.1761 | 28.07 | 4 | 290.6 | 10.3 | 33.4 | 8.7 |
| 6 0 −3 | 3.1568 | 28.25 | 2 | 541.7 | 17.6 | 65.2 | 16.4 |
| 7 1 −1 | 3.1245 | 28.55 | 4 | 194.3 | 4.4 | 24.6 | 4.6 |
| 3 1 2 | 3.0729 | 29.03 | 4 | 674.1 | 51.5 | 78.7 | 45.3 |
| 5 1 −2 | 3.0655 | 29.11 | 4 | 670.6 | 50.6 | 78.0 | 44.4 |
| 8 0 2 | 3.0442 | 29.31 | 2 | 290.7 | 4.7 | 35.0 | 4.4 |
| 4 0 3 | 3.0390 | 29.37 | 2 | 661.9 | 24.2 | 79.8 | 22.8 |
| 10 0 −2 | 3.0280 | 29.48 | 2 | 266.7 | 3.9 | 32.8 | 3.8 |
| 7 1 1 | 2.9560 | 30.21 | 4 | 147.6 | 2.3 | 16.6 | 1.9 |
| 5 1 2 | 2.8447 | 31.42 | 4 | 346.2 | 11.5 | 43.4 | 11.9 |
| 7 1 −2 | 2.8359 | 31.52 | 4 | 281.7 | 7.5 | 35.8 | 8.0 |
| 9 1 0 | 2.7993 | 31.95 | 4 | 1041.3 | 100.0 | 127.8 | 100.0 |
| 12 0 0 | 2.7933 | 32.02 | 2 | 336.0 | 5.2 | 38.9 | 4.6 |
| 9 1 −1 | 2.7821 | 32.15 | 4 | 404.1 | 14.9 | 50.8 | 15.6 |
| 6 0 3 | 2.7605 | 32.41 | 2 | 631.7 | 17.8 | 76.8 | 17.6 |
| 1 1 −3 | 2.6960 | 33.20 | 4 | 336.9 | 9.6 | 41.8 | 9.9 |
| 3 1 −3 | 2.6769 | 33.45 | 4 | 643.2 | 34.5 | 79.2 | 35.2 |
| 1 1 3 | 2.6469 | 33.84 | 4 | 318.9 | 8.3 | 40.4 | 9.0 |
| 10 0 2 | 2.6409 | 33.92 | 2 | 247.9 | 2.5 | 31.7 | 2.8 |
| 9 1 1 | 2.6294 | 34.07 | 4 | 438.5 | 15.4 | 54.2 | 15.9 |
| 12 0 −2 | 2.6280 | 34.09 | 2 | 363.7 | 5.3 | 44.9 | 5.5 |
| 2 0 −4 | 2.6209 | 34.18 | 2 | 521.3 | 10.8 | 67.6 | 12.3 |
| 10 0 −3 | 2.6081 | 34.36 | 2 | 442.4 | 7.7 | 54.4 | 7.9 |
| 5 1 −3 | 2.5937 | 34.55 | 4 | 754.3 | 44.3 | 95.5 | 48.2 |
| 9 1 −2 | 2.5872 | 34.64 | 4 | 257.3 | 5.1 | 31.1 | 5.1 |
| 3 1 3 | 2.5400 | 35.31 | 4 | 614.0 | 28.0 | 78.0 | 30.9 |
| 6 0 −4 | 2.4974 | 35.93 | 2 | 397.0 | 5.6 | 49.5 | 6.0 |
| 8 0 3 | 2.4899 | 36.04 | 2 | 256.5 | 2.3 | 32.6 | 2.6 |
| 11 1 0 | 2.4752 | 36.26 | 4 | 314.3 | 6.9 | 40.8 | 8.1 |
| 14 0 −1 | 2.4130 | 37.23 | 2 | 259.1 | 2.2 | 30.7 | 2.2 |
| 5 1 3 | 2.3947 | 37.53 | 4 | 261.3 | 4.4 | 35.1 | 5.6 |
| 14 0 0 | 2.3942 | 37.54 | 2 | 420.6 | 5.7 | 53.1 | 6.4 |
| 4 0 4 | 2.3779 | 37.80 | 2 | 327.7 | 3.4 | 39.6 | 3.5 |
| 9 1 2 | 2.3552 | 38.18 | 4 | 252.7 | 4.0 | 29.9 | 4.0 |
| 12 0 −3 | 2.3503 | 38.26 | 2 | 621.7 | 12.0 | 78.4 | 13.5 |
| 11 1 −2 | 2.3469 | 38.32 | 4 | 223.7 | 3.1 | 28.4 | 3.5 |
| 12 0 2 | 2.3189 | 38.80 | 2 | 637.6 | 12.3 | 82.8 | 14.7 |
| 14 0 −2 | 2.3085 | 38.98 | 2 | 607.9 | 11.0 | 78.7 | 13.2 |
| 14 0 1 | 2.2601 | 39.85 | 2 | 270.3 | 2.1 | 35.0 | 2.5 |
| 10 0 3 | 2.2446 | 40.14 | 2 | 347.7 | 3.4 | 44.9 | 4.1 |
| 7 1 3 | 2.2311 | 40.40 | 4 | 217.1 | 2.6 | 28.6 | 3.3 |
| 13 1 0 | 2.2036 | 40.92 | 4 | 372.2 | 7.4 | 47.2 | 8.7 |
| 0 2 0 | 2.1220 | 42.57 | 2 | 1401.8 | 48.2 | 183.8 | 61.3 |
| 14 0 −3 | 2.1216 | 42.58 | 2 | 418.0 | 4.3 | 56.9 | 5.9 |
| 16 0 −1 | 2.1156 | 42.71 | 2 | 287.8 | 2.0 | 38.9 | 2.7 |
| 0 0 5 | 2.0733 | 43.62 | 2 | 429.8 | 4.3 | 55.3 | 5.3 |
| 8 0 4 | 2.0704 | 43.69 | 2 | 435.8 | 4.4 | 57.3 | 5.7 |
| 12 0 −4 | 2.0590 | 43.94 | 2 | 409.3 | 3.8 | 54.1 | 5.0 |
| 6 0 −5 | 2.0458 | 44.24 | 2 | 346.0 | 2.7 | 44.8 | 3.4 |
| 12 0 3 | 2.0295 | 44.61 | 2 | 280.9 | 1.7 | 38.2 | 2.4 |
| 15 1 −2 | 1.9343 | 46.93 | 4 | 261.7 | 2.7 | 30.6 | 2.9 |
| 7 1 4 | 1.9173 | 47.38 | 4 | 215.1 | 1.8 | 31.5 | 3.0 |
| 11 1 −4 | 1.9092 | 47.59 | 4 | 228.9 | 2.0 | 33.3 | 3.3 |
| 10 0 −5 | 1.8941 | 47.99 | 2 | 418.6 | 3.3 | 53.8 | 4.3 |
| 18 0 −1 | 1.8823 | 48.31 | 2 | 300.6 | 1.7 | 42.9 | 2.7 |
| 18 0 0 | 1.8622 | 48.87 | 2 | 574.9 | 5.9 | 76.5 | 8.4 |
| 6 0 5 | 1.8557 | 49.05 | 2 | 382.4 | 2.6 | 50.9 | 3.7 |
| 14 0 3 | 1.8436 | 49.40 | 2 | 447.1 | 3.5 | 63.6 | 5.7 |
| 3 1 5 | 1.7989 | 50.71 | 4 | 242.3 | 1.9 | 32.9 | 2.9 |
| 10 2 0 | 1.7929 | 50.89 | 4 | 349.5 | 4.0 | 48.6 | 6.3 |
| 15 1 2 | 1.7713 | 51.56 | 4 | 230.1 | 1.7 | 31.5 | 2.6 |
| 17 1 −2 | 1.7656 | 51.73 | 4 | 254.7 | 2.0 | 33.6 | 2.9 |
| 9 1 −5 | 1.7633 | 51.81 | 4 | 278.6 | 2.4 | 38.6 | 3.9 |
| 6 2 −3 | 1.7611 | 51.88 | 4 | 438.5 | 6.0 | 61.4 | 9.7 |
| 2 0 −6 | 1.7454 | 52.38 | 2 | 376.1 | 2.2 | 53.3 | 3.6 |
| 8 2 2 | 1.7408 | 52.53 | 4 | 233.4 | 1.7 | 32.5 | 2.7 |
| 4 2 3 | 1.7398 | 52.56 | 4 | 541.5 | 8.9 | 75.6 | 14.5 |
| 10 2 −2 | 1.7377 | 52.63 | 4 | 213.9 | 1.4 | 30.5 | 2.4 |
| 0 0 6 | 1.7278 | 52.95 | 2 | 372.8 | 2.1 | 53.0 | 3.5 |
| 6 0 −6 | 1.7248 | 53.05 | 2 | 360.5 | 1.9 | 50.9 | 3.2 |
| 2 0 6 | 1.6931 | 54.12 | 2 | 383.6 | 2.1 | 56.1 | 3.8 |
| 12 2 0 | 1.6897 | 54.24 | 4 | 270.7 | 2.1 | 35.7 | 3.1 |
| 8 0 −6 | 1.6885 | 54.29 | 2 | 404.4 | 2.3 | 58.3 | 4.1 |
| 6 2 3 | 1.6824 | 54.50 | 4 | 522.6 | 7.6 | 72.8 | 12.7 |
| 7 1 5 | 1.6625 | 55.20 | 4 | 284.7 | 2.2 | 42.7 | 4.3 |
| 12 2 −2 | 1.6510 | 55.62 | 4 | 301.7 | 2.4 | 42.6 | 4.2 |
| 2 2 −4 | 1.6492 | 55.69 | 4 | 431.9 | 5.0 | 64.4 | 9.6 |
| 10 2 −3 | 1.6460 | 55.81 | 4 | 366.4 | 3.6 | 51.5 | 6.1 |
| 19 1 0 | 1.6290 | 56.44 | 4 | 364.4 | 3.4 | 54.3 | 6.7 |
| 15 1 3 | 1.6262 | 56.55 | 4 | 556.3 | 8.0 | 76.5 | 13.2 |
| 6 2 −4 | 1.6171 | 56.90 | 4 | 328.1 | 2.7 | 46.5 | 4.8 |
| 20 0 1 | 1.6170 | 56.90 | 2 | 407.4 | 2.1 | 58.3 | 3.8 |
| 13 1 −5 | 1.6163 | 56.93 | 4 | 238.3 | 1.4 | 35.3 | 2.8 |
| 3 1 −6 | 1.6157 | 56.95 | 4 | 303.2 | 2.3 | 41.5 | 3.8 |
| 1 1 −6 | 1.6090 | 57.21 | 4 | 265.3 | 1.8 | 36.4 | 2.9 |
| 14 2 0 | 1.5880 | 58.03 | 4 | 347.7 | 2.9 | 49.8 | 5.4 |
| 9 1 5 | 1.5834 | 58.22 | 4 | 372.5 | 3.3 | 53.0 | 6.1 |
| 4 2 4 | 1.5832 | 58.23 | 4 | 271.4 | 1.8 | 36.9 | 2.9 |
| 19 1 1 | 1.5764 | 58.50 | 4 | 311.3 | 2.3 | 44.7 | 4.3 |
| 12 2 −3 | 1.5750 | 58.56 | 4 | 520.2 | 6.4 | 74.2 | 11.8 |
| 12 2 2 | 1.5654 | 58.95 | 4 | 534.9 | 6.7 | 79.0 | 13.2 |
| 14 2 −2 | 1.5622 | 59.09 | 4 | 511.8 | 6.1 | 75.3 | 11.9 |
| 19 1 −3 | 1.5586 | 59.24 | 4 | 548.6 | 7.0 | 77.5 | 12.6 |
| 3 1 6 | 1.5543 | 59.42 | 4 | 521.0 | 6.3 | 75.0 | 11.8 |
| 9 1 −6 | 1.5499 | 59.60 | 4 | 512.9 | 6.0 | 73.6 | 11.2 |
| 14 2 1 | 1.5470 | 59.73 | 4 | 225.0 | 1.2 | 33.1 | 2.3 |
| 10 2 3 | 1.5420 | 59.94 | 4 | 289.7 | 1.9 | 42.4 | 3.7 |
| 15 1 −5 | 1.5356 | 60.21 | 4 | 230.4 | 1.2 | 32.9 | 2.2 |
| 5 1 6 | 1.5101 | 61.34 | 4 | 261.9 | 1.5 | 39.9 | 3.2 |
| 21 1 −1 | 1.5087 | 61.40 | 4 | 253.1 | 1.4 | 35.6 | 2.5 |
| 17 1 3 | 1.5071 | 61.47 | 4 | 360.1 | 2.8 | 52.4 | 5.5 |
| 11 1 −6 | 1.5049 | 61.58 | 4 | 356.2 | 2.7 | 52.8 | 5.5 |
| 14 2 −3 | 1.5003 | 61.78 | 4 | 353.5 | 2.6 | 54.4 | 5.8 |
| 16 2 −1 | 1.4982 | 61.88 | 4 | 242.7 | 1.2 | 37.1 | 2.7 |
| 21 1 −2 | 1.4920 | 62.17 | 4 | 268.2 | 1.5 | 38.3 | 2.9 |
| 0 2 5 | 1.4830 | 62.59 | 4 | 360.0 | 2.7 | 51.9 | 5.2 |
| 8 2 4 | 1.4819 | 62.64 | 4 | 366.2 | 2.7 | 54.1 | 5.6 |
| 12 2 −4 | 1.4777 | 62.84 | 4 | 344.1 | 2.4 | 51.1 | 5.0 |
| 6 2 −5 | 1.4728 | 63.07 | 4 | 290.5 | 1.7 | 42.1 | 3.4 |
| 12 2 3 | 1.4667 | 63.36 | 4 | 239.8 | 1.1 | 36.7 | 2.6 |
| 17 1 −5 | 1.4549 | 63.94 | 4 | 485.0 | 4.6 | 71.4 | 9.5 |
| 21 1 −3 | 1.4468 | 64.34 | 4 | 334.9 | 2.2 | 50.0 | 4.6 |
| 13 1 5 | 1.4223 | 65.58 | 4 | 350.7 | 2.3 | 52.1 | 4.9 |
| 10 2 −5 | 1.4130 | 66.07 | 4 | 356.5 | 2.3 | 50.8 | 4.6 |
| 5 1 −7 | 1.4090 | 66.28 | 4 | 272.3 | 1.3 | 42.9 | 3.3 |
| 18 2 −1 | 1.4081 | 66.33 | 4 | 253.9 | 1.2 | 40.8 | 3.0 |
| 9 1 6 | 1.4018 | 66.67 | 4 | 461.8 | 3.8 | 70.0 | 8.6 |
| 18 2 0 | 1.3996 | 66.78 | 4 | 491.1 | 4.3 | 72.6 | 9.3 |
| 6 2 5 | 1.3969 | 66.93 | 4 | 325.1 | 1.9 | 48.1 | 4.1 |
| 7 1 −7 | 1.3961 | 66.97 | 4 | 349.6 | 2.2 | 55.7 | 5.4 |
| 15 1 −6 | 1.3954 | 67.01 | 4 | 335.7 | 2.0 | 50.2 | 4.4 |
| 14 2 3 | 1.3917 | 67.21 | 4 | 378.1 | 2.5 | 60.3 | 6.3 |
| 17 1 4 | 1.3868 | 67.48 | 4 | 235.0 | 1.0 | 38.6 | 2.6 |
| 21 1 2 | 1.3850 | 67.58 | 4 | 587.2 | 6.0 | 92.3 | 14.8 |
| 23 1 −2 | 1.3813 | 67.79 | 4 | 552.7 | 5.3 | 86.6 | 12.9 |
| 23 1 0 | 1.3784 | 67.95 | 4 | 254.1 | 1.1 | 38.9 | 2.6 |
| 19 1 −5 | 1.3763 | 68.07 | 4 | 358.6 | 2.2 | 55.1 | 5.2 |
| 18 2 1 | 1.3669 | 68.60 | 4 | 248.5 | 1.0 | 39.0 | 2.6 |
| 3 3 2 | 1.3483 | 69.68 | 4 | 466.5 | 3.6 | 69.7 | 8.1 |
| 2 2 −6 | 1.3480 | 69.70 | 4 | 318.2 | 1.7 | 50.1 | 4.2 |
| 5 3 −2 | 1.3477 | 69.72 | 4 | 466.2 | 3.5 | 69.3 | 8.0 |
| 15 1 5 | 1.3450 | 69.88 | 4 | 389.8 | 2.5 | 60.1 | 6.0 |
| 11 1 −7 | 1.3446 | 69.90 | 4 | 302.7 | 1.5 | 47.3 | 3.7 |

### Ordering F2-1

DFT's static cell, in Cm, has a = 33.760, b = 4.236 and c = 10.410 Å, with α = 90.0°, β = 98.4° and γ = 90.0°. The thermal strain comes from the learned potential's phonons in twelve strained cells. To first order it is the elastic compliance times Σ E·γ/V, where E is a mode's energy with its zero-point part, γ its Grüneisen tensor and V the volume. At 300 K that gives 0.29%, 0.45% and 0.43% along a, b and c. The cell then has a = 33.858, b = 4.255 and c = 10.455 Å, with α = 90.0°, β = 98.5° and γ = 90.0°, which is 1.2% larger in volume. The fractional coordinates are left as DFT's.

#### Thermal motion

An atom of mass m has U = Σ E·e·e*/(m·ω²), averaged over the mesh's wave vectors and summed over the branches, where E is a mode's energy with its zero-point part and e the atom's part of its eigenvector. These come from the learned potential's harmonic phonons, on a mesh of 18×8×4. A finite mesh misses a little of the longest waves' motion. At 300 K the distinct sites have the following, in Å², with B = 8π²U for the mean.

| Element and Wyckoff letter | x | y | z | Least U | Middle | Greatest | Mean U | B |
| --- | --- | --- | --- | --- | --- | --- | --- | --- |
| Sb a | 0.3839 | 0.5000 | 0.9041 | 0.0090 | 0.0091 | 0.0132 | 0.0104 | 0.82 |
| Sb a | 0.3277 | 0.0000 | 0.2142 | 0.0083 | 0.0089 | 0.0101 | 0.0091 | 0.72 |
| Er a | 0.0346 | 0.5000 | 0.5352 | 0.0123 | 0.0123 | 0.0213 | 0.0153 | 1.21 |
| Er a | 0.4189 | 0.0000 | 0.7268 | 0.0088 | 0.0089 | 0.0125 | 0.0101 | 0.79 |
| Er a | 0.3924 | 0.5000 | 0.2113 | 0.0079 | 0.0090 | 0.0107 | 0.0092 | 0.73 |
| Er a | 0.2904 | 0.5000 | 0.3777 | 0.0086 | 0.0087 | 0.0105 | 0.0092 | 0.73 |
| Er a | 0.3129 | 0.0000 | 0.9085 | 0.0080 | 0.0099 | 0.0127 | 0.0102 | 0.81 |
| Er a | 0.1711 | 0.5000 | 0.1105 | 0.0115 | 0.0119 | 0.0173 | 0.0136 | 1.07 |
| Bi a | 0.0300 | 0.5000 | 0.8920 | 0.0144 | 0.0187 | 0.0232 | 0.0188 | 1.48 |
| Bi a | 0.3835 | 0.5000 | 0.5134 | 0.0082 | 0.0105 | 0.0112 | 0.0100 | 0.79 |
| Bi a | 0.4425 | 0.0000 | 0.0517 | 0.0110 | 0.0173 | 0.0195 | 0.0159 | 1.26 |
| Bi a | 0.1140 | 0.5000 | 0.8030 | 0.0153 | 0.0189 | 0.0194 | 0.0179 | 1.41 |
| Bi a | 0.4987 | 0.5000 | 0.2796 | 0.0160 | 0.0183 | 0.0271 | 0.0205 | 1.62 |
| Bi a | 0.4902 | 0.5000 | 0.6977 | 0.0104 | 0.0105 | 0.0168 | 0.0126 | 0.99 |
| Bi a | 0.4434 | 0.0000 | 0.4092 | 0.0096 | 0.0115 | 0.0150 | 0.0120 | 0.95 |
| Bi a | 0.0938 | 0.5000 | 0.2988 | 0.0144 | 0.0190 | 0.0197 | 0.0177 | 1.40 |
| Bi a | 0.1098 | 0.0000 | 0.5811 | 0.0125 | 0.0128 | 0.0266 | 0.0173 | 1.37 |
| Bi a | 0.1800 | 0.5000 | 0.4681 | 0.0145 | 0.0188 | 0.0245 | 0.0193 | 1.52 |
| Bi a | 0.2627 | 0.5000 | 0.6967 | 0.0128 | 0.0138 | 0.0168 | 0.0144 | 1.14 |
| Bi a | 0.2175 | 0.0000 | 0.3070 | 0.0095 | 0.0101 | 0.0169 | 0.0122 | 0.96 |
| Bi a | 0.2063 | 0.0000 | 0.8981 | 0.0134 | 0.0160 | 0.0179 | 0.0157 | 1.24 |
| Bi a | 0.0958 | 0.0000 | 0.0788 | 0.0128 | 0.0130 | 0.0272 | 0.0177 | 1.40 |
| Bi a | 0.2624 | 0.5000 | 0.0568 | 0.0090 | 0.0125 | 0.0139 | 0.0118 | 0.93 |
| Bi a | 0.3204 | 0.0000 | 0.6078 | 0.0083 | 0.0110 | 0.0145 | 0.0113 | 0.89 |

| T (K) | Mean U of Sb | Mean U of Er | Mean U of Bi |
| --- | --- | --- | --- |
| 0 | 0.0015 | 0.0014 | 0.0015 |
| 100 | 0.0035 | 0.0040 | 0.0053 |
| 200 | 0.0066 | 0.0076 | 0.0103 |
| 300 | 0.0098 | 0.0113 | 0.0153 |
| 400 | 0.0130 | 0.0150 | 0.0204 |
| 600 | 0.0194 | 0.0224 | 0.0305 |
| 900 | 0.0290 | 0.0336 | 0.0458 |

#### The strongest X-ray line, worked through

For 9 1 0, d = 2.8011 Å, so 2θ = 31.92° and sin θ/λ = 0.1785 per Å. Each element's sum is over its atoms in the calculated cell of 24, and holds their phases and thermal factors.

| Element | f (electrons) | Sum, real part | Imaginary part |
| --- | --- | --- | --- |
| Sb | 42.26 | 1.863 | −0.577 |
| Er | 58.65 | 3.511 | −1.680 |
| Bi | 71.94 | 9.074 | −4.623 |

Adding f times each sum gives |F| = 1042.3 electrons. The line's strength is |F|² times the number of equivalent reflections, 4, times the Lorentz and polarisation factor (1 + cos²2θ)/(sin²θ·cos θ) = 23.7. Neutrons have the same form without the factor 1 + cos²2θ.

#### Lines

From 2θ = 3.1° to 70°, 228 distinct reflections reach 1% of the strongest for X-rays or for neutrons. These are the 150 strongest. Reflections that overlap are listed apart.

| h k l | d (Å) | 2θ (°) | Equivalents | X-ray F (electrons) | X-ray strength (strongest = 100) | Neutron F (fm) | Neutron strength (strongest = 100) |
| --- | --- | --- | --- | --- | --- | --- | --- |
| 2 0 −1 | 9.4423 | 9.36 | 2 | 80.5 | 3.8 | 9.4 | 2.9 |
| 2 0 1 | 8.2695 | 10.69 | 2 | 76.4 | 2.6 | 9.1 | 2.1 |
| 4 0 1 | 6.0827 | 14.55 | 2 | 132.6 | 4.2 | 12.8 | 2.3 |
| 6 0 0 | 5.5812 | 15.87 | 2 | 148.8 | 4.4 | 15.3 | 2.8 |
| 1 1 0 | 4.2214 | 21.03 | 4 | 145.0 | 4.7 | 17.7 | 4.2 |
| 4 0 2 | 4.1347 | 21.47 | 2 | 207.1 | 4.6 | 20.0 | 2.6 |
| 6 0 −2 | 4.1068 | 21.62 | 2 | 196.7 | 4.1 | 19.5 | 2.5 |
| 8 0 −1 | 4.0958 | 21.68 | 2 | 158.1 | 2.6 | 17.0 | 1.8 |
| 1 1 1 | 3.8831 | 22.88 | 4 | 137.9 | 3.5 | 17.6 | 3.6 |
| 6 0 2 | 3.5414 | 25.13 | 2 | 184.1 | 2.6 | 20.7 | 2.1 |
| 8 0 −2 | 3.5168 | 25.30 | 2 | 213.2 | 3.4 | 24.0 | 2.7 |
| 5 1 −1 | 3.4792 | 25.58 | 4 | 171.1 | 4.3 | 17.4 | 2.8 |
| 10 0 0 | 3.3487 | 26.60 | 2 | 440.6 | 13.2 | 52.4 | 11.8 |
| 10 0 −1 | 3.3332 | 26.72 | 2 | 248.1 | 4.1 | 29.6 | 3.7 |
| 5 1 1 | 3.3126 | 26.89 | 4 | 167.2 | 3.7 | 21.0 | 3.7 |
| 1 1 −2 | 3.3001 | 27.00 | 4 | 203.4 | 5.4 | 23.2 | 4.5 |
| 1 1 2 | 3.2405 | 27.50 | 4 | 162.9 | 3.4 | 17.5 | 2.5 |
| 7 1 0 | 3.1795 | 28.04 | 4 | 227.8 | 6.3 | 26.8 | 5.6 |
| 6 0 −3 | 3.1474 | 28.33 | 2 | 542.2 | 17.5 | 65.2 | 16.3 |
| 7 1 −1 | 3.1264 | 28.53 | 4 | 186.7 | 4.1 | 23.9 | 4.3 |
| 3 1 2 | 3.0748 | 29.02 | 4 | 645.0 | 47.0 | 75.2 | 41.4 |
| 5 1 −2 | 3.0655 | 29.11 | 4 | 706.8 | 56.1 | 82.1 | 49.0 |
| 8 0 2 | 3.0413 | 29.34 | 2 | 367.1 | 7.4 | 43.2 | 6.7 |
| 4 0 3 | 3.0336 | 29.42 | 2 | 645.2 | 22.8 | 78.0 | 21.6 |
| 10 0 −2 | 3.0213 | 29.54 | 2 | 356.8 | 6.9 | 42.7 | 6.4 |
| 7 1 1 | 2.9587 | 30.18 | 4 | 159.0 | 2.6 | 18.4 | 2.3 |
| 5 1 2 | 2.8462 | 31.41 | 4 | 416.9 | 16.6 | 51.1 | 16.4 |
| 7 1 −2 | 2.8352 | 31.53 | 4 | 272.1 | 7.0 | 34.5 | 7.5 |
| 9 1 0 | 2.8011 | 31.92 | 4 | 1042.3 | 100.0 | 127.9 | 100.0 |
| 12 0 0 | 2.7906 | 32.05 | 2 | 289.6 | 3.8 | 33.1 | 3.3 |
| 9 1 −1 | 2.7827 | 32.14 | 4 | 415.2 | 15.6 | 52.3 | 16.5 |
| 6 0 3 | 2.7565 | 32.45 | 2 | 591.2 | 15.5 | 72.6 | 15.6 |
| 1 1 −3 | 2.6945 | 33.22 | 4 | 330.7 | 9.2 | 40.7 | 9.4 |
| 3 1 −3 | 2.6749 | 33.47 | 4 | 617.9 | 31.7 | 76.9 | 33.1 |
| 1 1 3 | 2.6459 | 33.85 | 4 | 374.8 | 11.4 | 46.5 | 11.8 |
| 10 0 2 | 2.6387 | 33.95 | 2 | 244.1 | 2.4 | 31.4 | 2.7 |
| 9 1 1 | 2.6309 | 34.05 | 4 | 429.3 | 14.8 | 52.7 | 15.0 |
| 12 0 −2 | 2.6227 | 34.16 | 2 | 288.9 | 3.3 | 36.1 | 3.5 |
| 2 0 −4 | 2.6136 | 34.28 | 2 | 523.8 | 10.8 | 68.1 | 12.4 |
| 10 0 −3 | 2.6012 | 34.45 | 2 | 436.5 | 7.4 | 53.2 | 7.5 |
| 5 1 −3 | 2.5914 | 34.59 | 4 | 737.3 | 42.1 | 93.5 | 46.0 |
| 9 1 −2 | 2.5860 | 34.66 | 4 | 226.6 | 4.0 | 27.5 | 4.0 |
| 3 1 3 | 2.5393 | 35.32 | 4 | 601.5 | 26.7 | 76.6 | 29.8 |
| 6 0 −4 | 2.4899 | 36.04 | 2 | 415.8 | 6.1 | 51.9 | 6.6 |
| 8 0 3 | 2.4869 | 36.09 | 2 | 274.3 | 2.7 | 34.9 | 3.0 |
| 11 1 0 | 2.4759 | 36.25 | 4 | 305.4 | 6.5 | 40.5 | 7.9 |
| 14 0 −1 | 2.4097 | 37.28 | 2 | 324.3 | 3.5 | 38.1 | 3.3 |
| 5 1 3 | 2.3941 | 37.54 | 4 | 213.1 | 2.9 | 29.1 | 3.8 |
| 14 0 0 | 2.3920 | 37.57 | 2 | 396.9 | 5.1 | 51.4 | 6.0 |
| 4 0 4 | 2.3733 | 37.88 | 2 | 316.8 | 3.2 | 38.2 | 3.3 |
| 9 1 2 | 2.3557 | 38.17 | 4 | 271.9 | 4.6 | 33.1 | 4.8 |
| 11 1 −2 | 2.3454 | 38.35 | 4 | 211.6 | 2.8 | 27.7 | 3.3 |
| 12 0 −3 | 2.3445 | 38.36 | 2 | 593.0 | 10.8 | 75.3 | 12.4 |
| 12 0 2 | 2.3170 | 38.84 | 2 | 607.7 | 11.1 | 78.9 | 13.3 |
| 14 0 −2 | 2.3042 | 39.06 | 2 | 626.6 | 11.6 | 80.7 | 13.7 |
| 14 0 1 | 2.2584 | 39.89 | 2 | 312.3 | 2.8 | 40.5 | 3.3 |
| 10 0 3 | 2.2422 | 40.19 | 2 | 411.4 | 4.7 | 52.9 | 5.6 |
| 7 1 3 | 2.2306 | 40.40 | 4 | 193.0 | 2.0 | 26.3 | 2.8 |
| 13 1 0 | 2.2036 | 40.92 | 4 | 406.9 | 8.8 | 50.2 | 9.8 |
| 0 2 0 | 2.1277 | 42.45 | 2 | 1402.9 | 48.4 | 183.8 | 61.4 |
| 14 0 −3 | 2.1168 | 42.68 | 2 | 391.7 | 3.7 | 53.2 | 5.1 |
| 16 0 −1 | 2.1128 | 42.76 | 2 | 283.9 | 2.0 | 38.2 | 2.6 |
| 4 0 −5 | 2.0804 | 43.46 | 2 | 317.6 | 2.4 | 40.6 | 2.9 |
| 0 0 5 | 2.0680 | 43.74 | 2 | 425.6 | 4.2 | 54.9 | 5.2 |
| 8 0 4 | 2.0674 | 43.75 | 2 | 491.0 | 5.5 | 63.1 | 6.9 |
| 12 0 −4 | 2.0534 | 44.07 | 2 | 386.3 | 3.4 | 52.5 | 4.7 |
| 6 0 −5 | 2.0397 | 44.38 | 2 | 366.9 | 3.0 | 47.9 | 3.9 |
| 15 1 −2 | 1.9327 | 46.98 | 4 | 245.8 | 2.4 | 29.1 | 2.6 |
| 7 1 4 | 1.9160 | 47.41 | 4 | 235.6 | 2.1 | 34.8 | 3.6 |
| 11 1 −4 | 1.9059 | 47.68 | 4 | 214.1 | 1.7 | 31.2 | 2.9 |
| 10 0 −5 | 1.8885 | 48.15 | 2 | 386.2 | 2.8 | 50.7 | 3.8 |
| 18 0 −1 | 1.8800 | 48.38 | 2 | 321.8 | 1.9 | 45.8 | 3.0 |
| 18 0 0 | 1.8604 | 48.92 | 2 | 587.0 | 6.2 | 78.2 | 8.7 |
| 6 0 5 | 1.8522 | 49.15 | 2 | 338.9 | 2.0 | 45.0 | 2.9 |
| 14 0 3 | 1.8420 | 49.44 | 2 | 400.7 | 2.8 | 57.1 | 4.6 |
| 17 1 −1 | 1.8024 | 50.60 | 4 | 206.8 | 1.4 | 30.0 | 2.4 |
| 3 1 5 | 1.7965 | 50.78 | 4 | 259.8 | 2.2 | 35.5 | 3.4 |
| 10 2 0 | 1.7959 | 50.80 | 4 | 358.5 | 4.2 | 49.7 | 6.6 |
| 15 1 2 | 1.7710 | 51.56 | 4 | 258.7 | 2.1 | 34.9 | 3.2 |
| 17 1 −2 | 1.7639 | 51.79 | 4 | 248.2 | 1.9 | 33.3 | 2.9 |
| 6 2 −3 | 1.7627 | 51.83 | 4 | 438.9 | 6.0 | 61.4 | 9.8 |
| 9 1 −5 | 1.7597 | 51.92 | 4 | 259.9 | 2.1 | 35.4 | 3.2 |
| 8 2 2 | 1.7434 | 52.44 | 4 | 299.1 | 2.7 | 40.4 | 4.1 |
| 4 2 3 | 1.7419 | 52.49 | 4 | 527.5 | 8.5 | 73.8 | 13.8 |
| 2 0 −6 | 1.7407 | 52.53 | 2 | 380.7 | 2.2 | 53.4 | 3.6 |
| 10 2 −2 | 1.7396 | 52.57 | 4 | 290.5 | 2.6 | 39.9 | 4.0 |
| 0 0 6 | 1.7234 | 53.10 | 2 | 389.9 | 2.3 | 56.9 | 4.0 |
| 6 0 −6 | 1.7197 | 53.22 | 2 | 337.4 | 1.7 | 46.8 | 2.7 |
| 2 0 6 | 1.6891 | 54.26 | 2 | 319.2 | 1.4 | 47.7 | 2.7 |
| 6 2 3 | 1.6843 | 54.43 | 4 | 488.0 | 6.7 | 68.9 | 11.3 |
| 8 0 −6 | 1.6834 | 54.46 | 2 | 440.6 | 2.7 | 62.8 | 4.7 |
| 15 1 −4 | 1.6798 | 54.59 | 4 | 245.8 | 1.7 | 33.5 | 2.7 |
| 7 1 5 | 1.6608 | 55.27 | 4 | 230.6 | 1.4 | 34.5 | 2.8 |
| 12 2 −2 | 1.6523 | 55.57 | 4 | 238.3 | 1.5 | 34.2 | 2.7 |
| 2 2 −4 | 1.6500 | 55.66 | 4 | 434.1 | 5.0 | 64.9 | 9.7 |
| 10 2 −3 | 1.6469 | 55.77 | 4 | 362.5 | 3.5 | 50.3 | 5.8 |
| 19 1 0 | 1.6283 | 56.47 | 4 | 365.7 | 3.4 | 54.5 | 6.7 |
| 15 1 3 | 1.6257 | 56.57 | 4 | 498.1 | 6.4 | 68.9 | 10.7 |
| 6 2 −4 | 1.6175 | 56.88 | 4 | 344.7 | 3.0 | 48.9 | 5.3 |
| 20 0 1 | 1.6157 | 56.95 | 2 | 415.7 | 2.2 | 59.5 | 3.9 |
| 13 1 −5 | 1.6129 | 57.05 | 4 | 302.5 | 2.3 | 43.2 | 4.1 |
| 3 1 −6 | 1.6124 | 57.07 | 4 | 254.1 | 1.6 | 34.7 | 2.7 |
| 1 1 −6 | 1.6060 | 57.32 | 4 | 254.6 | 1.6 | 35.2 | 2.7 |
| 14 2 −1 | 1.5949 | 57.76 | 4 | 270.0 | 1.8 | 35.5 | 2.7 |
| 14 2 0 | 1.5898 | 57.96 | 4 | 326.5 | 2.6 | 48.3 | 5.0 |
| 4 2 4 | 1.5842 | 58.19 | 4 | 263.2 | 1.7 | 35.7 | 2.7 |
| 9 1 5 | 1.5819 | 58.28 | 4 | 396.0 | 3.8 | 56.9 | 7.0 |
| 19 1 1 | 1.5759 | 58.52 | 4 | 318.5 | 2.4 | 46.0 | 4.5 |
| 12 2 −3 | 1.5756 | 58.54 | 4 | 495.1 | 5.8 | 71.3 | 10.8 |
| 12 2 2 | 1.5672 | 58.88 | 4 | 510.0 | 6.1 | 75.3 | 12.0 |
| 14 2 −2 | 1.5632 | 59.05 | 4 | 528.5 | 6.5 | 77.1 | 12.5 |
| 19 1 −3 | 1.5565 | 59.33 | 4 | 601.8 | 8.3 | 85.0 | 15.1 |
| 3 1 6 | 1.5518 | 59.52 | 4 | 545.5 | 6.8 | 78.0 | 12.6 |
| 14 2 1 | 1.5487 | 59.66 | 4 | 260.5 | 1.5 | 38.2 | 3.0 |
| 9 1 −6 | 1.5464 | 59.75 | 4 | 525.8 | 6.3 | 77.0 | 12.2 |
| 10 2 3 | 1.5434 | 59.88 | 4 | 343.8 | 2.7 | 49.9 | 5.1 |
| 5 1 6 | 1.5079 | 61.44 | 4 | 295.9 | 1.9 | 44.6 | 3.9 |
| 21 1 −1 | 1.5076 | 61.45 | 4 | 263.5 | 1.5 | 36.3 | 2.6 |
| 17 1 3 | 1.5066 | 61.50 | 4 | 364.4 | 2.8 | 53.2 | 5.6 |
| 11 1 −6 | 1.5014 | 61.73 | 4 | 327.7 | 2.3 | 47.4 | 4.4 |
| 14 2 −3 | 1.5006 | 61.77 | 4 | 331.2 | 2.3 | 50.9 | 5.1 |
| 16 2 −1 | 1.4992 | 61.83 | 4 | 239.3 | 1.2 | 36.4 | 2.6 |
| 4 2 −5 | 1.4875 | 62.38 | 4 | 265.6 | 1.5 | 37.9 | 2.8 |
| 0 2 5 | 1.4830 | 62.59 | 4 | 356.4 | 2.6 | 51.4 | 5.1 |
| 8 2 4 | 1.4827 | 62.60 | 4 | 414.8 | 3.5 | 59.5 | 6.8 |
| 12 2 −4 | 1.4775 | 62.84 | 4 | 323.1 | 2.1 | 49.5 | 4.7 |
| 6 2 −5 | 1.4724 | 63.09 | 4 | 308.7 | 1.9 | 45.1 | 3.9 |
| 17 1 −5 | 1.4519 | 64.08 | 4 | 430.9 | 3.6 | 64.1 | 7.7 |
| 21 1 −3 | 1.4449 | 64.43 | 4 | 322.1 | 2.0 | 48.2 | 4.3 |
| 13 1 5 | 1.4212 | 65.64 | 4 | 420.9 | 3.3 | 61.9 | 6.9 |
| 10 2 −5 | 1.4124 | 66.10 | 4 | 328.3 | 2.0 | 47.9 | 4.1 |
| 18 2 −1 | 1.4088 | 66.29 | 4 | 272.8 | 1.3 | 43.6 | 3.4 |
| 5 1 −7 | 1.4058 | 66.45 | 4 | 244.5 | 1.1 | 38.9 | 2.7 |
| 1 1 −7 | 1.4024 | 66.63 | 4 | 260.0 | 1.2 | 38.2 | 2.6 |
| 18 2 0 | 1.4005 | 66.73 | 4 | 501.3 | 4.5 | 74.2 | 9.7 |
| 9 1 6 | 1.4001 | 66.76 | 4 | 424.1 | 3.2 | 65.4 | 7.5 |
| 6 2 5 | 1.3970 | 66.92 | 4 | 288.6 | 1.5 | 42.5 | 3.2 |
| 7 1 −7 | 1.3928 | 67.15 | 4 | 282.6 | 1.4 | 47.3 | 3.9 |
| 14 2 3 | 1.3926 | 67.16 | 4 | 339.1 | 2.0 | 54.1 | 5.1 |
| 15 1 −6 | 1.3922 | 67.18 | 4 | 308.4 | 1.7 | 44.3 | 3.4 |
| 1 1 7 | 1.3863 | 67.51 | 4 | 235.7 | 1.0 | 37.7 | 2.5 |
| 17 1 4 | 1.3861 | 67.52 | 4 | 296.4 | 1.5 | 46.4 | 3.7 |
| 21 1 2 | 1.3845 | 67.61 | 4 | 565.4 | 5.5 | 88.8 | 13.6 |
| 23 1 −2 | 1.3799 | 67.87 | 4 | 553.4 | 5.3 | 85.7 | 12.6 |
| 23 1 0 | 1.3776 | 68.00 | 4 | 263.8 | 1.2 | 42.6 | 3.1 |
| 19 1 −5 | 1.3736 | 68.22 | 4 | 334.1 | 1.9 | 52.5 | 4.7 |
| 3 3 2 | 1.3514 | 69.50 | 4 | 445.2 | 3.2 | 66.5 | 7.3 |
| 5 3 −2 | 1.3506 | 69.55 | 4 | 493.7 | 4.0 | 73.1 | 8.9 |
| 2 2 −6 | 1.3472 | 69.75 | 4 | 322.5 | 1.7 | 50.3 | 4.2 |
| 15 1 5 | 1.3440 | 69.94 | 4 | 328.8 | 1.7 | 51.0 | 4.3 |

### Limits

Texture, absorption, anomalous scattering and diffuse scattering are left out. Each ordering is periodic, so lines that come only from its order would be weaker, broader or absent in a disordered sample.

## Local structure and the atoms' vibrations of polymorph F2

The phonons here are calculated in the learned interatomic potential that was used for the structure search.

Total scattering and X-ray absorption fine structure see distances between atoms, blurred by vibration. Neighbours tend to move together, so the blur is less than their separate motions would give. For two atoms joined by the unit vector d, the mean square relative displacement is σ² = d·U₁·d + d·U₂·d − 2⟨(d·u₁)(d·u₂)⟩, where U is an atom's own mean square displacement and the last term is summed over all the phonons with their phases.

Polymorph F2 is an ensemble of orderings. This covers ordering F2-20 (Cm, 24 atoms) and ordering F2-1 (Cm, 24 atoms), which stand for 65% and 33% of its weight at 300 K, each for itself and for any uncalculated orderings that are assigned to it.

### Ordering F2-20

The phonons are the learned potential's, from a supercell of 1248 atoms and a mesh of 18×8×4 wave vectors. Distances are those of its static structure, with no thermal expansion.

#### Near contacts

Each row is a set of contacts that symmetry makes equal, in the first shell of its two elements. Two elements are listed if their shortest distance is within 1.25 times the larger of their nearest-neighbour distances. A shell ends at the widest gap in their distances that begins within 1.35 times the shortest. σ² is in Å². The last column is the share of the two atoms' separate motion at 300 K that their moving together removes.

| Pair | Length (Å) | In the primitive cell | σ² at 20 K | σ² at 100 K | σ² at 200 K | σ² at 300 K | σ² at 450 K | σ² at 600 K | Correlation |
| --- | --- | --- | --- | --- | --- | --- | --- | --- | --- |
| Er–Sb | 3.052 | 2 | 0.0019 | 0.0028 | 0.0049 | 0.0071 | 0.0104 | 0.0139 | 63% |
| Er–Sb | 3.102 | 2 | 0.0021 | 0.0032 | 0.0057 | 0.0083 | 0.0123 | 0.0163 | 65% |
| Er–Sb | 3.123 | 2 | 0.0020 | 0.0031 | 0.0055 | 0.0080 | 0.0118 | 0.0157 | 56% |
| Er–Sb | 3.145 | 2 | 0.0021 | 0.0033 | 0.0058 | 0.0084 | 0.0125 | 0.0166 | 54% |
| Er–Sb | 3.152 | 1 | 0.0022 | 0.0035 | 0.0063 | 0.0092 | 0.0136 | 0.0181 | 51% |
| Bi–Sb | 3.070 | 2 | 0.0023 | 0.0041 | 0.0075 | 0.0110 | 0.0164 | 0.0218 | 61% |
| Bi–Sb | 3.292 | 2 | 0.0025 | 0.0050 | 0.0093 | 0.0138 | 0.0206 | 0.0273 | 39% |
| Er–Bi | 3.164 | 1 | 0.0018 | 0.0033 | 0.0059 | 0.0087 | 0.0129 | 0.0172 | 64% |
| Er–Bi | 3.167 | 2 | 0.0019 | 0.0034 | 0.0061 | 0.0090 | 0.0133 | 0.0177 | 65% |
| Er–Bi | 3.171 | 2 | 0.0018 | 0.0031 | 0.0056 | 0.0082 | 0.0122 | 0.0162 | 56% |
| Er–Bi | 3.173 | 1 | 0.0018 | 0.0030 | 0.0055 | 0.0080 | 0.0119 | 0.0158 | 51% |
| Er–Bi | 3.174 | 1 | 0.0019 | 0.0033 | 0.0059 | 0.0087 | 0.0130 | 0.0173 | 61% |
| Er–Bi | 3.182 | 2 | 0.0018 | 0.0032 | 0.0058 | 0.0086 | 0.0128 | 0.0170 | 58% |
| Er–Bi | 3.186 | 2 | 0.0020 | 0.0035 | 0.0065 | 0.0095 | 0.0141 | 0.0188 | 57% |
| Er–Bi | 3.189 | 2 | 0.0019 | 0.0033 | 0.0060 | 0.0089 | 0.0132 | 0.0175 | 53% |
| Er–Bi | 3.191 | 1 | 0.0018 | 0.0032 | 0.0057 | 0.0084 | 0.0125 | 0.0166 | 51% |
| Er–Bi | 3.195 | 2 | 0.0018 | 0.0032 | 0.0058 | 0.0084 | 0.0126 | 0.0167 | 58% |
| Er–Bi | 3.236 | 1 | 0.0020 | 0.0039 | 0.0071 | 0.0105 | 0.0156 | 0.0207 | 45% |
| Er–Bi | 3.251 | 2 | 0.0021 | 0.0041 | 0.0077 | 0.0113 | 0.0168 | 0.0224 | 56% |
| Er–Bi | 3.254 | 2 | 0.0019 | 0.0035 | 0.0063 | 0.0093 | 0.0138 | 0.0184 | 50% |
| Er–Bi | 3.265 | 2 | 0.0020 | 0.0037 | 0.0068 | 0.0100 | 0.0149 | 0.0198 | 49% |
| Er–Bi | 3.268 | 1 | 0.0019 | 0.0035 | 0.0063 | 0.0093 | 0.0138 | 0.0183 | 53% |
| Er–Bi | 3.279 | 1 | 0.0020 | 0.0039 | 0.0071 | 0.0105 | 0.0157 | 0.0208 | 46% |
| Er–Bi | 3.279 | 2 | 0.0022 | 0.0044 | 0.0083 | 0.0122 | 0.0182 | 0.0242 | 53% |
| Er–Bi | 3.298 | 2 | 0.0022 | 0.0044 | 0.0082 | 0.0121 | 0.0180 | 0.0239 | 47% |
| Er–Bi | 3.305 | 2 | 0.0022 | 0.0045 | 0.0084 | 0.0124 | 0.0185 | 0.0246 | 47% |
| Er–Bi | 3.336 | 1 | 0.0026 | 0.0058 | 0.0110 | 0.0163 | 0.0243 | 0.0324 | 46% |
| Er–Bi | 3.361 | 1 | 0.0024 | 0.0055 | 0.0104 | 0.0154 | 0.0229 | 0.0305 | 38% |
| Er–Bi | 3.407 | 1 | 0.0025 | 0.0056 | 0.0107 | 0.0158 | 0.0236 | 0.0314 | 38% |
| Er–Bi | 3.410 | 2 | 0.0028 | 0.0065 | 0.0123 | 0.0183 | 0.0274 | 0.0364 | 39% |
| Er–Bi | 3.436 | 1 | 0.0028 | 0.0068 | 0.0129 | 0.0192 | 0.0287 | 0.0382 | 28% |
| Er–Bi | 3.451 | 1 | 0.0024 | 0.0055 | 0.0103 | 0.0153 | 0.0228 | 0.0303 | 30% |
| Er–Bi | 3.465 | 2 | 0.0033 | 0.0088 | 0.0170 | 0.0253 | 0.0378 | 0.0504 | 33% |
| Er–Bi | 3.510 | 1 | 0.0032 | 0.0085 | 0.0163 | 0.0242 | 0.0362 | 0.0483 | 24% |
| Er–Bi | 3.550 | 1 | 0.0031 | 0.0079 | 0.0151 | 0.0225 | 0.0337 | 0.0448 | 21% |
| Er–Bi | 3.573 | 1 | 0.0033 | 0.0091 | 0.0175 | 0.0261 | 0.0390 | 0.0519 | 20% |
| Er–Bi | 3.588 | 1 | 0.0028 | 0.0067 | 0.0128 | 0.0190 | 0.0283 | 0.0377 | 43% |
| Er–Bi | 3.590 | 1 | 0.0030 | 0.0078 | 0.0151 | 0.0224 | 0.0335 | 0.0446 | 15% |
| Er–Bi | 3.620 | 1 | 0.0032 | 0.0084 | 0.0162 | 0.0241 | 0.0361 | 0.0481 | 20% |
| Er–Bi | 3.740 | 1 | 0.0036 | 0.0100 | 0.0194 | 0.0289 | 0.0432 | 0.0575 | 27% |
| Er–Bi | 3.835 | 1 | 0.0027 | 0.0066 | 0.0125 | 0.0186 | 0.0278 | 0.0370 | 26% |
| Er–Bi | 3.841 | 1 | 0.0029 | 0.0075 | 0.0144 | 0.0214 | 0.0319 | 0.0425 | 21% |
| Bi–Bi | 3.130 | 2 | 0.0019 | 0.0037 | 0.0068 | 0.0100 | 0.0148 | 0.0197 | 67% |
| Bi–Bi | 3.136 | 1 | 0.0019 | 0.0037 | 0.0068 | 0.0100 | 0.0149 | 0.0198 | 76% |
| Bi–Bi | 3.149 | 2 | 0.0018 | 0.0034 | 0.0061 | 0.0091 | 0.0135 | 0.0179 | 68% |
| Bi–Bi | 3.175 | 2 | 0.0022 | 0.0045 | 0.0085 | 0.0126 | 0.0187 | 0.0249 | 65% |
| Bi–Bi | 3.176 | 2 | 0.0022 | 0.0046 | 0.0086 | 0.0127 | 0.0190 | 0.0252 | 66% |
| Bi–Bi | 3.176 | 2 | 0.0020 | 0.0038 | 0.0070 | 0.0103 | 0.0154 | 0.0205 | 62% |
| Bi–Bi | 3.180 | 1 | 0.0020 | 0.0040 | 0.0074 | 0.0109 | 0.0163 | 0.0216 | 72% |
| Bi–Bi | 3.229 | 2 | 0.0022 | 0.0047 | 0.0089 | 0.0132 | 0.0197 | 0.0262 | 57% |
| Bi–Bi | 3.235 | 2 | 0.0019 | 0.0036 | 0.0067 | 0.0099 | 0.0147 | 0.0196 | 58% |
| Bi–Bi | 3.242 | 2 | 0.0023 | 0.0049 | 0.0092 | 0.0137 | 0.0204 | 0.0271 | 56% |
| Bi–Bi | 3.244 | 2 | 0.0019 | 0.0038 | 0.0070 | 0.0104 | 0.0154 | 0.0205 | 57% |
| Bi–Bi | 3.305 | 1 | 0.0024 | 0.0056 | 0.0106 | 0.0158 | 0.0235 | 0.0313 | 52% |
| Bi–Bi | 3.414 | 2 | 0.0026 | 0.0065 | 0.0124 | 0.0184 | 0.0275 | 0.0366 | 37% |
| Bi–Bi | 3.428 | 1 | 0.0029 | 0.0075 | 0.0145 | 0.0215 | 0.0322 | 0.0428 | 40% |
| Bi–Bi | 3.437 | 2 | 0.0027 | 0.0066 | 0.0125 | 0.0187 | 0.0279 | 0.0371 | 34% |
| Bi–Bi | 3.558 | 2 | 0.0032 | 0.0091 | 0.0176 | 0.0263 | 0.0393 | 0.0524 | 31% |
| Bi–Bi | 3.582 | 2 | 0.0035 | 0.0103 | 0.0200 | 0.0298 | 0.0446 | 0.0594 | 26% |
| Bi–Bi | 3.608 | 2 | 0.0038 | 0.0117 | 0.0227 | 0.0340 | 0.0508 | 0.0677 | 13% |
| Bi–Bi | 3.640 | 2 | 0.0031 | 0.0083 | 0.0160 | 0.0238 | 0.0356 | 0.0474 | 27% |
| Bi–Bi | 3.660 | 2 | 0.0032 | 0.0088 | 0.0170 | 0.0253 | 0.0379 | 0.0505 | 23% |
| Bi–Bi | 3.667 | 2 | 0.0033 | 0.0092 | 0.0178 | 0.0266 | 0.0398 | 0.0530 | 24% |
| Bi–Bi | 3.712 | 1 | 0.0024 | 0.0059 | 0.0111 | 0.0166 | 0.0247 | 0.0329 | 35% |
| Bi–Bi | 3.729 | 1 | 0.0025 | 0.0059 | 0.0112 | 0.0166 | 0.0249 | 0.0331 | 35% |
| Bi–Bi | 3.808 | 2 | 0.0025 | 0.0062 | 0.0118 | 0.0175 | 0.0262 | 0.0348 | 29% |
| Bi–Bi | 3.862 | 1 | 0.0024 | 0.0057 | 0.0109 | 0.0161 | 0.0241 | 0.0321 | 28% |
| Bi–Bi | 3.970 | 2 | 0.0024 | 0.0059 | 0.0111 | 0.0165 | 0.0247 | 0.0329 | 27% |
| Bi–Bi | 3.997 | 1 | 0.0022 | 0.0049 | 0.0093 | 0.0137 | 0.0205 | 0.0273 | 27% |
| Bi–Bi | 4.052 | 1 | 0.0043 | 0.0139 | 0.0272 | 0.0406 | 0.0608 | 0.0810 | 11% |

Where a shell is narrow, a measurement sees its thermal σ² and the static variance of its lengths added together. By kind, and split at any gap of over 0.2 Å, these are:

| Pair | Contacts in the primitive cell | Mean length (Å) | Static variance (Å²) | Thermal σ² at 20 K (Å²) | At 300 K | Range of lengths (Å) | Range of σ² at 300 K |
| --- | --- | --- | --- | --- | --- | --- | --- |
| Er–Sb | 9 | 3.111 | 0.0013 | 0.0020 | 0.0081 | 3.052 to 3.152 | 0.0071 to 0.0092 |
| Bi–Sb from 3.07 Å | 2 | 3.070 | 0.0000 | 0.0023 | 0.0110 | 3.070 to 3.070 | 0.0110 to 0.0110 |
| Bi–Sb from 3.29 Å | 2 | 3.292 | 0.0000 | 0.0025 | 0.0138 | 3.292 to 3.292 | 0.0138 to 0.0138 |
| Er–Bi | 49 | 3.338 | 0.0314 | 0.0023 | 0.0139 | 3.164 to 3.841 | 0.0080 to 0.0289 |
| Bi–Bi | 47 | 3.460 | 0.0751 | 0.0026 | 0.0179 | 3.130 to 4.052 | 0.0091 to 0.0406 |

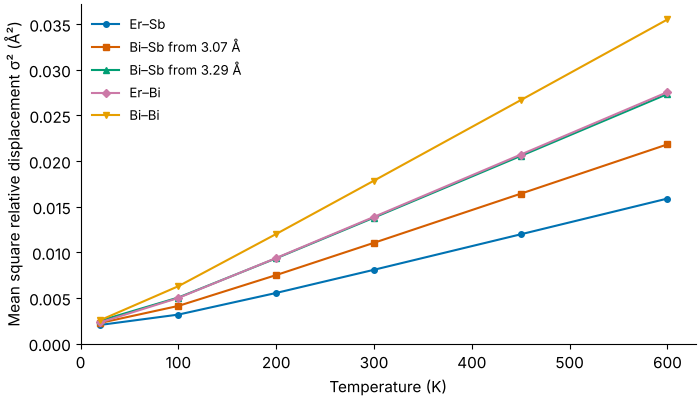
The mean σ² of each kind of near contact in ordering F2-20. A stiff bond has a small value that rises slowly.

#### Pair distribution

Every pair within 13.5 Å adds a Gaussian of variance σ² at its distance. With ρᵢⱼ(r) the pairs of two elements per Å and per atom, each counted from both of its atoms, ρ the atoms per Å³ and w an element's weight, G(r) = Σ wᵢ·wⱼ·ρᵢⱼ(r)/(⟨w⟩²·r) − 4πr·ρ. Here ρ = 1/30.141. For X-rays w is taken as the atomic number, and for neutrons it is the natural element's scattering length in pymatgen's table. At 300 K, in 1/Å²:

| r (Å) | X-rays | neutrons |
| --- | --- | --- |
| 1.20 | −0.50 | −0.50 |
| 1.30 | −0.54 | −0.54 |
| 1.40 | −0.58 | −0.58 |
| 1.50 | −0.63 | −0.63 |
| 1.60 | −0.67 | −0.67 |
| 1.70 | −0.71 | −0.71 |
| 1.80 | −0.75 | −0.75 |
| 1.90 | −0.79 | −0.79 |
| 2.00 | −0.83 | −0.83 |
| 2.10 | −0.88 | −0.88 |
| 2.20 | −0.92 | −0.92 |
| 2.30 | −0.96 | −0.96 |
| 2.40 | −1.00 | −1.00 |
| 2.50 | −1.04 | −1.04 |
| 2.60 | −1.08 | −1.08 |
| 2.70 | −1.13 | −1.13 |
| 2.80 | −1.15 | −1.15 |
| 2.90 | −1.00 | −1.00 |
| 3.00 | 0.12 | 0.14 |
| 3.10 | 2.84 | 2.91 |
| 3.20 | 4.58 | 4.66 |
| 3.30 | 3.24 | 3.29 |
| 3.40 | 1.42 | 1.44 |
| 3.50 | 0.62 | 0.61 |
| 3.60 | 0.30 | 0.28 |
| 3.70 | 0.06 | 0.03 |
| 3.80 | −0.18 | −0.21 |
| 3.90 | −0.39 | −0.42 |
| 4.00 | −0.40 | −0.43 |
| 4.10 | −0.06 | −0.07 |
| 4.20 | 0.36 | 0.36 |
| 4.30 | 0.31 | 0.32 |
| 4.40 | −0.13 | −0.13 |
| 4.50 | −0.59 | −0.59 |
| 4.60 | −0.91 | −0.93 |
| 4.70 | −1.11 | −1.13 |
| 4.80 | −1.19 | −1.22 |
| 4.90 | −1.19 | −1.22 |
| 5.00 | −1.11 | −1.15 |
| 5.10 | −0.87 | −0.91 |
| 5.20 | −0.39 | −0.41 |
| 5.30 | 0.16 | 0.18 |
| 5.40 | 0.47 | 0.52 |
| 5.50 | 0.48 | 0.55 |
| 5.60 | 0.38 | 0.46 |
| 5.70 | 0.29 | 0.37 |
| 5.80 | 0.25 | 0.30 |
| 5.90 | 0.33 | 0.35 |
| 6.00 | 0.48 | 0.47 |
| 6.10 | 0.44 | 0.41 |
| 6.20 | 0.08 | 0.06 |
| 6.30 | −0.24 | −0.27 |
| 6.40 | −0.30 | −0.33 |
| 6.50 | −0.14 | −0.17 |
| 6.60 | 0.39 | 0.36 |
| 6.70 | 1.24 | 1.23 |
| 6.80 | 1.72 | 1.70 |
| 6.90 | 1.45 | 1.44 |
| 7.00 | 0.83 | 0.82 |
| 7.10 | 0.11 | 0.11 |
| 7.20 | −0.63 | −0.62 |
| 7.30 | −1.15 | −1.14 |
| 7.40 | −1.23 | −1.23 |
| 7.50 | −0.95 | −0.96 |
| 7.60 | −0.65 | −0.67 |
| 7.70 | −0.60 | −0.64 |
| 7.80 | −0.75 | −0.79 |
| 7.90 | −0.85 | −0.90 |
| 8.00 | −0.73 | −0.76 |

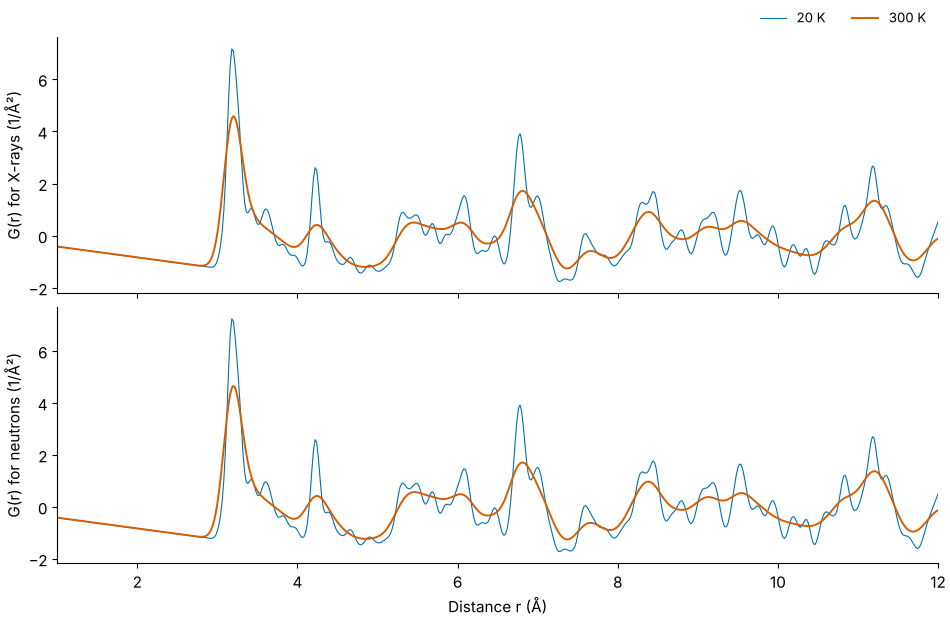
The reduced pair distribution function of ordering F2-20 at 20 and 300 K, weighted for X-rays and for neutrons. The peaks' widths come from harmonic vibration alone, with no instrument's blur.

#### Kinetic energies and isotopes

An atom's kinetic energy K is half of its share of every mode's energy, and its mean force constant is its mass times its mean square angular frequency. K exceeds the classical 3kT/2 by an amount that, when hot, goes as the force constant over the mass, so among one element's sites the stiffest draws the heavy isotopes most. Modes too soft to count elsewhere are given their classical energy here. For a nominal isotope one unit heavier than the element's mean mass m, whether or not it has one, ln β = (K/kT − 3/2)/(m + 1), to first order in the mass. For the first site below at 300 K that is (39.761/25.852 − 1.5)/(121.76 + 1) = 0.31×10⁻³. Between two phases at equilibrium the difference of their 1000 ln β is the vibrational part of the fractionation, per thousand. In the heaviest elements the nucleus's size matters more.

| Element | Atoms | Nearest neighbour (Å) | K at 20 K (meV) | K at 300 K | K at 600 K | Force constant (N/m) | 1000 ln β at 300 K | At 600 K |
| --- | --- | --- | --- | --- | --- | --- | --- | --- |
| Sb | 1 | 3.052 | 10.366 | 39.761 | 78.050 | 95 | 0.31 | 0.08 |
| Sb | 1 | 3.070 | 10.081 | 39.718 | 78.028 | 91 | 0.30 | 0.07 |
| Er | 1 | 3.164 | 7.524 | 39.307 | 77.821 | 70 | 0.12 | 0.03 |
| Er | 1 | 3.171 | 8.603 | 39.457 | 77.896 | 90 | 0.16 | 0.04 |
| Er | 1 | 3.052 | 8.805 | 39.496 | 77.916 | 96 | 0.17 | 0.04 |
| Er | 1 | 3.123 | 8.773 | 39.489 | 77.913 | 95 | 0.16 | 0.04 |
| Er | 1 | 3.152 | 8.526 | 39.451 | 77.894 | 90 | 0.15 | 0.04 |
| Er | 1 | 3.102 | 7.768 | 39.342 | 77.839 | 75 | 0.13 | 0.03 |
| Bi | 1 | 3.130 | 5.870 | 39.092 | 77.713 | 52 | 0.06 | 0.01 |
| Bi | 1 | 3.173 | 7.774 | 39.330 | 77.833 | 92 | 0.10 | 0.03 |
| Bi | 1 | 3.229 | 5.812 | 39.078 | 77.706 | 50 | 0.06 | 0.01 |
| Bi | 1 | 3.136 | 5.795 | 39.076 | 77.705 | 49 | 0.05 | 0.01 |
| Bi | 1 | 3.242 | 5.075 | 38.992 | 77.663 | 36 | 0.04 | 0.01 |
| Bi | 1 | 3.130 | 7.605 | 39.322 | 77.829 | 91 | 0.10 | 0.03 |
| Bi | 1 | 3.171 | 7.413 | 39.286 | 77.811 | 85 | 0.09 | 0.02 |
| Bi | 1 | 3.164 | 7.198 | 39.254 | 77.794 | 79 | 0.09 | 0.02 |
| Bi | 1 | 3.175 | 6.014 | 39.100 | 77.717 | 53 | 0.06 | 0.01 |
| Bi | 1 | 3.176 | 6.146 | 39.117 | 77.726 | 56 | 0.06 | 0.02 |
| Bi | 1 | 3.070 | 5.886 | 39.097 | 77.716 | 53 | 0.06 | 0.01 |
| Bi | 1 | 3.149 | 6.321 | 39.139 | 77.737 | 60 | 0.07 | 0.02 |
| Bi | 1 | 3.176 | 5.738 | 39.066 | 77.700 | 48 | 0.05 | 0.01 |
| Bi | 1 | 3.175 | 5.927 | 39.092 | 77.713 | 52 | 0.06 | 0.01 |
| Bi | 1 | 3.174 | 7.453 | 39.301 | 77.818 | 87 | 0.10 | 0.02 |
| Bi | 1 | 3.149 | 7.481 | 39.296 | 77.815 | 86 | 0.10 | 0.02 |

### Ordering F2-1

The phonons are the learned potential's, from a supercell of 1248 atoms and a mesh of 18×8×4 wave vectors. Distances are those of its static structure, with no thermal expansion.

#### Near contacts

Each row is a set of contacts that symmetry makes equal, in the first shell of its two elements. Two elements are listed if their shortest distance is within 1.25 times the larger of their nearest-neighbour distances. A shell ends at the widest gap in their distances that begins within 1.35 times the shortest. σ² is in Å². The last column is the share of the two atoms' separate motion at 300 K that their moving together removes.

| Pair | Length (Å) | In the primitive cell | σ² at 20 K | σ² at 100 K | σ² at 200 K | σ² at 300 K | σ² at 450 K | σ² at 600 K | Correlation |
| --- | --- | --- | --- | --- | --- | --- | --- | --- | --- |
| Er–Sb | 3.046 | 2 | 0.0019 | 0.0028 | 0.0048 | 0.0069 | 0.0102 | 0.0135 | 63% |
| Er–Sb | 3.101 | 2 | 0.0020 | 0.0030 | 0.0052 | 0.0076 | 0.0112 | 0.0149 | 58% |
| Er–Sb | 3.126 | 2 | 0.0021 | 0.0033 | 0.0057 | 0.0083 | 0.0123 | 0.0164 | 56% |
| Er–Sb | 3.132 | 2 | 0.0022 | 0.0036 | 0.0064 | 0.0093 | 0.0139 | 0.0184 | 57% |
| Er–Sb | 3.135 | 1 | 0.0021 | 0.0033 | 0.0059 | 0.0086 | 0.0127 | 0.0168 | 52% |
| Er–Sb | 3.167 | 1 | 0.0022 | 0.0036 | 0.0065 | 0.0095 | 0.0141 | 0.0187 | 48% |
| Bi–Sb | 3.181 | 2 | 0.0027 | 0.0057 | 0.0106 | 0.0157 | 0.0234 | 0.0312 | 47% |
| Bi–Sb | 3.306 | 2 | 0.0025 | 0.0051 | 0.0095 | 0.0140 | 0.0209 | 0.0278 | 38% |
| Er–Bi | 3.154 | 1 | 0.0018 | 0.0032 | 0.0058 | 0.0085 | 0.0126 | 0.0168 | 65% |
| Er–Bi | 3.161 | 2 | 0.0019 | 0.0033 | 0.0059 | 0.0087 | 0.0130 | 0.0172 | 65% |
| Er–Bi | 3.167 | 1 | 0.0017 | 0.0029 | 0.0053 | 0.0077 | 0.0114 | 0.0152 | 54% |
| Er–Bi | 3.175 | 2 | 0.0019 | 0.0035 | 0.0065 | 0.0095 | 0.0141 | 0.0188 | 65% |
| Er–Bi | 3.184 | 1 | 0.0018 | 0.0031 | 0.0056 | 0.0082 | 0.0121 | 0.0161 | 50% |
| Er–Bi | 3.190 | 2 | 0.0019 | 0.0033 | 0.0060 | 0.0088 | 0.0130 | 0.0173 | 53% |
| Er–Bi | 3.193 | 2 | 0.0018 | 0.0032 | 0.0058 | 0.0086 | 0.0127 | 0.0169 | 55% |
| Er–Bi | 3.209 | 1 | 0.0020 | 0.0037 | 0.0067 | 0.0099 | 0.0148 | 0.0196 | 58% |
| Er–Bi | 3.211 | 2 | 0.0019 | 0.0035 | 0.0064 | 0.0094 | 0.0140 | 0.0186 | 56% |
| Er–Bi | 3.231 | 2 | 0.0019 | 0.0034 | 0.0063 | 0.0092 | 0.0137 | 0.0182 | 55% |
| Er–Bi | 3.235 | 2 | 0.0019 | 0.0034 | 0.0061 | 0.0090 | 0.0133 | 0.0177 | 51% |
| Er–Bi | 3.244 | 1 | 0.0020 | 0.0036 | 0.0067 | 0.0098 | 0.0146 | 0.0195 | 49% |
| Er–Bi | 3.256 | 2 | 0.0022 | 0.0043 | 0.0079 | 0.0117 | 0.0174 | 0.0231 | 57% |
| Er–Bi | 3.265 | 2 | 0.0022 | 0.0044 | 0.0081 | 0.0119 | 0.0178 | 0.0237 | 55% |
| Er–Bi | 3.270 | 2 | 0.0020 | 0.0037 | 0.0068 | 0.0100 | 0.0149 | 0.0198 | 49% |
| Er–Bi | 3.282 | 2 | 0.0021 | 0.0042 | 0.0077 | 0.0114 | 0.0170 | 0.0227 | 50% |
| Er–Bi | 3.301 | 1 | 0.0020 | 0.0038 | 0.0069 | 0.0102 | 0.0152 | 0.0203 | 49% |
| Er–Bi | 3.313 | 1 | 0.0023 | 0.0048 | 0.0089 | 0.0132 | 0.0196 | 0.0261 | 47% |
| Er–Bi | 3.346 | 2 | 0.0023 | 0.0049 | 0.0091 | 0.0134 | 0.0200 | 0.0267 | 43% |
| Er–Bi | 3.348 | 1 | 0.0027 | 0.0062 | 0.0118 | 0.0175 | 0.0261 | 0.0348 | 47% |
| Er–Bi | 3.363 | 1 | 0.0024 | 0.0052 | 0.0097 | 0.0144 | 0.0215 | 0.0286 | 43% |
| Er–Bi | 3.395 | 2 | 0.0027 | 0.0064 | 0.0122 | 0.0181 | 0.0270 | 0.0359 | 41% |
| Er–Bi | 3.421 | 1 | 0.0029 | 0.0071 | 0.0136 | 0.0202 | 0.0302 | 0.0402 | 35% |
| Er–Bi | 3.454 | 1 | 0.0030 | 0.0076 | 0.0145 | 0.0215 | 0.0322 | 0.0429 | 26% |
| Er–Bi | 3.491 | 2 | 0.0035 | 0.0098 | 0.0190 | 0.0284 | 0.0424 | 0.0565 | 29% |
| Er–Bi | 3.509 | 1 | 0.0026 | 0.0060 | 0.0114 | 0.0169 | 0.0253 | 0.0337 | 25% |
| Er–Bi | 3.549 | 1 | 0.0033 | 0.0088 | 0.0170 | 0.0253 | 0.0379 | 0.0504 | 20% |
| Er–Bi | 3.591 | 1 | 0.0030 | 0.0076 | 0.0145 | 0.0216 | 0.0322 | 0.0429 | 16% |
| Er–Bi | 3.602 | 1 | 0.0031 | 0.0082 | 0.0157 | 0.0234 | 0.0350 | 0.0466 | 22% |
| Er–Bi | 3.627 | 1 | 0.0032 | 0.0086 | 0.0165 | 0.0246 | 0.0368 | 0.0490 | 16% |
| Er–Bi | 3.692 | 1 | 0.0033 | 0.0088 | 0.0170 | 0.0253 | 0.0378 | 0.0503 | 32% |
| Er–Bi | 3.710 | 1 | 0.0036 | 0.0101 | 0.0196 | 0.0292 | 0.0437 | 0.0582 | 29% |
| Er–Bi | 3.853 | 1 | 0.0029 | 0.0076 | 0.0145 | 0.0216 | 0.0322 | 0.0429 | 21% |
| Er–Bi | 3.904 | 1 | 0.0030 | 0.0077 | 0.0148 | 0.0220 | 0.0329 | 0.0438 | 18% |
| Bi–Bi | 3.119 | 2 | 0.0019 | 0.0036 | 0.0066 | 0.0097 | 0.0145 | 0.0192 | 67% |
| Bi–Bi | 3.126 | 2 | 0.0019 | 0.0036 | 0.0066 | 0.0098 | 0.0146 | 0.0194 | 67% |
| Bi–Bi | 3.129 | 1 | 0.0019 | 0.0036 | 0.0065 | 0.0097 | 0.0144 | 0.0191 | 76% |
| Bi–Bi | 3.141 | 2 | 0.0018 | 0.0033 | 0.0060 | 0.0088 | 0.0131 | 0.0174 | 68% |
| Bi–Bi | 3.169 | 2 | 0.0021 | 0.0044 | 0.0083 | 0.0122 | 0.0182 | 0.0242 | 66% |
| Bi–Bi | 3.175 | 2 | 0.0022 | 0.0045 | 0.0084 | 0.0124 | 0.0185 | 0.0246 | 65% |
| Bi–Bi | 3.175 | 1 | 0.0021 | 0.0041 | 0.0077 | 0.0114 | 0.0170 | 0.0226 | 74% |
| Bi–Bi | 3.184 | 2 | 0.0020 | 0.0039 | 0.0072 | 0.0106 | 0.0159 | 0.0211 | 62% |
| Bi–Bi | 3.233 | 2 | 0.0019 | 0.0037 | 0.0069 | 0.0102 | 0.0152 | 0.0202 | 58% |
| Bi–Bi | 3.234 | 2 | 0.0019 | 0.0036 | 0.0067 | 0.0098 | 0.0147 | 0.0195 | 58% |
| Bi–Bi | 3.254 | 2 | 0.0023 | 0.0051 | 0.0097 | 0.0144 | 0.0214 | 0.0285 | 55% |
| Bi–Bi | 3.320 | 1 | 0.0026 | 0.0065 | 0.0124 | 0.0185 | 0.0276 | 0.0367 | 50% |
| Bi–Bi | 3.412 | 2 | 0.0026 | 0.0064 | 0.0121 | 0.0181 | 0.0270 | 0.0359 | 38% |
| Bi–Bi | 3.436 | 1 | 0.0028 | 0.0074 | 0.0142 | 0.0212 | 0.0316 | 0.0421 | 39% |
| Bi–Bi | 3.436 | 2 | 0.0027 | 0.0067 | 0.0127 | 0.0189 | 0.0283 | 0.0377 | 36% |
| Bi–Bi | 3.545 | 2 | 0.0032 | 0.0091 | 0.0176 | 0.0262 | 0.0392 | 0.0522 | 31% |
| Bi–Bi | 3.582 | 2 | 0.0040 | 0.0125 | 0.0244 | 0.0365 | 0.0546 | 0.0727 | 10% |
| Bi–Bi | 3.591 | 2 | 0.0034 | 0.0100 | 0.0195 | 0.0291 | 0.0436 | 0.0580 | 26% |
| Bi–Bi | 3.626 | 2 | 0.0031 | 0.0083 | 0.0160 | 0.0238 | 0.0356 | 0.0474 | 26% |
| Bi–Bi | 3.677 | 2 | 0.0032 | 0.0087 | 0.0168 | 0.0251 | 0.0375 | 0.0500 | 24% |
| Bi–Bi | 3.678 | 1 | 0.0024 | 0.0057 | 0.0108 | 0.0160 | 0.0239 | 0.0318 | 37% |
| Bi–Bi | 3.688 | 2 | 0.0033 | 0.0095 | 0.0185 | 0.0276 | 0.0413 | 0.0551 | 24% |
| Bi–Bi | 3.717 | 1 | 0.0024 | 0.0058 | 0.0110 | 0.0164 | 0.0245 | 0.0326 | 36% |
| Bi–Bi | 3.793 | 2 | 0.0025 | 0.0062 | 0.0119 | 0.0177 | 0.0265 | 0.0352 | 29% |
| Bi–Bi | 3.793 | 2 | 0.0024 | 0.0059 | 0.0113 | 0.0167 | 0.0250 | 0.0333 | 31% |
| Bi–Bi | 3.807 | 1 | 0.0023 | 0.0055 | 0.0104 | 0.0155 | 0.0231 | 0.0308 | 30% |

Where a shell is narrow, a measurement sees its thermal σ² and the static variance of its lengths added together. By kind, and split at any gap of over 0.2 Å, these are:

| Pair | Contacts in the primitive cell | Mean length (Å) | Static variance (Å²) | Thermal σ² at 20 K (Å²) | At 300 K | Range of lengths (Å) | Range of σ² at 300 K |
| --- | --- | --- | --- | --- | --- | --- | --- |
| Er–Sb | 10 | 3.111 | 0.0014 | 0.0021 | 0.0082 | 3.046 to 3.167 | 0.0069 to 0.0095 |
| Bi–Sb | 4 | 3.244 | 0.0039 | 0.0026 | 0.0149 | 3.181 to 3.306 | 0.0140 to 0.0157 |
| Er–Bi | 48 | 3.346 | 0.0342 | 0.0024 | 0.0143 | 3.154 to 3.904 | 0.0077 to 0.0292 |
| Bi–Bi | 45 | 3.418 | 0.0574 | 0.0025 | 0.0174 | 3.119 to 3.807 | 0.0088 to 0.0365 |

#### Pair distribution

Every pair within 13.5 Å adds a Gaussian of variance σ² at its distance. With ρᵢⱼ(r) the pairs of two elements per Å and per atom, each counted from both of its atoms, ρ the atoms per Å³ and w an element's weight, G(r) = Σ wᵢ·wⱼ·ρᵢⱼ(r)/(⟨w⟩²·r) − 4πr·ρ. Here ρ = 1/30.144. For X-rays w is taken as the atomic number, and for neutrons it is the natural element's scattering length in pymatgen's table. At 300 K, in 1/Å²:

| r (Å) | X-rays | neutrons |
| --- | --- | --- |
| 1.20 | −0.50 | −0.50 |
| 1.30 | −0.54 | −0.54 |
| 1.40 | −0.58 | −0.58 |
| 1.50 | −0.63 | −0.63 |
| 1.60 | −0.67 | −0.67 |
| 1.70 | −0.71 | −0.71 |
| 1.80 | −0.75 | −0.75 |
| 1.90 | −0.79 | −0.79 |
| 2.00 | −0.83 | −0.83 |
| 2.10 | −0.88 | −0.88 |
| 2.20 | −0.92 | −0.92 |
| 2.30 | −0.96 | −0.96 |
| 2.40 | −1.00 | −1.00 |
| 2.50 | −1.04 | −1.04 |
| 2.60 | −1.08 | −1.08 |
| 2.70 | −1.13 | −1.13 |
| 2.80 | −1.16 | −1.16 |
| 2.90 | −1.00 | −1.00 |
| 3.00 | 0.17 | 0.19 |
| 3.10 | 2.90 | 2.96 |
| 3.20 | 4.53 | 4.60 |
| 3.30 | 3.16 | 3.22 |
| 3.40 | 1.37 | 1.39 |
| 3.50 | 0.60 | 0.58 |
| 3.60 | 0.34 | 0.30 |
| 3.70 | 0.14 | 0.09 |
| 3.80 | −0.17 | −0.20 |
| 3.90 | −0.46 | −0.48 |
| 4.00 | −0.47 | −0.48 |
| 4.10 | −0.08 | −0.08 |
| 4.20 | 0.38 | 0.39 |
| 4.30 | 0.37 | 0.38 |
| 4.40 | −0.10 | −0.10 |
| 4.50 | −0.59 | −0.60 |
| 4.60 | −0.88 | −0.90 |
| 4.70 | −1.01 | −1.05 |
| 4.80 | −1.10 | −1.14 |
| 4.90 | −1.15 | −1.19 |
| 5.00 | −1.13 | −1.16 |
| 5.10 | −0.91 | −0.94 |
| 5.20 | −0.44 | −0.45 |
| 5.30 | 0.11 | 0.14 |
| 5.40 | 0.44 | 0.50 |
| 5.50 | 0.48 | 0.56 |
| 5.60 | 0.36 | 0.44 |
| 5.70 | 0.21 | 0.28 |
| 5.80 | 0.15 | 0.21 |
| 5.90 | 0.29 | 0.31 |
| 6.00 | 0.47 | 0.46 |
| 6.10 | 0.44 | 0.42 |
| 6.20 | 0.09 | 0.07 |
| 6.30 | −0.26 | −0.27 |
| 6.40 | −0.32 | −0.35 |
| 6.50 | −0.14 | −0.18 |
| 6.60 | 0.36 | 0.33 |
| 6.70 | 1.19 | 1.18 |
| 6.80 | 1.77 | 1.76 |
| 6.90 | 1.62 | 1.60 |
| 7.00 | 0.94 | 0.93 |
| 7.10 | 0.15 | 0.15 |
| 7.20 | −0.59 | −0.58 |
| 7.30 | −1.11 | −1.11 |
| 7.40 | −1.21 | −1.22 |
| 7.50 | −0.97 | −0.99 |
| 7.60 | −0.71 | −0.74 |
| 7.70 | −0.65 | −0.68 |
| 7.80 | −0.72 | −0.76 |
| 7.90 | −0.78 | −0.82 |
| 8.00 | −0.68 | −0.69 |

#### Kinetic energies and isotopes

An atom's kinetic energy K is half of its share of every mode's energy, and its mean force constant is its mass times its mean square angular frequency. K exceeds the classical 3kT/2 by an amount that, when hot, goes as the force constant over the mass, so among one element's sites the stiffest draws the heavy isotopes most. Modes too soft to count elsewhere are given their classical energy here. For a nominal isotope one unit heavier than the element's mean mass m, whether or not it has one, ln β = (K/kT − 3/2)/(m + 1), to first order in the mass. For the first site below at 300 K that is (39.664/25.852 − 1.5)/(121.76 + 1) = 0.28×10⁻³. Between two phases at equilibrium the difference of their 1000 ln β is the vibrational part of the fractionation, per thousand. In the heaviest elements the nucleus's size matters more.

| Element | Atoms | Nearest neighbour (Å) | K at 20 K (meV) | K at 300 K | K at 600 K | Force constant (N/m) | 1000 ln β at 300 K | At 600 K |
| --- | --- | --- | --- | --- | --- | --- | --- | --- |
| Sb | 1 | 3.126 | 9.845 | 39.664 | 78.001 | 86 | 0.28 | 0.07 |
| Sb | 1 | 3.046 | 10.541 | 39.797 | 78.068 | 99 | 0.32 | 0.08 |
| Er | 1 | 3.154 | 7.365 | 39.286 | 77.811 | 68 | 0.12 | 0.03 |
| Er | 1 | 3.126 | 8.528 | 39.450 | 77.893 | 90 | 0.15 | 0.04 |
| Er | 1 | 3.046 | 8.940 | 39.520 | 77.929 | 99 | 0.17 | 0.04 |
| Er | 1 | 3.101 | 8.804 | 39.494 | 77.915 | 95 | 0.16 | 0.04 |
| Er | 1 | 3.132 | 8.447 | 39.441 | 77.889 | 88 | 0.15 | 0.04 |
| Er | 1 | 3.161 | 7.585 | 39.310 | 77.823 | 71 | 0.12 | 0.03 |
| Bi | 1 | 3.126 | 5.948 | 39.102 | 77.718 | 54 | 0.06 | 0.01 |
| Bi | 1 | 3.184 | 7.847 | 39.340 | 77.838 | 93 | 0.10 | 0.03 |
| Bi | 1 | 3.181 | 5.772 | 39.078 | 77.706 | 50 | 0.06 | 0.01 |
| Bi | 1 | 3.129 | 5.925 | 39.091 | 77.713 | 52 | 0.06 | 0.01 |
| Bi | 1 | 3.254 | 4.988 | 38.984 | 77.659 | 34 | 0.04 | 0.01 |
| Bi | 1 | 3.126 | 7.526 | 39.309 | 77.822 | 88 | 0.10 | 0.02 |
| Bi | 1 | 3.154 | 7.170 | 39.250 | 77.793 | 79 | 0.09 | 0.02 |
| Bi | 1 | 3.175 | 5.996 | 39.098 | 77.716 | 53 | 0.06 | 0.01 |
| Bi | 1 | 3.169 | 6.118 | 39.114 | 77.725 | 56 | 0.06 | 0.02 |
| Bi | 1 | 3.119 | 5.856 | 39.090 | 77.712 | 52 | 0.06 | 0.01 |
| Bi | 1 | 3.141 | 6.287 | 39.133 | 77.734 | 59 | 0.07 | 0.02 |
| Bi | 1 | 3.119 | 7.617 | 39.323 | 77.830 | 91 | 0.10 | 0.03 |
| Bi | 1 | 3.184 | 5.712 | 39.063 | 77.699 | 47 | 0.05 | 0.01 |
| Bi | 1 | 3.175 | 6.009 | 39.102 | 77.718 | 54 | 0.06 | 0.01 |
| Bi | 1 | 3.184 | 7.275 | 39.271 | 77.803 | 82 | 0.09 | 0.02 |
| Bi | 1 | 3.141 | 7.623 | 39.318 | 77.827 | 90 | 0.10 | 0.02 |

### Limits

The motion is harmonic, so the peaks are symmetric. These values have no error bar of their own. The Bi–Bi shell has no clear end, as the next distance after 4.052 Å is 4.212 Å.

## Optical properties of Er3Bi8Sb in polymorph F2

Values are weighted means over 3 orderings of this polymorph, ordering F2-20 (Cm) (65%), ordering F2-1 (Cm) (33%) and ordering F2-169 (P1) (2%), which together stand for 100% of its weight at 300 K. Each one's share includes the orderings that it stands for, which have no DFT of their own.

### Ordering F2-20 (Cm)

#### Set-up

The cell has 24 atoms, and these vectors in Å, which fix the axes x, y and z and all fractional coordinates: a₁ = (0.0000, 4.2255, 0.0000); a₂ = (-1.5618, 0.0000, 10.3167); a₃ = (16.8966, -2.1128, 0.0273). The 4f electrons of Er are kept in the core, so their levels, moments and transitions are left out. The ground state is that of r²SCAN+rVV10 in VASP, at 600 eV on an 8×4×2 mesh, with 356 valence electrons.

```
       N       E                     dE             d eps       ncg     rms          rms(c)
DAV:   1    -0.118997289165E+04   -0.11900E+04   -0.60084E+00 20424   0.186E+01    0.240E+00
DAV:   2    -0.118999177850E+04   -0.18887E-01   -0.12271E+00 20992   0.128E+01    0.168E+00
DAV:   3    -0.119000271633E+04   -0.10938E-01   -0.54982E-01 25840   0.641E+00    0.136E+00
DAV:   4    -0.119002289676E+04   -0.20180E-01   -0.14417E-01 22184   0.276E+00    0.849E-01
DAV:   5    -0.119002963804E+04   -0.67413E-02   -0.44710E-02 25672   0.178E+00    0.196E-01
DAV:   6    -0.119003019868E+04   -0.56065E-03   -0.10870E-02 22416   0.102E+00    0.897E-02
DAV:   7    -0.119003061663E+04   -0.41795E-03   -0.44474E-03 24848   0.515E-01    0.697E-02
DAV:   8    -0.119003078690E+04   -0.17027E-03   -0.15897E-03 23688   0.252E-01    0.212E-02
DAV:   9    -0.119003083330E+04   -0.46400E-04   -0.47832E-04 18712   0.157E-01    0.115E-02
DAV:  10    -0.119003085018E+04   -0.16880E-04   -0.18885E-04 13072   0.816E-02    0.648E-03
DAV:  11    -0.119003085431E+04   -0.41377E-05   -0.72035E-05 11080   0.666E-02    0.322E-03
DAV:  12    -0.119003085472E+04   -0.40617E-06   -0.31130E-05  9944   0.421E-02
   1 F= -.11900309E+04 E0= -.11900162E+04  d E =-.292124E-01
```

Its density was then held while many empty bands were found on other meshes. ε₂ is the sum of the squared dipoles of all the vertical transitions at each energy, broadened by Gaussians of 0.2 eV, and ε₁ follows from it by the Kramers–Kronig relation. This treats electrons and holes as independent, so it has no excitons, no local fields and no transitions that need a phonon. These are the optical run's main settings.

```
ENCUT = 600
NBANDS = 390
ISMEAR = 0
SIGMA = 0.2
METAGGA = R2SCAN
LUSE_VDW = True
BPARAM = 11.95
CPARAM = 0.0093
ICHARG = 11
LOPTICS = True
OMEGAMAX = 120
NEDOS = 12001
CSHIFT = 0.01
```

#### Convergence

Bands cross the Fermi level, so there is no gap, and the free electrons screen light with a plasma energy ωp, which their velocities at the Fermi level set. The run has no spin. Magnetic order or a larger cell, which it doesn't allow, could open a gap. A run is complete up to its top band's lowest level, measured from the Fermi level, and VASP rounds the number of bands up to suit its processors.

On the 5×2×2 mesh VASP gives this tensor of ωp², in eV²:

```
 plasma frequency squared (from intraband transitions)
       0.212       0.000      -0.022
       0.000       3.257      -0.000
      -0.022      -0.000       0.310
```

On the 6×3×2 mesh VASP gives this tensor of ωp², in eV²:

```
 plasma frequency squared (from intraband transitions)
       0.778      -0.000      -0.439
      -0.000       3.702      -0.000
      -0.439      -0.000       6.123
```

On the 7×3×2 mesh VASP gives this tensor of ωp², in eV²:

```
 plasma frequency squared (from intraband transitions)
       0.933       0.000      -0.333
       0.000       4.393      -0.000
      -0.333      -0.000       5.481
```

| Mesh | Distinct points | Bands | Complete to (eV) | ωp² along x (eV²) | Along y | Along z |
| --- | --- | --- | --- | --- | --- | --- |
| 5×2×2 | 12 | 400 | 21.29 | 0.21 | 3.26 | 0.31 |
| 6×3×2 | 18 | 400 | 21.22 | 0.78 | 3.70 | 6.12 |
| 7×3×2 | 22 | 400 | 21.15 | 0.93 | 4.39 | 5.48 |

A metal's sums are rough, so the meshes are averaged. The free electrons add −ωp² / (ω (ω + iγ)) to the tensor, with an assumed damping γ of 0.1 eV. VASP's mean ωp² is 2.799 eV², whose root is 1.67 eV.

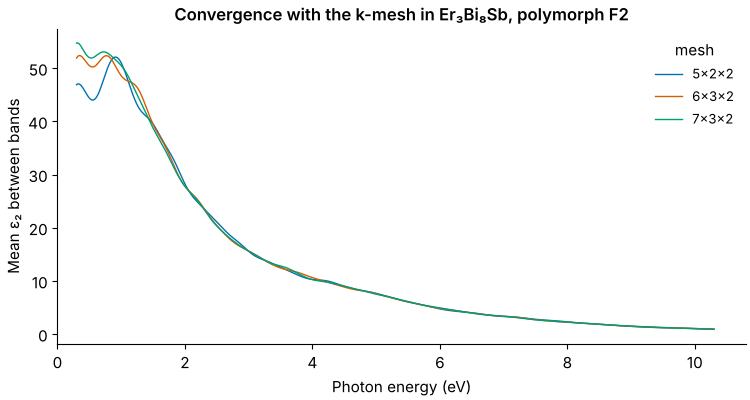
Ordering F2-20 (Cm). The mean ε₂ of transitions between bands on each k-mesh, as calculated, with no shift and no further smoothing.

#### The spectrum

 These are rows of VASP's imaginary part, every 0.1 eV and then every 0.5, on the 7×3×2 mesh, which has only the transitions between bands.

```
  frequency dependent IMAGINARY DIELECTRIC FUNCTION (independent particle, no local field effects) density-density
     E(ev)      X         Y         Z
    0.100000   21.764508   52.465642   19.895897
    0.200000   34.904062   77.898584   36.316763
    0.300000   39.654149   78.213474   46.306324
    0.400000   40.903425   70.132401   49.497639
    0.500000   41.952857   64.160321   49.837363
    0.600000   43.724585   63.310417   49.778912
    0.700000   45.674367   65.277166   48.113387
    0.800000   46.881699   65.636142   45.663637
    0.900000   47.039497   63.509095   44.553583
    1.000000   46.522538   60.904038   44.041342
    1.100000   45.953723   57.465165   42.667203
    1.200000   46.371672   51.621162   40.837706
    1.300000   47.617598   44.720038   38.975891
    1.400000   47.392882   39.703334   36.588859
    1.500000   44.909771   37.215281   34.083688
    1.600000   41.502456   35.465226   32.640829
    1.700000   37.642982   33.314455   32.087208
    1.800000   33.498926   31.177035   31.134920
    1.900000   30.172955   29.457571   29.243215
    2.000000   28.242432   28.039492   27.099688
    2.100000   26.943778   26.722380   25.607966
    2.200000   25.403603   25.244067   24.617140
    2.300000   23.632521   23.349366   23.349549
    2.400000   22.089958   21.297224   21.803698
    2.500000   20.932914   19.518010   20.481792
    2.600000   20.048362   17.959727   19.397737
    2.700000   19.388520   16.564060   18.278470
    2.800000   18.783266   15.560693   17.073218
    2.900000   17.963373   15.042158   15.923070
    3.000000   16.918648   14.812639   15.018055
    3.100000   15.762338   14.556404   14.436638
    3.200000   14.600022   14.068952   14.062794
    3.300000   13.618428   13.443133   13.736628
    3.400000   12.996839   12.962556   13.397576
    3.500000   12.673094   12.704876   13.017854
    3.600000   12.352747   12.402997   12.524231
    3.700000   11.857009   11.861053   11.889220
    3.800000   11.300919   11.166673   11.201489
    3.900000   10.870426   10.457381   10.604044
    4.000000   10.612156    9.852438   10.225054
    4.100000   10.445141    9.455765   10.075730
    4.200000   10.265986    9.221381    9.978363
    4.300000   10.034498    9.006235    9.746176
    4.400000    9.763797    8.741966    9.406714
    4.500000    9.472439    8.424284    9.099534
    4.600000    9.160394    8.068713    8.856052
    4.700000    8.806054    7.717741    8.632149
    4.800000    8.411703    7.396857    8.398686
    4.900000    8.040327    7.121894    8.122303
    5.000000    7.758533    6.915234    7.813496
    5.100000    7.533980    6.733016    7.512377
    5.200000    7.253013    6.518577    7.203356
    5.300000    6.880952    6.296407    6.874409
    5.400000    6.494296    6.083668    6.566479
    5.500000    6.135450    5.849173    6.309394
    5.600000    5.783953    5.587387    6.086709
    5.700000    5.439250    5.329904    5.878042
    5.800000    5.132656    5.099392    5.697923
    5.900000    4.894296    4.884903    5.543966
    6.000000    4.732970    4.664581    5.355220
    6.100000    4.623883    4.440083    5.096037
    6.200000    4.520572    4.230744    4.811471
    6.300000    4.379131    4.037917    4.554949
    6.400000    4.181592    3.847022    4.341118
    6.500000    3.954179    3.664541    4.165692
    6.600000    3.752920    3.524508    4.011838
    6.700000    3.612451    3.440396    3.862307
    6.800000    3.507069    3.386153    3.726077
    6.900000    3.381980    3.345357    3.618873
    7.000000    3.222209    3.321146    3.513214
    7.100000    3.057309    3.292158    3.357770
    7.200000    2.911280    3.212623    3.156548
    7.300000    2.785188    3.063102    2.971223
    7.400000    2.666805    2.873329    2.845945
    7.500000    2.548268    2.680015    2.778157
    7.600000    2.439362    2.505394    2.739665
    7.700000    2.351915    2.372417    2.691164
    7.800000    2.284553    2.287532    2.604861
    7.900000    2.234271    2.233397    2.485986
    8.000000    2.201451    2.184466    2.354592
    8.100000    2.176127    2.120896    2.224917
    8.200000    2.135976    2.050905    2.113145
    8.300000    2.062779    1.986711    2.031334
    8.400000    1.965770    1.912482    1.967307
    8.500000    1.872862    1.810914    1.897300
    8.600000    1.795058    1.689892    1.819059
    8.700000    1.727800    1.575368    1.746357
    8.800000    1.666148    1.490245    1.673849
    8.900000    1.601605    1.439684    1.591145
    9.000000    1.533193    1.409072    1.512891
    9.100000    1.469583    1.370250    1.452077
    9.200000    1.411267    1.305352    1.401289
    9.300000    1.358602    1.227492    1.357958
    9.400000    1.315431    1.158518    1.325951
    9.500000    1.276020    1.099748    1.298713
    9.600000    1.234109    1.042529    1.265292
    9.700000    1.189030    0.988468    1.219152
    9.800000    1.138823    0.946798    1.161514
    9.900000    1.083181    0.922488    1.101195
   10.000000    1.026801    0.908346    1.045770
   10.100000    0.977527    0.890648    0.996605
   10.200000    0.944871    0.864852    0.954812
   10.300000    0.931127    0.838764    0.921582
   10.500000    0.914450    0.804545    0.867557
   11.000000    0.871680    0.754071    0.892950
   11.500000    0.799830    0.722069    0.843116
   12.000000    0.724724    0.699309    0.727965
   12.500000    0.674416    0.686318    0.704790
   13.000000    0.624017    0.723302    0.632177
   13.500000    0.583827    0.632502    0.543420
   14.000000    0.535161    0.571389    0.518107
   14.500000    0.454904    0.491956    0.428317
   15.000000    0.374390    0.414481    0.370195
   15.500000    0.342561    0.335801    0.333747
   16.000000    0.277708    0.285777    0.281304
   16.500000    0.244769    0.249918    0.250366
   17.000000    0.210375    0.195933    0.206601
   17.500000    0.168049    0.160727    0.170225
   18.000000    0.149701    0.145890    0.145949
   18.500000    0.129032    0.131622    0.136622
   19.000000    0.123376    0.124020    0.121789
   19.500000    0.113217    0.115178    0.111375
   20.000000    0.107423    0.108243    0.101577
   20.500000    0.096378    0.098435    0.089163
   21.000000    0.086857    0.090565    0.079380
```

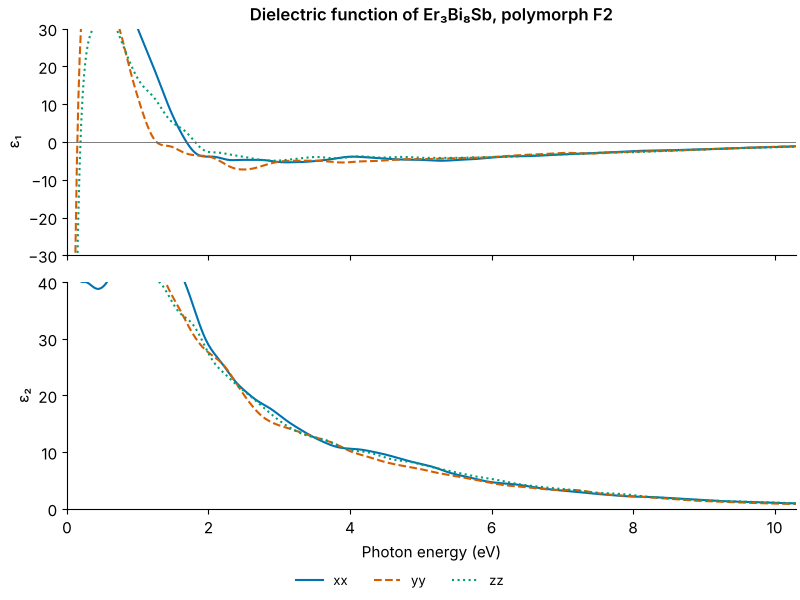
Ordering F2-20 (Cm). The real (top) and imaginary (bottom) diagonal parts of the dielectric tensor from independent transitions in r²SCAN+rVV10, with the free electrons' term. It is drawn from 0.1 eV, with the scales cut.

The table gives the tensor that results, in the axes above, each value as a mean over 0.02 eV. The complex index is n + ik = √ε, the absorption coefficient is α = 4πk/λ, and the reflectance face on is |(√ε − 1)/(√ε + 1)|². In the table n, k and α are those of the mean of the tensor's diagonal, and R is the mean over its three principal polarisations.

| Energy (eV) | ε₁ xx | ε₁ yy | ε₁ zz | ε₂ xx | ε₂ yy | ε₂ zz | n | k | α (1/µm) | R (%) |
| --- | --- | --- | --- | --- | --- | --- | --- | --- | --- | --- |
| 0.2 | 65.67 | 30.82 | 4.23 | 40.08 | 97.65 | 83.50 | 7.570 | 4.871 | 9.87 | 70.0 |
| 0.3 | 59.51 | 44.71 | 26.22 | 39.82 | 80.34 | 61.32 | 7.680 | 3.938 | 11.97 | 66.6 |
| 0.4 | 54.12 | 41.68 | 31.06 | 38.92 | 72.94 | 52.21 | 7.464 | 3.664 | 14.85 | 65.1 |
| 0.5 | 50.64 | 37.34 | 33.19 | 39.10 | 66.25 | 47.96 | 7.264 | 3.518 | 17.83 | 64.1 |
| 0.6 | 47.49 | 35.29 | 33.13 | 40.64 | 62.40 | 47.82 | 7.143 | 3.520 | 21.41 | 63.8 |
| 0.7 | 43.86 | 32.28 | 29.94 | 42.79 | 62.67 | 48.82 | 6.992 | 3.678 | 26.09 | 64.0 |
| 0.8 | 39.59 | 25.96 | 25.22 | 44.91 | 63.46 | 48.60 | 6.734 | 3.885 | 31.50 | 64.1 |
| 0.9 | 34.83 | 18.50 | 20.61 | 46.47 | 61.93 | 47.11 | 6.405 | 4.047 | 36.91 | 64.1 |
| 1.0 | 30.03 | 11.92 | 16.81 | 47.33 | 58.77 | 44.78 | 6.065 | 4.147 | 42.03 | 64.0 |
| 1.1 | 25.41 | 6.18 | 14.27 | 47.73 | 54.71 | 42.38 | 5.741 | 4.204 | 46.87 | 63.8 |
| 1.2 | 20.86 | 1.71 | 12.41 | 47.85 | 49.48 | 40.93 | 5.440 | 4.236 | 51.51 | 63.6 |
| 1.3 | 16.11 | -0.49 | 9.94 | 47.60 | 43.98 | 40.05 | 5.158 | 4.253 | 56.04 | 63.4 |
| 1.4 | 11.21 | -0.97 | 7.07 | 46.51 | 39.87 | 38.44 | 4.888 | 4.256 | 60.40 | 63.1 |
| 1.5 | 6.73 | -1.41 | 5.04 | 44.48 | 37.28 | 36.19 | 4.633 | 4.244 | 64.52 | 62.8 |
| 1.6 | 2.92 | -2.34 | 3.83 | 41.89 | 35.03 | 34.50 | 4.395 | 4.225 | 68.51 | 62.6 |
| 1.7 | -0.32 | -3.14 | 2.33 | 38.83 | 32.63 | 33.50 | 4.160 | 4.205 | 72.46 | 62.5 |
| 1.8 | -2.68 | -3.50 | 0.19 | 35.24 | 30.46 | 32.17 | 3.917 | 4.164 | 75.97 | 62.3 |
| 1.9 | -3.74 | -3.63 | -1.73 | 31.66 | 28.76 | 29.95 | 3.691 | 4.081 | 78.59 | 61.8 |
| 2.0 | -3.87 | -3.85 | -2.64 | 28.92 | 27.57 | 27.41 | 3.516 | 3.977 | 80.61 | 61.2 |
| 2.1 | -3.97 | -4.46 | -2.78 | 27.10 | 26.64 | 25.46 | 3.386 | 3.899 | 82.98 | 60.7 |
| 2.2 | -4.42 | -5.47 | -2.95 | 25.51 | 25.53 | 24.15 | 3.252 | 3.854 | 85.94 | 60.5 |
| 2.3 | -4.79 | -6.51 | -3.31 | 23.76 | 23.93 | 22.97 | 3.097 | 3.803 | 88.64 | 60.3 |
| 2.4 | -4.79 | -7.14 | -3.63 | 22.18 | 22.00 | 21.81 | 2.951 | 3.727 | 90.66 | 60.0 |
| 2.5 | -4.74 | -7.29 | -3.93 | 20.97 | 20.12 | 20.80 | 2.827 | 3.649 | 92.45 | 59.6 |
| 2.6 | -4.75 | -7.13 | -4.31 | 19.90 | 18.42 | 19.79 | 2.712 | 3.571 | 94.11 | 59.2 |
| 2.7 | -4.73 | -6.69 | -4.64 | 18.97 | 16.98 | 18.71 | 2.611 | 3.489 | 95.48 | 58.7 |
| 2.8 | -4.82 | -6.10 | -4.85 | 18.24 | 15.93 | 17.62 | 2.528 | 3.413 | 96.87 | 58.1 |
| 2.9 | -5.09 | -5.58 | -4.95 | 17.46 | 15.21 | 16.56 | 2.451 | 3.348 | 98.42 | 57.6 |
| 3.0 | -5.32 | -5.21 | -4.91 | 16.53 | 14.71 | 15.56 | 2.375 | 3.284 | 99.87 | 57.2 |
| 3.1 | -5.39 | -5.02 | -4.75 | 15.59 | 14.32 | 14.68 | 2.307 | 3.221 | 101.21 | 56.7 |
| 3.2 | -5.36 | -4.98 | -4.55 | 14.74 | 13.92 | 13.96 | 2.245 | 3.163 | 102.59 | 56.3 |
| 3.3 | -5.31 | -4.97 | -4.34 | 13.97 | 13.47 | 13.35 | 2.187 | 3.108 | 103.94 | 55.8 |
| 3.4 | -5.22 | -4.94 | -4.11 | 13.22 | 13.03 | 12.89 | 2.136 | 3.054 | 105.23 | 55.4 |
| 3.5 | -5.07 | -4.95 | -3.99 | 12.54 | 12.65 | 12.59 | 2.093 | 3.008 | 106.72 | 55.0 |
| 3.6 | -4.88 | -5.03 | -4.06 | 11.94 | 12.29 | 12.32 | 2.048 | 2.975 | 108.54 | 54.9 |
| 3.7 | -4.65 | -5.18 | -4.24 | 11.39 | 11.89 | 11.91 | 1.993 | 2.943 | 110.35 | 54.8 |
| 3.8 | -4.35 | -5.36 | -4.33 | 10.96 | 11.39 | 11.33 | 1.934 | 2.902 | 111.75 | 54.6 |
| 3.9 | -4.06 | -5.44 | -4.22 | 10.71 | 10.77 | 10.75 | 1.884 | 2.850 | 112.67 | 54.2 |
| 4.0 | -3.90 | -5.36 | -3.98 | 10.60 | 10.17 | 10.36 | 1.852 | 2.801 | 113.54 | 53.7 |
| 4.1 | -3.91 | -5.20 | -3.81 | 10.51 | 9.72 | 10.18 | 1.831 | 2.768 | 115.02 | 53.3 |
| 4.2 | -4.02 | -5.11 | -3.84 | 10.35 | 9.36 | 10.06 | 1.803 | 2.752 | 117.16 | 53.4 |
| 4.3 | -4.15 | -5.07 | -4.00 | 10.12 | 8.99 | 9.82 | 1.760 | 2.739 | 119.39 | 53.5 |
| 4.4 | -4.28 | -4.99 | -4.12 | 9.85 | 8.58 | 9.45 | 1.710 | 2.718 | 121.22 | 53.7 |
| 4.5 | -4.42 | -4.87 | -4.13 | 9.56 | 8.23 | 9.04 | 1.662 | 2.690 | 122.69 | 53.7 |
| 4.6 | -4.55 | -4.75 | -4.04 | 9.23 | 7.93 | 8.71 | 1.621 | 2.660 | 124.00 | 53.6 |
| 4.7 | -4.64 | -4.64 | -3.96 | 8.86 | 7.68 | 8.50 | 1.586 | 2.632 | 125.36 | 53.5 |
| 4.8 | -4.67 | -4.57 | -3.98 | 8.51 | 7.46 | 8.35 | 1.553 | 2.611 | 127.01 | 53.5 |
| 4.9 | -4.70 | -4.55 | -4.09 | 8.20 | 7.24 | 8.14 | 1.514 | 2.596 | 128.92 | 53.7 |
| 5.0 | -4.74 | -4.55 | -4.19 | 7.91 | 6.99 | 7.84 | 1.469 | 2.579 | 130.71 | 53.9 |
| 5.1 | -4.82 | -4.53 | -4.22 | 7.62 | 6.71 | 7.52 | 1.423 | 2.559 | 132.28 | 54.2 |
| 5.2 | -4.93 | -4.48 | -4.23 | 7.27 | 6.42 | 7.23 | 1.375 | 2.536 | 133.67 | 54.5 |
| 5.3 | -4.98 | -4.40 | -4.23 | 6.83 | 6.17 | 6.95 | 1.326 | 2.508 | 134.75 | 54.7 |
| 5.4 | -4.90 | -4.34 | -4.22 | 6.39 | 5.96 | 6.68 | 1.281 | 2.476 | 135.50 | 54.8 |
| 5.5 | -4.77 | -4.30 | -4.21 | 6.05 | 5.73 | 6.41 | 1.241 | 2.443 | 136.18 | 54.9 |
| 5.6 | -4.67 | -4.26 | -4.18 | 5.76 | 5.50 | 6.14 | 1.203 | 2.412 | 136.91 | 54.9 |
| 5.7 | -4.59 | -4.21 | -4.14 | 5.47 | 5.28 | 5.88 | 1.164 | 2.381 | 137.55 | 55.1 |
| 5.8 | -4.47 | -4.17 | -4.08 | 5.16 | 5.04 | 5.65 | 1.126 | 2.346 | 137.94 | 55.1 |
| 5.9 | -4.31 | -4.10 | -4.02 | 4.89 | 4.79 | 5.45 | 1.092 | 2.310 | 138.14 | 55.1 |
| 6.0 | -4.13 | -4.00 | -4.00 | 4.69 | 4.54 | 5.26 | 1.061 | 2.274 | 138.28 | 55.0 |
| 6.1 | -3.97 | -3.87 | -3.99 | 4.54 | 4.31 | 5.03 | 1.034 | 2.239 | 138.41 | 54.8 |
| 6.2 | -3.85 | -3.72 | -3.96 | 4.44 | 4.14 | 4.78 | 1.009 | 2.205 | 138.56 | 54.7 |
| 6.3 | -3.80 | -3.58 | -3.88 | 4.34 | 4.01 | 4.53 | 0.987 | 2.174 | 138.85 | 54.5 |
| 6.4 | -3.79 | -3.48 | -3.77 | 4.19 | 3.90 | 4.31 | 0.963 | 2.146 | 139.23 | 54.5 |
| 6.5 | -3.76 | -3.41 | -3.65 | 4.00 | 3.79 | 4.14 | 0.938 | 2.119 | 139.57 | 54.5 |
| 6.6 | -3.70 | -3.33 | -3.56 | 3.80 | 3.65 | 3.99 | 0.913 | 2.089 | 139.74 | 54.5 |
| 6.7 | -3.60 | -3.24 | -3.48 | 3.61 | 3.51 | 3.84 | 0.889 | 2.057 | 139.65 | 54.4 |
| 6.8 | -3.49 | -3.13 | -3.39 | 3.45 | 3.40 | 3.70 | 0.870 | 2.023 | 139.40 | 54.1 |
| 6.9 | -3.39 | -3.01 | -3.31 | 3.32 | 3.33 | 3.59 | 0.857 | 1.992 | 139.31 | 53.8 |
| 7.0 | -3.31 | -2.91 | -3.25 | 3.20 | 3.31 | 3.49 | 0.846 | 1.968 | 139.64 | 53.5 |
| 7.1 | -3.23 | -2.89 | -3.23 | 3.08 | 3.32 | 3.36 | 0.833 | 1.952 | 140.47 | 53.5 |
| 7.2 | -3.16 | -2.95 | -3.19 | 2.95 | 3.29 | 3.20 | 0.812 | 1.939 | 141.49 | 53.9 |
| 7.3 | -3.07 | -3.04 | -3.12 | 2.82 | 3.16 | 3.03 | 0.782 | 1.921 | 142.11 | 54.5 |
| 7.4 | -2.99 | -3.07 | -3.00 | 2.71 | 2.95 | 2.89 | 0.753 | 1.894 | 142.03 | 54.8 |
| 7.5 | -2.90 | -3.02 | -2.88 | 2.60 | 2.75 | 2.80 | 0.730 | 1.862 | 141.55 | 54.8 |
| 7.6 | -2.82 | -2.92 | -2.80 | 2.50 | 2.58 | 2.75 | 0.712 | 1.832 | 141.09 | 54.7 |
| 7.7 | -2.74 | -2.82 | -2.75 | 2.39 | 2.45 | 2.70 | 0.697 | 1.804 | 140.82 | 54.6 |
| 7.8 | -2.64 | -2.72 | -2.74 | 2.29 | 2.36 | 2.64 | 0.682 | 1.780 | 140.73 | 54.6 |
| 7.9 | -2.54 | -2.64 | -2.74 | 2.21 | 2.28 | 2.53 | 0.665 | 1.756 | 140.63 | 54.6 |
| 8.0 | -2.43 | -2.58 | -2.72 | 2.15 | 2.21 | 2.38 | 0.648 | 1.732 | 140.42 | 54.6 |
| 8.1 | -2.35 | -2.54 | -2.65 | 2.12 | 2.12 | 2.24 | 0.633 | 1.707 | 140.14 | 54.6 |
| 8.2 | -2.30 | -2.48 | -2.57 | 2.09 | 2.03 | 2.12 | 0.618 | 1.683 | 139.89 | 54.6 |
| 8.3 | -2.27 | -2.43 | -2.49 | 2.04 | 1.94 | 2.03 | 0.603 | 1.661 | 139.75 | 54.7 |
| 8.4 | -2.24 | -2.38 | -2.42 | 1.97 | 1.86 | 1.94 | 0.587 | 1.639 | 139.57 | 54.9 |
| 8.5 | -2.20 | -2.33 | -2.34 | 1.90 | 1.77 | 1.85 | 0.569 | 1.616 | 139.24 | 55.2 |
| 8.6 | -2.15 | -2.27 | -2.27 | 1.82 | 1.67 | 1.77 | 0.551 | 1.591 | 138.71 | 55.4 |
| 8.7 | -2.10 | -2.20 | -2.19 | 1.75 | 1.57 | 1.70 | 0.535 | 1.565 | 138.00 | 55.5 |
| 8.8 | -2.05 | -2.11 | -2.12 | 1.69 | 1.48 | 1.63 | 0.519 | 1.538 | 137.19 | 55.6 |
| 8.9 | -2.01 | -2.02 | -2.05 | 1.62 | 1.41 | 1.55 | 0.505 | 1.510 | 136.25 | 55.6 |
| 9.0 | -1.96 | -1.94 | -1.96 | 1.54 | 1.36 | 1.48 | 0.493 | 1.482 | 135.21 | 55.5 |
| 9.1 | -1.90 | -1.88 | -1.88 | 1.46 | 1.32 | 1.43 | 0.482 | 1.455 | 134.24 | 55.3 |
| 9.2 | -1.83 | -1.82 | -1.81 | 1.38 | 1.26 | 1.40 | 0.471 | 1.429 | 133.26 | 55.2 |
| 9.3 | -1.75 | -1.76 | -1.74 | 1.32 | 1.19 | 1.36 | 0.461 | 1.401 | 132.10 | 55.1 |
| 9.4 | -1.67 | -1.69 | -1.68 | 1.28 | 1.13 | 1.32 | 0.453 | 1.373 | 130.81 | 54.7 |
| 9.5 | -1.60 | -1.60 | -1.63 | 1.25 | 1.08 | 1.28 | 0.448 | 1.346 | 129.59 | 54.3 |
| 9.6 | -1.54 | -1.53 | -1.57 | 1.22 | 1.05 | 1.25 | 0.444 | 1.321 | 128.58 | 53.7 |
| 9.7 | -1.50 | -1.47 | -1.53 | 1.19 | 1.02 | 1.22 | 0.440 | 1.301 | 127.86 | 53.4 |
| 9.8 | -1.46 | -1.41 | -1.49 | 1.15 | 0.99 | 1.18 | 0.432 | 1.281 | 127.21 | 53.3 |
| 9.9 | -1.42 | -1.35 | -1.44 | 1.10 | 0.94 | 1.13 | 0.421 | 1.258 | 126.24 | 53.3 |
| 10.0 | -1.37 | -1.28 | -1.39 | 1.05 | 0.91 | 1.09 | 0.412 | 1.233 | 124.92 | 53.1 |
| 10.1 | -1.30 | -1.22 | -1.35 | 1.00 | 0.88 | 1.05 | 0.405 | 1.206 | 123.43 | 52.8 |
| 10.2 | -1.23 | -1.16 | -1.30 | 0.96 | 0.86 | 1.01 | 0.400 | 1.178 | 121.79 | 52.3 |
| 10.5 | -1.06 | -0.97 | -1.11 | 0.94 | 0.80 | 0.89 | 0.399 | 1.099 | 116.91 | 49.6 |
| 11.0 | -0.86 | -0.77 | -0.85 | 0.86 | 0.79 | 0.89 | 0.421 | 1.002 | 111.70 | 44.3 |
| 11.5 | -0.73 | -0.62 | -0.75 | 0.80 | 0.73 | 0.82 | 0.418 | 0.934 | 108.81 | 41.9 |
| 12.0 | -0.57 | -0.45 | -0.60 | 0.70 | 0.69 | 0.73 | 0.417 | 0.845 | 102.77 | 38.7 |
| 12.5 | -0.46 | -0.31 | -0.49 | 0.68 | 0.67 | 0.69 | 0.437 | 0.779 | 98.72 | 34.5 |
| 13.0 | -0.37 | -0.27 | -0.40 | 0.62 | 0.71 | 0.63 | 0.443 | 0.737 | 97.12 | 32.6 |
| 13.5 | -0.29 | -0.26 | -0.33 | 0.59 | 0.64 | 0.55 | 0.430 | 0.691 | 94.60 | 32.0 |
| 14.0 | -0.23 | -0.23 | -0.25 | 0.53 | 0.57 | 0.52 | 0.421 | 0.642 | 91.10 | 30.8 |
| 14.5 | -0.19 | -0.17 | -0.18 | 0.45 | 0.50 | 0.42 | 0.395 | 0.578 | 84.97 | 30.8 |
| 15.0 | -0.10 | -0.11 | -0.09 | 0.38 | 0.42 | 0.37 | 0.389 | 0.501 | 76.14 | 28.7 |
| 15.5 | -0.03 | -0.02 | -0.02 | 0.34 | 0.33 | 0.33 | 0.395 | 0.423 | 66.42 | 25.7 |
| 16.0 | 0.05 | 0.05 | 0.06 | 0.28 | 0.28 | 0.29 | 0.415 | 0.342 | 55.40 | 21.7 |
| 16.5 | 0.13 | 0.12 | 0.13 | 0.24 | 0.25 | 0.25 | 0.449 | 0.277 | 46.28 | 17.5 |
| 17.0 | 0.19 | 0.19 | 0.18 | 0.21 | 0.20 | 0.21 | 0.484 | 0.212 | 36.52 | 13.9 |
| 17.5 | 0.26 | 0.26 | 0.25 | 0.17 | 0.16 | 0.17 | 0.531 | 0.158 | 28.08 | 10.4 |
| 18.0 | 0.33 | 0.34 | 0.33 | 0.15 | 0.14 | 0.15 | 0.590 | 0.123 | 22.52 | 7.2 |
| 18.5 | 0.39 | 0.41 | 0.39 | 0.13 | 0.13 | 0.13 | 0.640 | 0.103 | 19.28 | 5.2 |
| 19.0 | 0.46 | 0.47 | 0.45 | 0.12 | 0.12 | 0.12 | 0.681 | 0.089 | 17.15 | 3.9 |
| 19.5 | 0.51 | 0.52 | 0.50 | 0.11 | 0.12 | 0.11 | 0.718 | 0.079 | 15.52 | 2.9 |
| 20.0 | 0.56 | 0.57 | 0.55 | 0.11 | 0.11 | 0.10 | 0.751 | 0.070 | 14.19 | 2.2 |
| 20.5 | 0.60 | 0.61 | 0.60 | 0.10 | 0.10 | 0.09 | 0.779 | 0.062 | 12.84 | 1.7 |
| 21.0 | 0.65 | 0.65 | 0.65 | 0.09 | 0.09 | 0.08 | 0.808 | 0.053 | 11.36 | 1.2 |

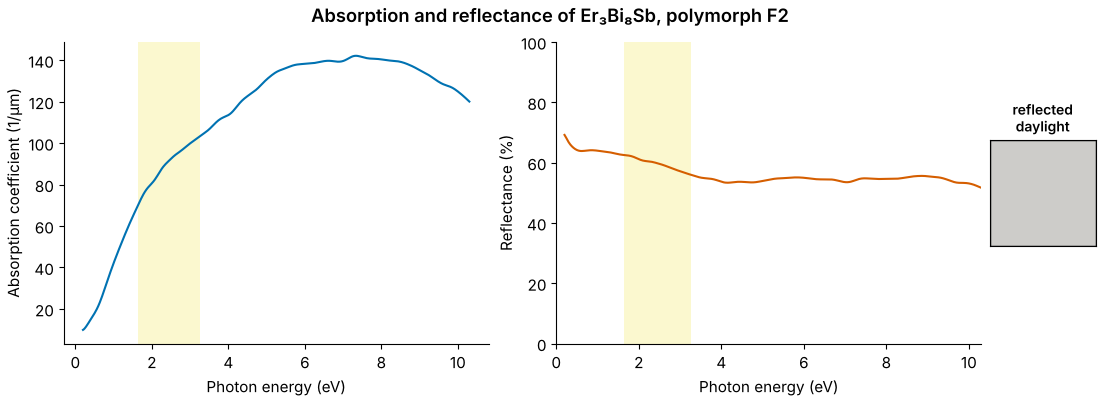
Ordering F2-20 (Cm). The absorption coefficient of the mean permittivity (left), and the reflectance face on as a mean over polarisations, smoothed by 0.05 eV (middle). Yellow marks the visible range. The square is the colour of reflected daylight.

Reflected daylight has the CIELAB coordinates L* 82, a* 0, b* 2, which is light grey.

#### Energy loss and films

A fast electron loses energy in proportion to −Im(1/ε), which peaks at a plasmon, where ε₁ passes through zero. A peak at which ε₁ stays far from zero comes from transitions between bands, and the main plasmon can lie above the range shown. Local fields, which are left out, move such peaks.

A free-standing film of thickness d passes the share |(1 − r²) e^(iδ) / (1 − r² e^(2iδ))|² of the light, with r = (√ε − 1)/(√ε + 1) and δ = 2π √ε d/λ. The table gives it in %, for the mean permittivity.

| Wavelength (nm) | 5 nm | 20 nm | 50 nm |
| --- | --- | --- | --- |
| 193 | 51.0 | 7.2 | 0.1 |
| 248 | 42.5 | 5.9 | 0.1 |
| 355 | 39.7 | 6.7 | 0.3 |
| 405 | 38.5 | 6.6 | 0.4 |
| 486 | 36.1 | 6.2 | 0.4 |
| 589 | 34.2 | 6.1 | 0.6 |
| 656 | 33.3 | 6.0 | 0.6 |
| 1064 | 34.6 | 7.1 | 1.6 |
| 1550 | 41.3 | 9.5 | 2.8 |
| 2500 | 55.3 | 16.5 | 5.0 |

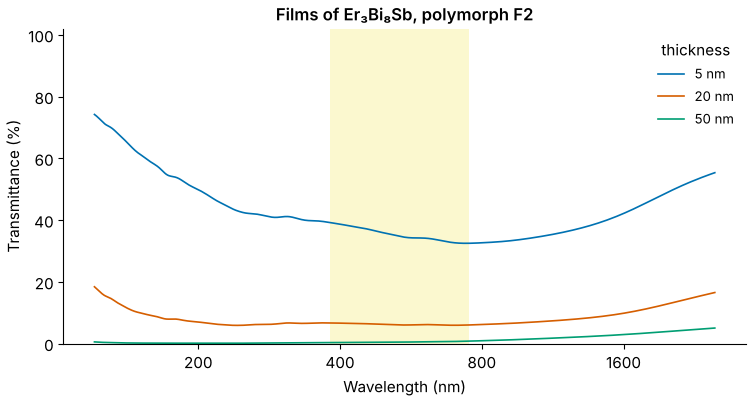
Ordering F2-20 (Cm). The transmittance of free-standing films of fine grains. Yellow marks the visible range.

#### Error bars

Each value was found again on each mesh alone. Its error bar is their standard deviation. The meshes are close to each other, and all have the same count along a₃, so that covers only part of the sampling's error, and not the smearing, the functional or the assumed damping.

|  | Value | 5×2×2 | 6×3×2 | 7×3×2 | ± |
| --- | --- | --- | --- | --- | --- |
| Plasma edge along y, where ε₁ first rises through zero (eV) | 0.15 | 0.14 | 0.15 | 0.16 | 0.01 |
| Plasma energy of the free electrons, as a root mean square (eV) | 1.67 | 1.12 | 1.88 | 1.90 | 0.44 |
| Least principal plasma energy (eV) | 0.79 | 0.46 | 0.86 | 0.95 | 0.27 |
| Greatest principal plasma energy (eV) | 2.00 | 1.80 | 2.48 | 2.35 | 0.36 |
| Reflectance at 193 nm (%) | 54.5 | 53.5 | 54.6 | 55.3 | 0.9 |
| Reflectance at 450 nm (%) | 58.4 | 58.4 | 58.4 | 58.4 | 0.0 |
| Reflectance at 589 nm (%) | 60.6 | 60.3 | 60.8 | 60.8 | 0.3 |
| Reflectance at 1550 nm (%) | 64.1 | 63.9 | 64.4 | 64.4 | 0.3 |

### Ordering F2-1 (Cm)

#### Set-up

The cell has 24 atoms, and these vectors in Å, which fix the axes x, y and z and all fractional coordinates: a₁ = (0.0000, 4.2361, 0.0000); a₂ = (-1.5253, 0.0000, 10.2975); a₃ = (16.8800, -2.1181, -0.0023). The 4f electrons of Er are kept in the core, so their levels, moments and transitions are left out. The ground state is that of r²SCAN+rVV10 in VASP, at 600 eV on an 8×4×2 mesh, with 356 valence electrons.

```
       N       E                     dE             d eps       ncg     rms          rms(c)
DAV:   1    -0.118996464178E+04   -0.11900E+04   -0.59504E+00 21176   0.178E+01    0.229E+00
DAV:   2    -0.119002777959E+04   -0.63138E-01   -0.10147E+00 23920   0.987E+00    0.185E+00
DAV:   3    -0.119005557890E+04   -0.27799E-01   -0.29385E-01 24984   0.447E+00    0.140E+00
DAV:   4    -0.119006779922E+04   -0.12220E-01   -0.83735E-02 22664   0.251E+00    0.569E-01
DAV:   5    -0.119006952244E+04   -0.17232E-02   -0.30128E-02 22528   0.172E+00    0.117E-01
DAV:   6    -0.119007083679E+04   -0.13144E-02   -0.12674E-02 24640   0.828E-01    0.782E-02
DAV:   7    -0.119007118750E+04   -0.35070E-03   -0.36031E-03 23592   0.446E-01    0.662E-02
DAV:   8    -0.119007133985E+04   -0.15235E-03   -0.13492E-03 24184   0.216E-01    0.345E-02
DAV:   9    -0.119007137825E+04   -0.38408E-04   -0.41975E-04 18144   0.135E-01    0.102E-02
DAV:  10    -0.119007139338E+04   -0.15125E-04   -0.17423E-04 11952   0.790E-02    0.584E-03
DAV:  11    -0.119007139752E+04   -0.41463E-05   -0.66263E-05 10832   0.594E-02
   1 F= -.11900714E+04 E0= -.11900566E+04  d E =-.295970E-01
```

Its density was then held while many empty bands were found on other meshes. ε₂ is the sum of the squared dipoles of all the vertical transitions at each energy, broadened by Gaussians of 0.2 eV, and ε₁ follows from it by the Kramers–Kronig relation. This treats electrons and holes as independent, so it has no excitons, no local fields and no transitions that need a phonon. These are the optical run's main settings.

```
ENCUT = 600
NBANDS = 389
ISMEAR = 0
SIGMA = 0.2
METAGGA = R2SCAN
LUSE_VDW = True
BPARAM = 11.95
CPARAM = 0.0093
ICHARG = 11
LOPTICS = True
OMEGAMAX = 120
NEDOS = 12001
CSHIFT = 0.01
```

#### Convergence

Bands cross the Fermi level, so there is no gap, and the free electrons screen light with a plasma energy ωp, which their velocities at the Fermi level set. The run has no spin. Magnetic order or a larger cell, which it doesn't allow, could open a gap. A run is complete up to its top band's lowest level, measured from the Fermi level, and VASP rounds the number of bands up to suit its processors.

On the 5×2×2 mesh VASP gives this tensor of ωp², in eV²:

```
 plasma frequency squared (from intraband transitions)
       0.222      -0.000      -0.063
      -0.000       3.783      -0.000
      -0.063      -0.000       0.248
```

On the 6×3×2 mesh VASP gives this tensor of ωp², in eV²:

```
 plasma frequency squared (from intraband transitions)
       0.824      -0.000      -0.591
      -0.000       3.922      -0.000
      -0.591      -0.000       6.281
```

On the 7×3×2 mesh VASP gives this tensor of ωp², in eV²:

```
 plasma frequency squared (from intraband transitions)
       0.861      -0.000      -0.490
      -0.000       3.780      -0.000
      -0.490      -0.000       5.839
```

| Mesh | Distinct points | Bands | Complete to (eV) | ωp² along x (eV²) | Along y | Along z |
| --- | --- | --- | --- | --- | --- | --- |
| 5×2×2 | 12 | 400 | 21.2 | 0.22 | 3.78 | 0.25 |
| 6×3×2 | 18 | 400 | 20.98 | 0.82 | 3.92 | 6.28 |
| 7×3×2 | 22 | 400 | 21.18 | 0.86 | 3.78 | 5.84 |

A metal's sums are rough, so the meshes are averaged. The free electrons add −ωp² / (ω (ω + iγ)) to the tensor, with an assumed damping γ of 0.1 eV. VASP's mean ωp² is 2.862 eV², whose root is 1.69 eV. That is rough, and its filling is smeared by 0.2 eV. The calculation of the carriers, which interpolates the bands to a far denser mesh, gave principal plasma energies of 0.758, 2.077 and 2.435 eV. Those are used from here on, along their own axes: 0.758 eV along (0.99, 0.00, 0.13), 2.077 eV along (0.00, 1.00, 0.00) and 2.435 eV along (-0.13, 0.00, 0.99).

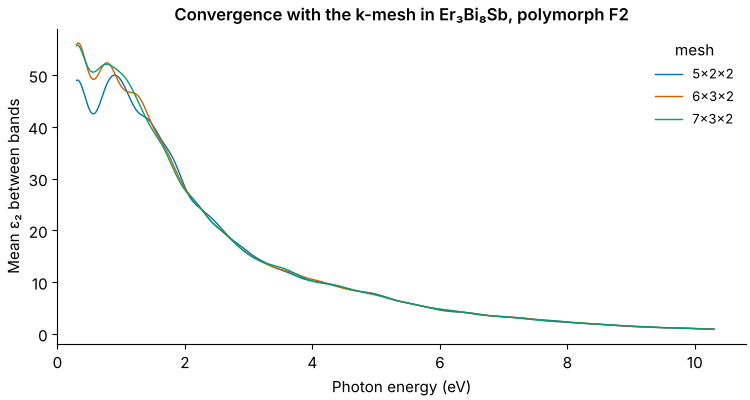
Ordering F2-1 (Cm). The mean ε₂ of transitions between bands on each k-mesh, as calculated, with no shift and no further smoothing.

#### The spectrum

 These are rows of VASP's imaginary part, every 0.1 eV and then every 0.5, on the 7×3×2 mesh, which has only the transitions between bands.

```
  frequency dependent IMAGINARY DIELECTRIC FUNCTION (independent particle, no local field effects) density-density
     E(ev)      X         Y         Z
    0.100000   21.641200   45.347576   21.358463
    0.200000   35.673154   72.135261   39.407343
    0.300000   40.324866   77.223300   49.584960
    0.400000   39.188891   71.592026   51.062415
    0.500000   37.570786   65.998912   49.606180
    0.600000   38.883631   63.703437   49.671585
    0.700000   42.390293   63.582590   49.449701
    0.800000   44.893684   63.711994   47.609284
    0.900000   45.212398   63.007126   45.862498
    1.000000   44.883044   61.713309   44.476384
    1.100000   44.986542   59.195640   42.466989
    1.200000   45.792874   53.797565   40.257897
    1.300000   46.912939   46.632349   38.407649
    1.400000   46.851170   41.058774   36.360055
    1.500000   45.286982   38.096904   34.343295
    1.600000   42.905463   36.032606   33.122088
    1.700000   39.403536   33.769454   32.166645
    1.800000   34.901704   31.647390   30.644366
    1.900000   30.949759   29.814099   28.651307
    2.000000   28.537307   28.087579   26.824510
    2.100000   27.086258   26.406619   25.661136
    2.200000   25.664003   24.635794   24.764098
    2.300000   24.079533   22.770874   23.411183
    2.400000   22.719594   21.096732   21.871935
    2.500000   21.771911   19.741258   20.708166
    2.600000   21.003839   18.451548   19.690922
    2.700000   20.153666   17.114596   18.441607
    2.800000   19.081617   15.940226   17.078871
    2.900000   17.814059   15.070973   15.894295
    3.000000   16.489550   14.446373   15.014360
    3.100000   15.266268   13.957071   14.441401
    3.200000   14.325266   13.528794   14.097576
    3.300000   13.664839   13.147549   13.825536
    3.400000   13.157714   12.873913   13.529293
    3.500000   12.725154   12.674278   13.153938
    3.600000   12.300411   12.339457   12.616328
    3.700000   11.866135   11.711161   11.933770
    3.800000   11.447831   10.887359   11.234511
    3.900000   11.065675   10.127425   10.645907
    4.000000   10.713073    9.590868   10.264067
    4.100000   10.355530    9.258528   10.106379
    4.200000   10.022612    9.051850   10.040692
    4.300000    9.773440    8.897629    9.883471
    4.400000    9.549377    8.717485    9.582345
    4.500000    9.252373    8.457607    9.208363
    4.600000    8.898144    8.129092    8.842483
    4.700000    8.555443    7.775074    8.559401
    4.800000    8.252288    7.440923    8.364989
    4.900000    8.006019    7.160091    8.146529
    5.000000    7.795547    6.904772    7.829817
    5.100000    7.527860    6.617992    7.465783
    5.200000    7.148579    6.309409    7.113317
    5.300000    6.722555    6.055152    6.778721
    5.400000    6.335137    5.892963    6.460611
    5.500000    5.983540    5.758764    6.177148
    5.600000    5.639421    5.555297    5.936242
    5.700000    5.326184    5.262377    5.720828
    5.800000    5.072181    4.955349    5.525830
    5.900000    4.871198    4.709144    5.344093
    6.000000    4.716070    4.533672    5.134528
    6.100000    4.614011    4.396527    4.886625
    6.200000    4.543210    4.257157    4.650821
    6.300000    4.426561    4.086697    4.455234
    6.400000    4.217652    3.873466    4.283382
    6.500000    3.978424    3.635499    4.116912
    6.600000    3.794351    3.440071    3.943520
    6.700000    3.672424    3.344429    3.779595
    6.800000    3.562102    3.314639    3.670953
    6.900000    3.419658    3.291971    3.618185
    7.000000    3.241049    3.268230    3.542889
    7.100000    3.053494    3.236796    3.381938
    7.200000    2.883852    3.179304    3.174991
    7.300000    2.742468    3.087564    3.002488
    7.400000    2.628267    2.952937    2.889015
    7.500000    2.536478    2.779158    2.811571
    7.600000    2.462834    2.590345    2.746039
    7.700000    2.405787    2.424890    2.671887
    7.800000    2.357707    2.320996    2.578217
    7.900000    2.302042    2.271864    2.475430
    8.000000    2.238018    2.227700    2.364840
    8.100000    2.182536    2.156046    2.235321
    8.200000    2.136253    2.065488    2.109973
    8.300000    2.079626    1.975340    2.025123
    8.400000    1.999559    1.886135    1.969965
    8.500000    1.904651    1.783956    1.907313
    8.600000    1.820285    1.670083    1.828938
    8.700000    1.763374    1.571355    1.753001
    8.800000    1.717155    1.504005    1.685034
    8.900000    1.651483    1.457542    1.613331
    9.000000    1.569174    1.419083    1.535254
    9.100000    1.494363    1.377408    1.459006
    9.200000    1.429774    1.319171    1.391618
    9.300000    1.368784    1.243907    1.339131
    9.400000    1.316219    1.167792    1.302476
    9.500000    1.279138    1.103622    1.275980
    9.600000    1.254430    1.050843    1.250363
    9.700000    1.221217    1.006406    1.211400
    9.800000    1.164851    0.970710    1.153537
    9.900000    1.100117    0.944135    1.088714
   10.000000    1.043635    0.921072    1.028384
   10.100000    0.994129    0.892564    0.976651
   10.200000    0.952329    0.859415    0.938528
   10.300000    0.926427    0.830733    0.916941
   10.500000    0.907136    0.800058    0.897978
   11.000000    0.877769    0.744287    0.875373
   11.500000    0.776749    0.719230    0.845908
   12.000000    0.719938    0.701214    0.701133
   12.500000    0.686822    0.718924    0.700721
   13.000000    0.627062    0.687914    0.631185
   13.500000    0.573171    0.611435    0.553345
   14.000000    0.538820    0.571565    0.507524
   14.500000    0.462210    0.495230    0.423354
   15.000000    0.382629    0.406421    0.366745
   15.500000    0.338707    0.340369    0.329303
   16.000000    0.279480    0.286801    0.287937
   16.500000    0.241394    0.249213    0.253301
   17.000000    0.207164    0.201015    0.210202
   17.500000    0.166935    0.160899    0.173611
   18.000000    0.148543    0.145090    0.144639
   18.500000    0.130341    0.133782    0.136391
   19.000000    0.121802    0.125129    0.122120
   19.500000    0.113096    0.115403    0.111447
   20.000000    0.105997    0.108686    0.104364
   20.500000    0.094823    0.098379    0.089752
```

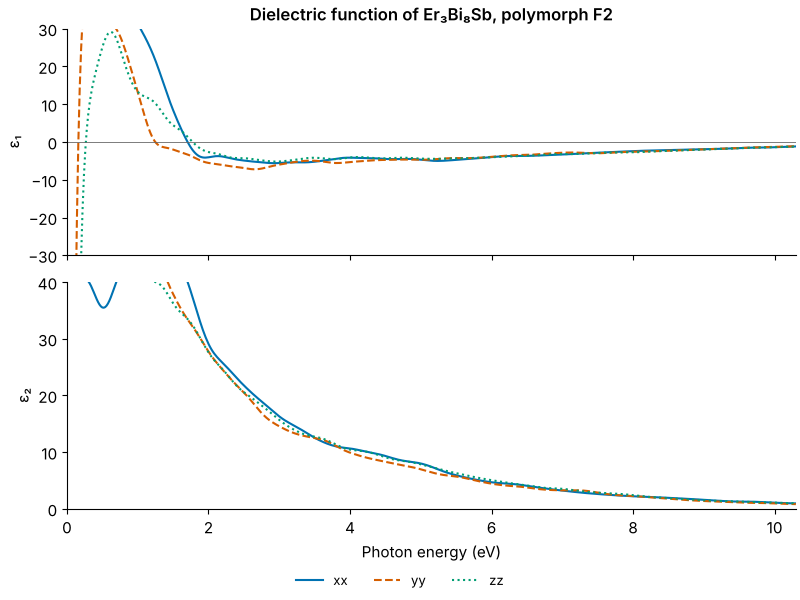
Ordering F2-1 (Cm). The real (top) and imaginary (bottom) diagonal parts of the dielectric tensor from independent transitions in r²SCAN+rVV10, with the free electrons' term. It is drawn from 0.1 eV, with the scales cut.

The table gives the tensor that results, in the axes above, each value as a mean over 0.02 eV. The complex index is n + ik = √ε, the absorption coefficient is α = 4πk/λ, and the reflectance face on is |(√ε − 1)/(√ε + 1)|². In the table n, k and α are those of the mean of the tensor's diagonal, and R is the mean over its three principal polarisations.

| Energy (eV) | ε₁ xx | ε₁ yy | ε₁ zz | ε₂ xx | ε₂ yy | ε₂ zz | n | k | α (1/µm) | R (%) |
| --- | --- | --- | --- | --- | --- | --- | --- | --- | --- | --- |
| 0.2 | 63.35 | 24.59 | -30.65 | 40.56 | 102.39 | 105.22 | 7.211 | 5.736 | 11.63 | 72.6 |
| 0.3 | 56.37 | 42.51 | 7.16 | 40.17 | 85.41 | 71.06 | 7.410 | 4.423 | 13.45 | 68.2 |
| 0.4 | 50.06 | 38.34 | 18.02 | 37.59 | 77.54 | 56.30 | 7.167 | 3.986 | 16.16 | 65.7 |
| 0.5 | 47.67 | 33.22 | 25.04 | 35.52 | 68.79 | 48.70 | 6.977 | 3.655 | 18.52 | 64.0 |
| 0.6 | 46.83 | 31.45 | 29.02 | 36.73 | 62.77 | 48.32 | 6.952 | 3.544 | 21.55 | 63.6 |
| 0.7 | 44.20 | 29.80 | 27.25 | 40.09 | 61.26 | 50.83 | 6.880 | 3.686 | 26.15 | 63.9 |
| 0.8 | 39.59 | 25.63 | 21.71 | 42.64 | 61.61 | 51.08 | 6.645 | 3.896 | 31.59 | 64.1 |
| 0.9 | 35.02 | 19.67 | 16.46 | 43.62 | 61.16 | 48.34 | 6.325 | 4.035 | 36.81 | 64.0 |
| 1.0 | 31.33 | 13.25 | 13.31 | 44.24 | 59.45 | 44.54 | 6.014 | 4.108 | 41.64 | 63.8 |
| 1.1 | 27.87 | 6.75 | 12.00 | 45.27 | 56.18 | 41.58 | 5.731 | 4.160 | 46.38 | 63.6 |
| 1.2 | 23.91 | 1.53 | 11.06 | 46.60 | 50.88 | 40.27 | 5.462 | 4.203 | 51.12 | 63.6 |
| 1.3 | 19.02 | -0.92 | 9.04 | 47.57 | 45.06 | 39.71 | 5.200 | 4.242 | 55.89 | 63.5 |
| 1.4 | 13.54 | -1.52 | 6.37 | 47.28 | 40.78 | 38.32 | 4.935 | 4.268 | 60.57 | 63.3 |
| 1.5 | 8.45 | -2.00 | 4.44 | 45.66 | 37.90 | 36.28 | 4.676 | 4.271 | 64.93 | 63.1 |
| 1.6 | 4.03 | -2.65 | 3.13 | 43.29 | 35.52 | 34.73 | 4.437 | 4.265 | 69.16 | 62.9 |
| 1.7 | 0.16 | -3.29 | 1.47 | 40.21 | 33.50 | 33.56 | 4.196 | 4.261 | 73.42 | 62.8 |
| 1.8 | -2.69 | -4.13 | -0.45 | 36.33 | 31.71 | 31.92 | 3.936 | 4.233 | 77.22 | 62.8 |
| 1.9 | -4.01 | -5.02 | -1.93 | 32.31 | 29.76 | 29.74 | 3.686 | 4.152 | 79.95 | 62.4 |
| 2.0 | -4.06 | -5.55 | -2.67 | 29.11 | 27.74 | 27.60 | 3.489 | 4.033 | 81.76 | 61.7 |
| 2.1 | -3.77 | -5.82 | -3.04 | 27.08 | 26.01 | 25.94 | 3.352 | 3.930 | 83.64 | 61.0 |
| 2.2 | -3.86 | -6.11 | -3.54 | 25.75 | 24.53 | 24.61 | 3.229 | 3.864 | 86.17 | 60.7 |
| 2.3 | -4.29 | -6.40 | -4.07 | 24.43 | 23.10 | 23.13 | 3.094 | 3.807 | 88.74 | 60.4 |
| 2.4 | -4.65 | -6.63 | -4.25 | 23.05 | 21.76 | 21.67 | 2.965 | 3.738 | 90.92 | 60.1 |
| 2.5 | -4.92 | -6.90 | -4.29 | 21.77 | 20.50 | 20.58 | 2.851 | 3.674 | 93.09 | 59.8 |
| 2.6 | -5.13 | -7.19 | -4.48 | 20.57 | 19.12 | 19.67 | 2.735 | 3.617 | 95.31 | 59.6 |
| 2.7 | -5.31 | -7.19 | -4.75 | 19.46 | 17.60 | 18.72 | 2.619 | 3.551 | 97.17 | 59.3 |
| 2.8 | -5.49 | -6.84 | -4.99 | 18.41 | 16.27 | 17.74 | 2.513 | 3.477 | 98.67 | 58.9 |
| 2.9 | -5.61 | -6.38 | -5.16 | 17.33 | 15.29 | 16.72 | 2.418 | 3.401 | 99.95 | 58.4 |
| 3.0 | -5.58 | -5.99 | -5.17 | 16.30 | 14.55 | 15.68 | 2.335 | 3.321 | 100.99 | 57.9 |
| 3.1 | -5.46 | -5.67 | -5.00 | 15.44 | 13.91 | 14.76 | 2.267 | 3.243 | 101.89 | 57.2 |
| 3.2 | -5.39 | -5.36 | -4.78 | 14.74 | 13.39 | 14.01 | 2.213 | 3.174 | 102.93 | 56.6 |
| 3.3 | -5.41 | -5.11 | -4.52 | 14.04 | 13.00 | 13.40 | 2.164 | 3.114 | 104.15 | 56.1 |
| 3.4 | -5.38 | -4.97 | -4.27 | 13.27 | 12.72 | 12.98 | 2.121 | 3.062 | 105.51 | 55.6 |
| 3.5 | -5.23 | -4.97 | -4.18 | 12.53 | 12.48 | 12.72 | 2.081 | 3.021 | 107.17 | 55.3 |
| 3.6 | -5.00 | -5.14 | -4.30 | 11.89 | 12.21 | 12.43 | 2.035 | 2.992 | 109.19 | 55.2 |
| 3.7 | -4.72 | -5.42 | -4.49 | 11.38 | 11.75 | 11.95 | 1.974 | 2.962 | 111.09 | 55.2 |
| 3.8 | -4.44 | -5.58 | -4.53 | 11.01 | 11.09 | 11.33 | 1.911 | 2.916 | 112.30 | 55.0 |
| 3.9 | -4.22 | -5.50 | -4.37 | 10.79 | 10.42 | 10.78 | 1.864 | 2.859 | 113.01 | 54.5 |
| 4.0 | -4.16 | -5.33 | -4.12 | 10.64 | 9.90 | 10.43 | 1.836 | 2.812 | 113.99 | 54.0 |
| 4.1 | -4.21 | -5.17 | -4.00 | 10.42 | 9.49 | 10.28 | 1.810 | 2.781 | 115.56 | 53.8 |
| 4.2 | -4.26 | -5.03 | -4.06 | 10.14 | 9.13 | 10.14 | 1.777 | 2.758 | 117.41 | 53.7 |
| 4.3 | -4.29 | -4.90 | -4.22 | 9.88 | 8.81 | 9.87 | 1.739 | 2.737 | 119.30 | 53.7 |
| 4.4 | -4.38 | -4.80 | -4.33 | 9.64 | 8.55 | 9.49 | 1.697 | 2.717 | 121.18 | 53.7 |
| 4.5 | -4.50 | -4.74 | -4.34 | 9.31 | 8.28 | 9.08 | 1.651 | 2.693 | 122.82 | 53.8 |
| 4.6 | -4.54 | -4.70 | -4.26 | 8.93 | 8.02 | 8.74 | 1.609 | 2.662 | 124.11 | 53.7 |
| 4.7 | -4.50 | -4.66 | -4.18 | 8.61 | 7.77 | 8.51 | 1.576 | 2.633 | 125.40 | 53.6 |
| 4.8 | -4.47 | -4.65 | -4.20 | 8.38 | 7.53 | 8.35 | 1.547 | 2.614 | 127.16 | 53.6 |
| 4.9 | -4.53 | -4.68 | -4.30 | 8.21 | 7.27 | 8.13 | 1.511 | 2.605 | 129.38 | 53.9 |
| 5.0 | -4.70 | -4.71 | -4.40 | 7.99 | 6.96 | 7.83 | 1.462 | 2.596 | 131.58 | 54.4 |
| 5.1 | -4.89 | -4.68 | -4.46 | 7.63 | 6.61 | 7.50 | 1.405 | 2.579 | 133.30 | 54.9 |
| 5.2 | -5.01 | -4.58 | -4.47 | 7.17 | 6.27 | 7.17 | 1.347 | 2.550 | 134.37 | 55.2 |
| 5.3 | -4.99 | -4.42 | -4.46 | 6.68 | 6.00 | 6.85 | 1.297 | 2.511 | 134.90 | 55.2 |
| 5.4 | -4.88 | -4.30 | -4.42 | 6.26 | 5.83 | 6.55 | 1.257 | 2.472 | 135.32 | 55.1 |
| 5.5 | -4.75 | -4.27 | -4.37 | 5.91 | 5.68 | 6.28 | 1.221 | 2.440 | 136.00 | 55.1 |
| 5.6 | -4.61 | -4.28 | -4.33 | 5.60 | 5.47 | 6.01 | 1.182 | 2.409 | 136.75 | 55.3 |
| 5.7 | -4.46 | -4.28 | -4.28 | 5.32 | 5.20 | 5.74 | 1.141 | 2.375 | 137.21 | 55.4 |
| 5.8 | -4.31 | -4.20 | -4.21 | 5.08 | 4.91 | 5.48 | 1.104 | 2.337 | 137.35 | 55.4 |
| 5.9 | -4.16 | -4.09 | -4.13 | 4.86 | 4.65 | 5.25 | 1.071 | 2.296 | 137.29 | 55.2 |
| 6.0 | -4.00 | -3.94 | -4.04 | 4.67 | 4.42 | 5.04 | 1.044 | 2.255 | 137.15 | 55.0 |
| 6.1 | -3.85 | -3.79 | -3.97 | 4.54 | 4.23 | 4.83 | 1.023 | 2.217 | 137.08 | 54.6 |
| 6.2 | -3.74 | -3.64 | -3.89 | 4.45 | 4.10 | 4.64 | 1.006 | 2.184 | 137.26 | 54.3 |
| 6.3 | -3.70 | -3.53 | -3.81 | 4.36 | 4.00 | 4.45 | 0.989 | 2.158 | 137.80 | 54.1 |
| 6.4 | -3.70 | -3.46 | -3.73 | 4.23 | 3.90 | 4.27 | 0.967 | 2.137 | 138.60 | 54.1 |
| 6.5 | -3.68 | -3.42 | -3.65 | 4.05 | 3.75 | 4.10 | 0.939 | 2.113 | 139.23 | 54.4 |
| 6.6 | -3.63 | -3.33 | -3.57 | 3.86 | 3.57 | 3.92 | 0.908 | 2.083 | 139.33 | 54.5 |
| 6.7 | -3.56 | -3.20 | -3.45 | 3.68 | 3.43 | 3.75 | 0.884 | 2.046 | 138.96 | 54.3 |
| 6.8 | -3.49 | -3.06 | -3.31 | 3.51 | 3.33 | 3.64 | 0.869 | 2.011 | 138.58 | 53.9 |
| 6.9 | -3.40 | -2.94 | -3.23 | 3.35 | 3.28 | 3.59 | 0.859 | 1.982 | 138.64 | 53.5 |
| 7.0 | -3.31 | -2.85 | -3.22 | 3.20 | 3.25 | 3.51 | 0.847 | 1.961 | 139.13 | 53.3 |
| 7.1 | -3.23 | -2.80 | -3.22 | 3.07 | 3.25 | 3.38 | 0.831 | 1.942 | 139.78 | 53.3 |
| 7.2 | -3.14 | -2.81 | -3.18 | 2.93 | 3.25 | 3.21 | 0.813 | 1.924 | 140.43 | 53.5 |
| 7.3 | -3.04 | -2.89 | -3.10 | 2.80 | 3.20 | 3.04 | 0.791 | 1.907 | 141.06 | 53.8 |
| 7.4 | -2.94 | -2.97 | -2.99 | 2.70 | 3.06 | 2.92 | 0.766 | 1.886 | 141.45 | 54.1 |
| 7.5 | -2.85 | -2.99 | -2.90 | 2.60 | 2.85 | 2.83 | 0.742 | 1.861 | 141.44 | 54.4 |
| 7.6 | -2.76 | -2.93 | -2.83 | 2.50 | 2.65 | 2.77 | 0.720 | 1.832 | 141.15 | 54.4 |
| 7.7 | -2.67 | -2.83 | -2.78 | 2.42 | 2.49 | 2.70 | 0.703 | 1.804 | 140.80 | 54.3 |
| 7.8 | -2.59 | -2.72 | -2.76 | 2.34 | 2.38 | 2.63 | 0.688 | 1.779 | 140.63 | 54.2 |
| 7.9 | -2.50 | -2.64 | -2.75 | 2.26 | 2.31 | 2.53 | 0.673 | 1.757 | 140.67 | 54.3 |
| 8.0 | -2.42 | -2.59 | -2.73 | 2.20 | 2.24 | 2.39 | 0.655 | 1.735 | 140.70 | 54.4 |
| 8.1 | -2.34 | -2.55 | -2.68 | 2.15 | 2.15 | 2.24 | 0.637 | 1.712 | 140.51 | 54.5 |
| 8.2 | -2.29 | -2.51 | -2.58 | 2.12 | 2.05 | 2.12 | 0.620 | 1.687 | 140.21 | 54.6 |
| 8.3 | -2.26 | -2.45 | -2.49 | 2.06 | 1.94 | 2.03 | 0.605 | 1.663 | 139.91 | 54.7 |
| 8.4 | -2.22 | -2.39 | -2.42 | 1.99 | 1.85 | 1.95 | 0.589 | 1.640 | 139.65 | 54.9 |
| 8.5 | -2.18 | -2.33 | -2.36 | 1.92 | 1.76 | 1.87 | 0.572 | 1.617 | 139.31 | 55.0 |
| 8.6 | -2.13 | -2.26 | -2.30 | 1.85 | 1.66 | 1.78 | 0.554 | 1.592 | 138.78 | 55.2 |
| 8.7 | -2.08 | -2.18 | -2.22 | 1.79 | 1.57 | 1.70 | 0.539 | 1.566 | 138.09 | 55.3 |
| 8.8 | -2.05 | -2.10 | -2.14 | 1.73 | 1.49 | 1.63 | 0.524 | 1.541 | 137.40 | 55.4 |
| 8.9 | -2.01 | -2.03 | -2.07 | 1.65 | 1.43 | 1.56 | 0.509 | 1.515 | 136.68 | 55.5 |
| 9.0 | -1.96 | -1.95 | -1.99 | 1.56 | 1.36 | 1.49 | 0.495 | 1.488 | 135.73 | 55.6 |
| 9.1 | -1.90 | -1.87 | -1.92 | 1.48 | 1.31 | 1.43 | 0.482 | 1.460 | 134.62 | 55.5 |
| 9.2 | -1.84 | -1.81 | -1.84 | 1.41 | 1.26 | 1.38 | 0.472 | 1.432 | 133.53 | 55.3 |
| 9.3 | -1.76 | -1.75 | -1.77 | 1.34 | 1.21 | 1.34 | 0.461 | 1.405 | 132.40 | 55.1 |
| 9.4 | -1.68 | -1.68 | -1.71 | 1.29 | 1.14 | 1.30 | 0.452 | 1.375 | 131.05 | 54.8 |
| 9.5 | -1.59 | -1.60 | -1.64 | 1.26 | 1.09 | 1.27 | 0.448 | 1.346 | 129.61 | 54.2 |
| 9.6 | -1.53 | -1.52 | -1.58 | 1.25 | 1.06 | 1.24 | 0.448 | 1.321 | 128.56 | 53.5 |
| 9.7 | -1.51 | -1.45 | -1.54 | 1.23 | 1.04 | 1.21 | 0.446 | 1.303 | 128.10 | 53.0 |
| 9.8 | -1.49 | -1.41 | -1.50 | 1.19 | 1.02 | 1.17 | 0.437 | 1.287 | 127.82 | 53.1 |
| 9.9 | -1.45 | -1.37 | -1.46 | 1.12 | 0.98 | 1.12 | 0.425 | 1.267 | 127.12 | 53.3 |
| 10.0 | -1.40 | -1.32 | -1.41 | 1.06 | 0.93 | 1.08 | 0.412 | 1.242 | 125.88 | 53.4 |
| 10.1 | -1.33 | -1.26 | -1.35 | 1.01 | 0.88 | 1.03 | 0.402 | 1.214 | 124.30 | 53.3 |
| 10.2 | -1.25 | -1.19 | -1.30 | 0.97 | 0.84 | 0.99 | 0.394 | 1.184 | 122.42 | 52.9 |
| 10.5 | -1.07 | -0.97 | -1.10 | 0.92 | 0.79 | 0.91 | 0.398 | 1.098 | 116.90 | 49.6 |
| 11.0 | -0.85 | -0.77 | -0.87 | 0.86 | 0.77 | 0.88 | 0.418 | 1.003 | 111.78 | 44.6 |
| 11.5 | -0.74 | -0.60 | -0.77 | 0.78 | 0.72 | 0.82 | 0.415 | 0.934 | 108.87 | 42.2 |
| 12.0 | -0.55 | -0.45 | -0.62 | 0.70 | 0.70 | 0.71 | 0.415 | 0.845 | 102.73 | 38.8 |
| 12.5 | -0.46 | -0.32 | -0.49 | 0.69 | 0.71 | 0.69 | 0.444 | 0.786 | 99.58 | 34.3 |
| 13.0 | -0.38 | -0.31 | -0.41 | 0.62 | 0.68 | 0.63 | 0.433 | 0.744 | 98.04 | 33.7 |
| 13.5 | -0.29 | -0.25 | -0.34 | 0.58 | 0.61 | 0.56 | 0.424 | 0.688 | 94.11 | 32.2 |
| 14.0 | -0.23 | -0.22 | -0.25 | 0.54 | 0.58 | 0.50 | 0.421 | 0.641 | 90.95 | 30.8 |
| 14.5 | -0.18 | -0.17 | -0.18 | 0.46 | 0.50 | 0.42 | 0.396 | 0.577 | 84.86 | 30.7 |
| 15.0 | -0.10 | -0.10 | -0.09 | 0.38 | 0.41 | 0.37 | 0.387 | 0.500 | 76.09 | 28.8 |
| 15.5 | -0.03 | -0.02 | -0.02 | 0.34 | 0.33 | 0.33 | 0.394 | 0.422 | 66.29 | 25.7 |
| 16.0 | 0.05 | 0.05 | 0.06 | 0.28 | 0.29 | 0.29 | 0.414 | 0.344 | 55.80 | 21.8 |
| 16.5 | 0.12 | 0.12 | 0.12 | 0.24 | 0.25 | 0.26 | 0.448 | 0.278 | 46.49 | 17.6 |
| 17.0 | 0.19 | 0.20 | 0.18 | 0.21 | 0.20 | 0.21 | 0.484 | 0.214 | 36.90 | 13.9 |
| 17.5 | 0.26 | 0.26 | 0.25 | 0.17 | 0.16 | 0.17 | 0.530 | 0.159 | 28.24 | 10.4 |
| 18.0 | 0.33 | 0.34 | 0.32 | 0.15 | 0.14 | 0.15 | 0.590 | 0.123 | 22.46 | 7.2 |
| 18.5 | 0.39 | 0.41 | 0.39 | 0.13 | 0.13 | 0.13 | 0.639 | 0.103 | 19.32 | 5.2 |
| 19.0 | 0.46 | 0.47 | 0.44 | 0.12 | 0.12 | 0.12 | 0.681 | 0.090 | 17.26 | 3.9 |
| 19.5 | 0.51 | 0.52 | 0.50 | 0.11 | 0.12 | 0.11 | 0.717 | 0.079 | 15.66 | 2.9 |
| 20.0 | 0.56 | 0.57 | 0.55 | 0.11 | 0.11 | 0.10 | 0.750 | 0.070 | 14.29 | 2.2 |
| 20.5 | 0.60 | 0.61 | 0.59 | 0.09 | 0.10 | 0.09 | 0.778 | 0.061 | 12.77 | 1.7 |

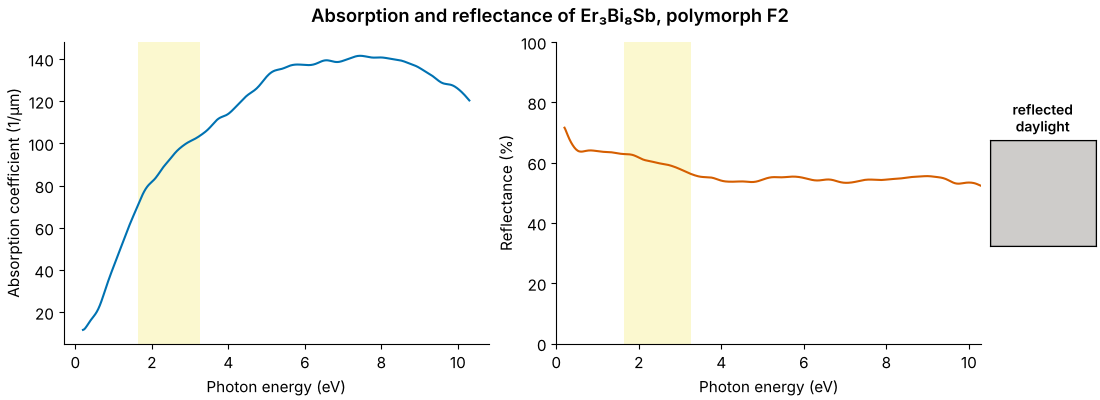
Ordering F2-1 (Cm). The absorption coefficient of the mean permittivity (left), and the reflectance face on as a mean over polarisations, smoothed by 0.05 eV (middle). Yellow marks the visible range. The square is the colour of reflected daylight.

Reflected daylight has the CIELAB coordinates L* 82, a* 0, b* 1, which is light grey.

#### Energy loss and films

A fast electron loses energy in proportion to −Im(1/ε), which peaks at a plasmon, where ε₁ passes through zero. A peak at which ε₁ stays far from zero comes from transitions between bands, and the main plasmon can lie above the range shown. Local fields, which are left out, move such peaks.

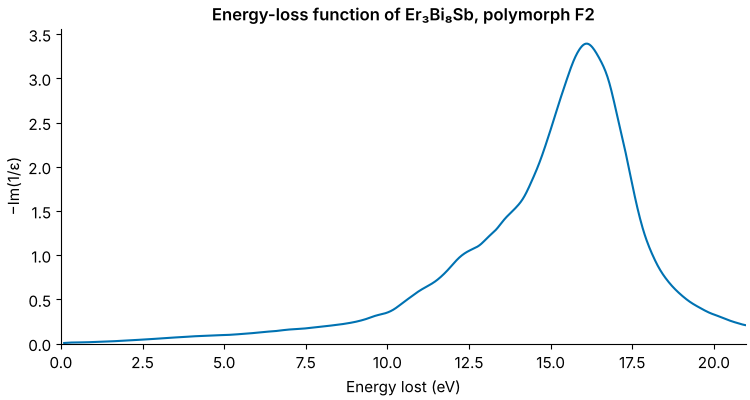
Ordering F2-1 (Cm). The loss function of the mean permittivity, as fast electrons would see it at small angles, smoothed by 0.1 eV.

| Peak (eV) | −Im(1/ε) | ε₁ there | ε₂ there |
| --- | --- | --- | --- |
| 16.10 | 3.39 | 0.07 | 0.28 |

A free-standing film of thickness d passes the share |(1 − r²) e^(iδ) / (1 − r² e^(2iδ))|² of the light, with r = (√ε − 1)/(√ε + 1) and δ = 2π √ε d/λ. The table gives it in %, for the mean permittivity.

| Wavelength (nm) | 5 nm | 20 nm | 50 nm |
| --- | --- | --- | --- |
| 193 | 51.1 | 7.3 | 0.1 |
| 248 | 42.4 | 5.8 | 0.1 |
| 355 | 39.7 | 6.6 | 0.3 |
| 405 | 38.7 | 6.6 | 0.3 |
| 486 | 35.6 | 6.0 | 0.4 |
| 589 | 34.2 | 6.1 | 0.5 |
| 656 | 32.8 | 5.8 | 0.6 |
| 1064 | 34.8 | 7.2 | 1.6 |
| 1550 | 41.7 | 9.7 | 2.8 |
| 2500 | 55.8 | 17.1 | 5.2 |

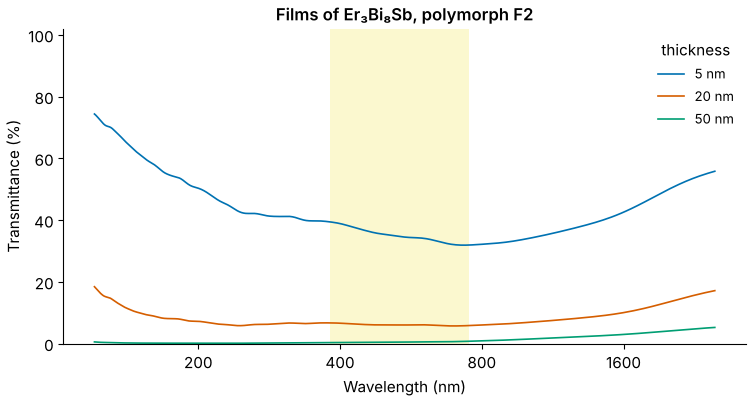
Ordering F2-1 (Cm). The transmittance of free-standing films of fine grains. Yellow marks the visible range.

#### Error bars

Each value was found again on each mesh alone. Its error bar is their standard deviation. The meshes are close to each other, and all have the same count along a₃, so that covers only part of the sampling's error, and not the smearing, the functional or the assumed damping. Every mesh has the carriers' plasma energies, whose own error is left out.

|  | Value | 5×2×2 | 6×3×2 | 7×3×2 | ± |
| --- | --- | --- | --- | --- | --- |
| Plasma edge along y, where ε₁ first rises through zero (eV) | 0.16 | 0.17 | 0.16 | 0.15 | 0.01 |
| Plasma edge along z, where ε₁ first rises through zero (eV) | 0.27 | 0.37 | 0.24 | 0.25 | 0.07 |
| Reflectance at 193 nm (%) | 54.2 | 53.4 | 54.2 | 55.0 | 0.8 |
| Reflectance at 450 nm (%) | 59.1 | 59.0 | 59.3 | 59.2 | 0.2 |
| Reflectance at 589 nm (%) | 61.0 | 60.9 | 61.2 | 60.9 | 0.2 |
| Reflectance at 1550 nm (%) | 64.1 | 63.5 | 64.5 | 64.3 | 0.5 |

### Ordering F2-169 (P1)

#### Set-up

The cell has 48 atoms, and these vectors in Å, which fix the axes x, y and z and all fractional coordinates: a₁ = (8.4645, 0.0010, -0.0011); a₂ = (-4.2308, 10.3541, -0.0234); a₃ = (-2.1191, -2.4126, 16.7682). The 4f electrons of Er are kept in the core, so their levels, moments and transitions are left out. The ground state is that of r²SCAN+rVV10 in VASP, at 600 eV on a 5×4×2 mesh, with 712 valence electrons.

```
       N       E                     dE             d eps       ncg     rms          rms(c)
DAV:   1    -0.238134424014E+04   -0.23813E+04   -0.18567E+01 27568   0.254E+01    0.469E+00
DAV:   2    -0.238049333975E+04    0.85090E+00   -0.10496E+01 28576   0.203E+01    0.361E+00
DAV:   3    -0.237979443190E+04    0.69891E+00   -0.20786E+00 28704   0.113E+01    0.183E+00
DAV:   4    -0.237988040005E+04   -0.85968E-01   -0.12110E+00 30872   0.556E+00    0.140E+00
DAV:   5    -0.237989973403E+04   -0.19334E-01   -0.24841E-01 31016   0.373E+00    0.123E+00
DAV:   6    -0.237990714096E+04   -0.74069E-02   -0.57982E-02 33472   0.141E+00    0.681E-01
DAV:   7    -0.237990772998E+04   -0.58902E-03   -0.25801E-02 32112   0.952E-01    0.263E-01
DAV:   8    -0.237990814860E+04   -0.41862E-03   -0.70744E-03 30416   0.512E-01    0.856E-02
DAV:   9    -0.237990834404E+04   -0.19544E-03   -0.22001E-03 32800   0.215E-01    0.857E-02
DAV:  10    -0.237990833337E+04    0.10675E-04   -0.33345E-04 23576   0.108E-01    0.499E-02
DAV:  11    -0.237990831201E+04    0.21354E-04   -0.19110E-04 19032   0.844E-02    0.164E-02
DAV:  12    -0.237990831030E+04    0.17141E-05   -0.83174E-05 15176   0.671E-02
   1 F= -.23799083E+04 E0= -.23798761E+04  d E =-.644804E-01
```

Its density was then held while many empty bands were found on other meshes. ε₂ is the sum of the squared dipoles of all the vertical transitions at each energy, broadened by Gaussians of 0.2 eV, and ε₁ follows from it by the Kramers–Kronig relation. This treats electrons and holes as independent, so it has no excitons, no local fields and no transitions that need a phonon. These are the optical run's main settings.

```
ENCUT = 600
NBANDS = 758
ISMEAR = 0
SIGMA = 0.2
METAGGA = R2SCAN
LUSE_VDW = True
BPARAM = 11.95
CPARAM = 0.0093
ICHARG = 11
LOPTICS = True
OMEGAMAX = 120
NEDOS = 12001
CSHIFT = 0.01
```

#### Convergence

Bands cross the Fermi level, so there is no gap, and the free electrons screen light with a plasma energy ωp, which their velocities at the Fermi level set. The run has no spin. Magnetic order or a larger cell, which it doesn't allow, could open a gap. A run is complete up to its top band's lowest level, measured from the Fermi level, and VASP rounds the number of bands up to suit its processors.

On the 2×2×2 mesh VASP gives this tensor of ωp², in eV²:

```
 plasma frequency squared (from intraband transitions)
       0.000      -0.000       0.000
      -0.000       0.000      -0.000
       0.000      -0.000       0.000
```

On the 3×2×2 mesh VASP gives this tensor of ωp², in eV²:

```
 plasma frequency squared (from intraband transitions)
       1.940       0.263      -0.165
       0.263       1.305      -0.084
      -0.165      -0.084       0.475
```

On the 3×3×2 mesh VASP gives this tensor of ωp², in eV²:

```
 plasma frequency squared (from intraband transitions)
       5.022      -0.108      -0.050
      -0.108       2.148       0.117
      -0.050       0.117       0.694
```

| Mesh | Distinct points | Bands | Complete to (eV) | ωp² along x (eV²) | Along y | Along z |
| --- | --- | --- | --- | --- | --- | --- |
| 2×2×2 | 8 | 768 | 20.48 | 0.00 | 0.00 | 0.00 |
| 3×2×2 | 8 | 768 | 20.6 | 1.94 | 1.30 | 0.47 |
| 3×3×2 | 10 | 768 | 20.63 | 5.02 | 2.15 | 0.69 |

A metal's sums are rough, so the meshes are averaged. Symmetry cancels the velocity at every point of the 2×2×2 mesh, so its ωp² is left out of the mean, and it takes the others'. The free electrons add −ωp² / (ω (ω + iγ)) to the tensor, with an assumed damping γ of 0.1 eV. VASP's mean ωp² is 1.931 eV², whose root is 1.39 eV.

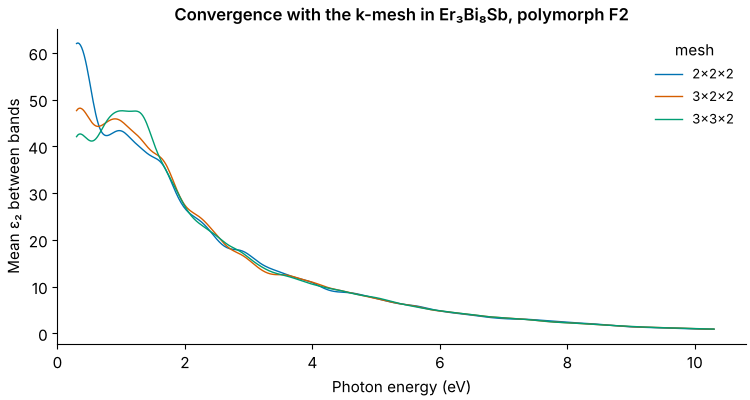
Ordering F2-169 (P1). The mean ε₂ of transitions between bands on each k-mesh, as calculated, with no shift and no further smoothing.

#### The spectrum

 These are rows of VASP's imaginary part, every 0.1 eV and then every 0.5, on the 3×3×2 mesh, which has only the transitions between bands.

```
  frequency dependent IMAGINARY DIELECTRIC FUNCTION (independent particle, no local field effects) density-density
     E(ev)      X         Y         Z
    0.100000   24.656625   21.271607   19.827637
    0.200000   41.202523   35.728108   32.202699
    0.300000   48.294853   41.743042   36.216119
    0.400000   48.816562   42.131723   36.252466
    0.500000   46.321244   41.771870   35.693919
    0.600000   45.610786   43.259524   35.846719
    0.700000   49.095215   44.734541   37.308433
    0.800000   54.007170   43.950311   39.860652
    0.900000   57.253859   41.732978   42.653994
    1.000000   58.183504   40.419291   44.225632
    1.100000   56.900097   41.115982   44.526048
    1.200000   53.603922   43.034492   45.986103
    1.300000   48.831852   43.917864   48.750439
    1.400000   43.561808   41.755996   49.372127
    1.500000   39.019050   37.571036   46.790962
    1.600000   35.970058   34.113489   42.968786
    1.700000   34.146390   32.225499   38.625731
    1.800000   32.427631   30.885332   33.937812
    1.900000   29.938905   29.035536   30.127198
    2.000000   27.071943   26.485993   27.875841
    2.100000   24.787420   23.897967   26.750422
    2.200000   23.366081   21.898020   26.089751
    2.300000   22.394639   20.533087   25.385769
    2.400000   21.419752   19.702281   24.352918
    2.500000   20.241932   19.259980   22.937600
    2.600000   18.851451   18.859978   21.412236
    2.700000   17.547696   18.353630   20.328734
    2.800000   16.666407   17.772736   19.646670
    2.900000   16.049535   16.943832   18.699139
    3.000000   15.352278   15.795797   17.432510
    3.100000   14.527318   14.618908   16.316564
    3.200000   13.706151   13.703634   15.362952
    3.300000   13.072254   13.118815   14.353291
    3.400000   12.757260   12.784563   13.376210
    3.500000   12.635134   12.513395   12.635943
    3.600000   12.419717   12.179724   12.154034
    3.700000   11.942007   11.834668   11.774767
    3.800000   11.265011   11.516194   11.372804
    3.900000   10.601050   11.192847   10.962997
    4.000000   10.084875   10.877522   10.570451
    4.100000    9.683351   10.570715   10.181034
    4.200000    9.313909   10.257629    9.852469
    4.300000    8.941953    9.965226    9.677986
    4.400000    8.560784    9.664216    9.597673
    4.500000    8.191110    9.303611    9.411273
    4.600000    7.881322    8.928449    9.065378
    4.700000    7.648835    8.577592    8.723480
    4.800000    7.483829    8.232660    8.502751
    4.900000    7.322315    7.929738    8.345670
    5.000000    7.054086    7.718717    8.126207
    5.100000    6.681825    7.565988    7.746874
    5.200000    6.330710    7.399195    7.203641
    5.300000    6.084719    7.164847    6.609157
    5.400000    5.904792    6.862998    6.105471
    5.500000    5.699586    6.552672    5.741634
    5.600000    5.437955    6.273749    5.471990
    5.700000    5.144959    6.003427    5.256414
    5.800000    4.864408    5.722110    5.087539
    5.900000    4.655528    5.456289    4.944335
    6.000000    4.528901    5.211580    4.799884
    6.100000    4.420867    4.946613    4.642916
    6.200000    4.296033    4.670436    4.479639
    6.300000    4.176431    4.447731    4.331734
    6.400000    4.054527    4.289843    4.190109
    6.500000    3.889866    4.153879    4.013689
    6.600000    3.684734    4.007517    3.806570
    6.700000    3.498646    3.847012    3.617492
    6.800000    3.388299    3.699900    3.460979
    6.900000    3.347250    3.588460    3.316960
    7.000000    3.311866    3.483651    3.177336
    7.100000    3.248813    3.350142    3.039937
    7.200000    3.186513    3.214628    2.904785
    7.300000    3.125045    3.119269    2.792392
    7.400000    3.008567    3.036611    2.714239
    7.500000    2.820556    2.924795    2.645823
    7.600000    2.604110    2.805343    2.558929
    7.700000    2.405818    2.710263    2.451143
    7.800000    2.266638    2.630713    2.335928
    7.900000    2.199977    2.551222    2.232062
    8.000000    2.166783    2.469285    2.157231
    8.100000    2.120317    2.373160    2.109725
    8.200000    2.048717    2.253006    2.067775
    8.300000    1.957149    2.118462    2.014284
    8.400000    1.851117    1.989457    1.955453
    8.500000    1.745049    1.882311    1.902157
    8.600000    1.657724    1.794635    1.847883
    8.700000    1.587757    1.714420    1.780419
    8.800000    1.517191    1.640304    1.699266
    8.900000    1.442418    1.573565    1.611647
    9.000000    1.374672    1.510047    1.523497
    9.100000    1.319384    1.450087    1.441858
    9.200000    1.271758    1.396575    1.373239
    9.300000    1.222905    1.343823    1.318509
    9.400000    1.172112    1.287790    1.275847
    9.500000    1.131159    1.240552    1.241335
    9.600000    1.100711    1.213785    1.207747
    9.700000    1.065419    1.197000    1.168942
    9.800000    1.021474    1.169356    1.126775
    9.900000    0.977543    1.121956    1.089982
   10.000000    0.934688    1.063733    1.061197
   10.100000    0.891422    1.014572    1.032184
   10.200000    0.853524    0.988504    0.997580
   10.300000    0.825811    0.975544    0.962118
   10.500000    0.798446    0.916387    0.916612
   11.000000    0.712284    0.827221    0.836131
   11.500000    0.733398    0.857687    0.805423
   12.000000    0.696903    0.714427    0.719996
   12.500000    0.720959    0.678614    0.695296
   13.000000    0.661358    0.618526    0.634930
   13.500000    0.633260    0.584472    0.580887
   14.000000    0.568986    0.495239    0.537177
   14.500000    0.510638    0.417342    0.462609
   15.000000    0.411220    0.372488    0.377228
   15.500000    0.313285    0.312497    0.324079
   16.000000    0.280898    0.286135    0.278951
   16.500000    0.250111    0.265766    0.237263
   17.000000    0.202402    0.222192    0.211839
   17.500000    0.165618    0.177731    0.172488
   18.000000    0.143420    0.154473    0.143031
   18.500000    0.127271    0.130806    0.128163
   19.000000    0.119522    0.116307    0.121473
   19.500000    0.114594    0.107075    0.113779
   20.000000    0.105880    0.098809    0.104174
```

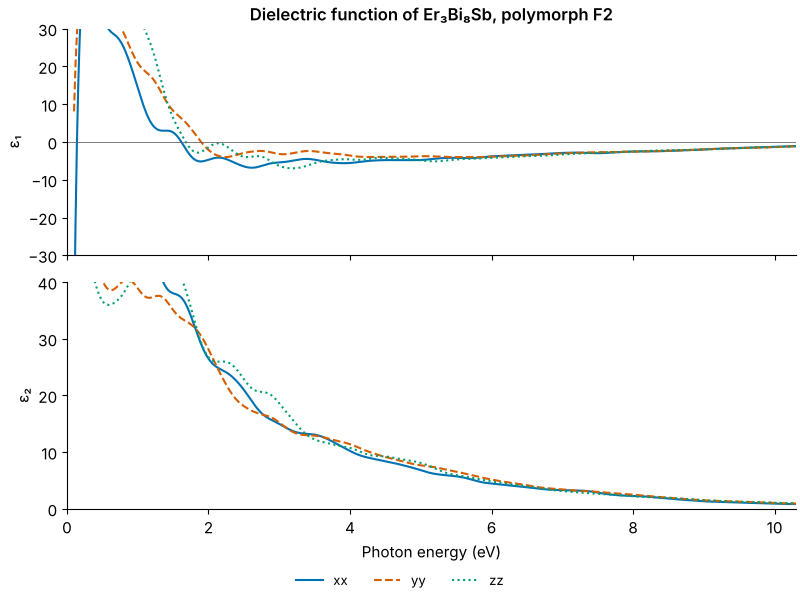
Ordering F2-169 (P1). The real (top) and imaginary (bottom) diagonal parts of the dielectric tensor from independent transitions in r²SCAN+rVV10, with the free electrons' term. It is drawn from 0.1 eV, with the scales cut.

The table gives the tensor that results, in the axes above, each value as a mean over 0.02 eV. The complex index is n + ik = √ε, the absorption coefficient is α = 4πk/λ, and the reflectance face on is |(√ε − 1)/(√ε + 1)|². In the table n, k and α are those of the mean of the tensor's diagonal, and R is the mean over its three principal polarisations.

| Energy (eV) | ε₁ xx | ε₁ yy | ε₁ zz | ε₂ xx | ε₂ yy | ε₂ zz | n | k | α (1/µm) | R (%) |
| --- | --- | --- | --- | --- | --- | --- | --- | --- | --- | --- |
| 0.2 | 36.25 | 39.92 | 65.58 | 86.35 | 59.44 | 47.21 | 7.971 | 4.036 | 8.18 | 67.4 |
| 0.3 | 51.45 | 40.68 | 53.98 | 76.36 | 49.79 | 44.86 | 7.864 | 3.624 | 11.02 | 65.5 |
| 0.4 | 44.80 | 37.35 | 46.75 | 74.99 | 44.27 | 39.86 | 7.457 | 3.556 | 14.42 | 64.3 |
| 0.5 | 34.59 | 34.98 | 43.90 | 68.75 | 40.34 | 36.68 | 7.050 | 3.446 | 17.47 | 63.1 |
| 0.6 | 29.59 | 33.77 | 42.30 | 60.90 | 38.62 | 35.99 | 6.801 | 3.321 | 20.20 | 62.2 |
| 0.7 | 27.95 | 32.14 | 40.66 | 57.08 | 39.09 | 36.64 | 6.677 | 3.315 | 23.52 | 61.9 |
| 0.8 | 25.11 | 28.91 | 38.96 | 56.53 | 40.24 | 38.06 | 6.542 | 3.435 | 27.85 | 62.0 |
| 0.9 | 20.28 | 24.62 | 36.90 | 56.29 | 40.30 | 40.38 | 6.342 | 3.599 | 32.83 | 62.2 |
| 1.0 | 14.36 | 20.94 | 33.77 | 54.85 | 38.92 | 43.13 | 6.088 | 3.748 | 37.98 | 62.3 |
| 1.1 | 8.66 | 18.77 | 29.77 | 51.45 | 37.49 | 45.58 | 5.822 | 3.851 | 42.93 | 62.3 |
| 1.2 | 4.75 | 17.04 | 24.93 | 46.67 | 37.29 | 47.90 | 5.577 | 3.941 | 47.93 | 62.3 |
| 1.3 | 3.14 | 14.25 | 18.45 | 42.07 | 37.58 | 49.24 | 5.317 | 4.040 | 53.23 | 62.4 |
| 1.4 | 2.99 | 10.84 | 11.53 | 39.09 | 36.77 | 47.89 | 5.028 | 4.102 | 58.21 | 62.2 |
| 1.5 | 2.53 | 8.29 | 6.34 | 38.03 | 35.08 | 44.65 | 4.764 | 4.120 | 62.64 | 62.0 |
| 1.6 | 0.49 | 6.57 | 2.61 | 37.45 | 33.75 | 41.35 | 4.521 | 4.149 | 67.29 | 62.0 |
| 1.7 | -2.47 | 4.71 | -0.62 | 35.59 | 32.96 | 37.73 | 4.241 | 4.177 | 71.97 | 62.2 |
| 1.8 | -4.60 | 2.38 | -2.60 | 32.32 | 32.02 | 33.31 | 3.936 | 4.135 | 75.44 | 62.1 |
| 1.9 | -5.15 | -0.09 | -2.59 | 28.93 | 30.41 | 29.22 | 3.676 | 4.015 | 77.33 | 61.4 |
| 2.0 | -4.70 | -2.12 | -1.40 | 26.48 | 28.12 | 26.74 | 3.501 | 3.873 | 78.50 | 60.3 |
| 2.1 | -4.20 | -3.38 | -0.45 | 25.15 | 25.54 | 25.97 | 3.393 | 3.766 | 80.16 | 59.5 |
| 2.2 | -4.25 | -3.93 | -0.61 | 24.43 | 23.05 | 25.98 | 3.296 | 3.714 | 82.82 | 59.2 |
| 2.3 | -4.91 | -3.89 | -1.75 | 23.66 | 20.85 | 25.68 | 3.174 | 3.686 | 85.93 | 59.1 |
| 2.4 | -5.75 | -3.42 | -3.12 | 22.50 | 19.19 | 24.56 | 3.030 | 3.644 | 88.64 | 58.9 |
| 2.5 | -6.47 | -2.92 | -3.92 | 20.99 | 18.11 | 22.88 | 2.889 | 3.575 | 90.59 | 58.5 |
| 2.6 | -6.82 | -2.59 | -3.94 | 19.23 | 17.37 | 21.38 | 2.773 | 3.484 | 91.82 | 57.9 |
| 2.7 | -6.61 | -2.40 | -3.75 | 17.53 | 16.84 | 20.71 | 2.702 | 3.398 | 93.00 | 57.3 |
| 2.8 | -6.04 | -2.45 | -4.21 | 16.34 | 16.49 | 20.53 | 2.651 | 3.355 | 95.23 | 56.9 |
| 2.9 | -5.61 | -2.81 | -5.34 | 15.61 | 16.04 | 19.92 | 2.570 | 3.345 | 98.32 | 57.0 |
| 3.0 | -5.42 | -3.19 | -6.33 | 14.97 | 15.23 | 18.60 | 2.453 | 3.316 | 100.84 | 57.1 |
| 3.1 | -5.23 | -3.22 | -6.84 | 14.27 | 14.26 | 17.06 | 2.338 | 3.250 | 102.12 | 56.7 |
| 3.2 | -4.92 | -2.93 | -6.98 | 13.67 | 13.51 | 15.53 | 2.250 | 3.163 | 102.60 | 56.1 |
| 3.3 | -4.60 | -2.58 | -6.76 | 13.34 | 13.10 | 14.09 | 2.196 | 3.077 | 102.91 | 55.3 |
| 3.4 | -4.50 | -2.39 | -6.22 | 13.22 | 12.97 | 12.95 | 2.167 | 3.011 | 103.76 | 54.7 |
| 3.5 | -4.69 | -2.48 | -5.60 | 13.08 | 12.91 | 12.23 | 2.142 | 2.974 | 105.49 | 54.3 |
| 3.6 | -5.04 | -2.73 | -5.12 | 12.74 | 12.70 | 11.82 | 2.103 | 2.953 | 107.76 | 54.3 |
| 3.7 | -5.36 | -2.95 | -4.87 | 12.19 | 12.36 | 11.52 | 2.050 | 2.932 | 109.96 | 54.3 |
| 3.8 | -5.55 | -3.12 | -4.70 | 11.54 | 12.04 | 11.21 | 1.996 | 2.905 | 111.88 | 54.2 |
| 3.9 | -5.62 | -3.32 | -4.58 | 10.87 | 11.75 | 10.96 | 1.944 | 2.879 | 113.80 | 54.2 |
| 4.0 | -5.57 | -3.60 | -4.62 | 10.20 | 11.39 | 10.73 | 1.886 | 2.856 | 115.77 | 54.4 |
| 4.1 | -5.37 | -3.84 | -4.73 | 9.61 | 10.91 | 10.31 | 1.821 | 2.822 | 117.28 | 54.4 |
| 4.2 | -5.13 | -3.96 | -4.66 | 9.19 | 10.38 | 9.78 | 1.764 | 2.774 | 118.08 | 54.1 |
| 4.3 | -4.96 | -3.97 | -4.39 | 8.89 | 9.90 | 9.42 | 1.726 | 2.724 | 118.72 | 53.6 |
| 4.4 | -4.85 | -3.96 | -4.20 | 8.63 | 9.50 | 9.31 | 1.701 | 2.689 | 119.93 | 53.2 |
| 4.5 | -4.80 | -3.94 | -4.23 | 8.38 | 9.14 | 9.23 | 1.671 | 2.668 | 121.69 | 53.2 |
| 4.6 | -4.79 | -3.93 | -4.35 | 8.12 | 8.81 | 9.04 | 1.633 | 2.650 | 123.56 | 53.3 |
| 4.7 | -4.81 | -3.93 | -4.42 | 7.83 | 8.50 | 8.79 | 1.592 | 2.630 | 125.30 | 53.4 |
| 4.8 | -4.81 | -3.92 | -4.49 | 7.51 | 8.18 | 8.58 | 1.550 | 2.609 | 126.95 | 53.5 |
| 4.9 | -4.81 | -3.85 | -4.64 | 7.18 | 7.87 | 8.37 | 1.508 | 2.589 | 128.60 | 53.7 |
| 5.0 | -4.77 | -3.77 | -4.86 | 6.80 | 7.66 | 8.08 | 1.462 | 2.570 | 130.24 | 53.9 |
| 5.1 | -4.64 | -3.77 | -5.06 | 6.42 | 7.51 | 7.65 | 1.413 | 2.547 | 131.65 | 54.2 |
| 5.2 | -4.44 | -3.85 | -5.14 | 6.15 | 7.33 | 7.12 | 1.363 | 2.517 | 132.67 | 54.3 |
| 5.3 | -4.28 | -3.94 | -5.04 | 5.99 | 7.07 | 6.59 | 1.319 | 2.482 | 133.33 | 54.3 |
| 5.4 | -4.20 | -3.97 | -4.84 | 5.86 | 6.79 | 6.19 | 1.284 | 2.446 | 133.89 | 54.2 |
| 5.5 | -4.20 | -3.99 | -4.64 | 5.72 | 6.53 | 5.93 | 1.253 | 2.418 | 134.80 | 54.2 |
| 5.6 | -4.25 | -4.03 | -4.51 | 5.51 | 6.27 | 5.73 | 1.218 | 2.397 | 136.06 | 54.4 |
| 5.7 | -4.27 | -4.05 | -4.45 | 5.21 | 5.97 | 5.53 | 1.173 | 2.373 | 137.11 | 54.7 |
| 5.8 | -4.18 | -4.02 | -4.39 | 4.86 | 5.68 | 5.28 | 1.128 | 2.338 | 137.45 | 54.9 |
| 5.9 | -3.99 | -3.96 | -4.29 | 4.60 | 5.40 | 5.03 | 1.092 | 2.296 | 137.30 | 54.8 |
| 6.0 | -3.82 | -3.89 | -4.18 | 4.45 | 5.16 | 4.83 | 1.065 | 2.258 | 137.31 | 54.5 |
| 6.1 | -3.71 | -3.82 | -4.09 | 4.32 | 4.92 | 4.65 | 1.040 | 2.226 | 137.61 | 54.4 |
| 6.2 | -3.62 | -3.73 | -4.02 | 4.17 | 4.72 | 4.46 | 1.014 | 2.194 | 137.87 | 54.3 |
| 6.3 | -3.51 | -3.66 | -3.92 | 4.03 | 4.54 | 4.27 | 0.990 | 2.163 | 138.10 | 54.2 |
| 6.4 | -3.43 | -3.62 | -3.83 | 3.92 | 4.36 | 4.11 | 0.967 | 2.135 | 138.51 | 54.1 |
| 6.5 | -3.37 | -3.57 | -3.76 | 3.79 | 4.15 | 3.96 | 0.940 | 2.110 | 138.98 | 54.2 |
| 6.6 | -3.30 | -3.48 | -3.71 | 3.65 | 3.92 | 3.80 | 0.911 | 2.080 | 139.14 | 54.3 |
| 6.7 | -3.20 | -3.34 | -3.65 | 3.50 | 3.73 | 3.61 | 0.884 | 2.044 | 138.80 | 54.2 |
| 6.8 | -3.08 | -3.21 | -3.55 | 3.39 | 3.60 | 3.42 | 0.865 | 2.007 | 138.29 | 53.9 |
| 6.9 | -2.97 | -3.10 | -3.43 | 3.33 | 3.51 | 3.25 | 0.852 | 1.974 | 138.03 | 53.5 |
| 7.0 | -2.90 | -3.04 | -3.31 | 3.28 | 3.41 | 3.12 | 0.840 | 1.946 | 138.05 | 53.2 |
| 7.1 | -2.84 | -2.97 | -3.20 | 3.24 | 3.29 | 3.01 | 0.828 | 1.921 | 138.21 | 52.9 |
| 7.2 | -2.82 | -2.88 | -3.10 | 3.22 | 3.19 | 2.90 | 0.817 | 1.898 | 138.52 | 52.7 |
| 7.3 | -2.87 | -2.80 | -3.00 | 3.18 | 3.12 | 2.80 | 0.805 | 1.881 | 139.19 | 52.7 |
| 7.4 | -2.95 | -2.76 | -2.90 | 3.05 | 3.06 | 2.72 | 0.788 | 1.868 | 140.13 | 52.9 |
| 7.5 | -2.98 | -2.74 | -2.82 | 2.85 | 2.98 | 2.65 | 0.763 | 1.852 | 140.79 | 53.4 |
| 7.6 | -2.92 | -2.71 | -2.77 | 2.64 | 2.86 | 2.58 | 0.737 | 1.829 | 140.86 | 53.7 |
| 7.7 | -2.81 | -2.66 | -2.72 | 2.48 | 2.76 | 2.50 | 0.716 | 1.801 | 140.58 | 53.8 |
| 7.8 | -2.70 | -2.62 | -2.67 | 2.37 | 2.67 | 2.40 | 0.699 | 1.775 | 140.34 | 53.8 |
| 7.9 | -2.60 | -2.60 | -2.61 | 2.30 | 2.59 | 2.29 | 0.683 | 1.751 | 140.23 | 53.7 |
| 8.0 | -2.53 | -2.58 | -2.53 | 2.25 | 2.48 | 2.20 | 0.668 | 1.729 | 140.22 | 53.7 |
| 8.1 | -2.50 | -2.55 | -2.44 | 2.21 | 2.36 | 2.12 | 0.652 | 1.709 | 140.30 | 53.9 |
| 8.2 | -2.49 | -2.49 | -2.36 | 2.13 | 2.24 | 2.06 | 0.635 | 1.688 | 140.32 | 54.0 |
| 8.3 | -2.48 | -2.43 | -2.29 | 2.02 | 2.14 | 2.02 | 0.617 | 1.667 | 140.27 | 54.2 |
| 8.4 | -2.44 | -2.38 | -2.25 | 1.90 | 2.04 | 1.98 | 0.599 | 1.647 | 140.22 | 54.5 |
| 8.5 | -2.38 | -2.32 | -2.22 | 1.78 | 1.95 | 1.92 | 0.579 | 1.626 | 140.05 | 54.9 |
| 8.6 | -2.31 | -2.27 | -2.19 | 1.68 | 1.85 | 1.85 | 0.559 | 1.603 | 139.71 | 55.3 |
| 8.7 | -2.24 | -2.21 | -2.16 | 1.59 | 1.76 | 1.76 | 0.539 | 1.579 | 139.24 | 55.7 |
| 8.8 | -2.17 | -2.14 | -2.12 | 1.49 | 1.66 | 1.67 | 0.517 | 1.552 | 138.46 | 56.2 |
| 8.9 | -2.08 | -2.06 | -2.06 | 1.39 | 1.56 | 1.58 | 0.496 | 1.521 | 137.17 | 56.4 |
| 9.0 | -1.98 | -1.97 | -1.98 | 1.31 | 1.48 | 1.50 | 0.482 | 1.486 | 135.56 | 56.3 |
| 9.1 | -1.88 | -1.87 | -1.91 | 1.26 | 1.43 | 1.43 | 0.472 | 1.453 | 134.04 | 55.9 |
| 9.2 | -1.80 | -1.80 | -1.84 | 1.22 | 1.39 | 1.37 | 0.466 | 1.424 | 132.80 | 55.5 |
| 9.3 | -1.73 | -1.73 | -1.77 | 1.18 | 1.35 | 1.31 | 0.458 | 1.398 | 131.74 | 55.1 |
| 9.4 | -1.67 | -1.67 | -1.69 | 1.14 | 1.31 | 1.26 | 0.451 | 1.371 | 130.65 | 54.8 |
| 9.5 | -1.60 | -1.62 | -1.62 | 1.09 | 1.27 | 1.23 | 0.445 | 1.346 | 129.56 | 54.4 |
| 9.6 | -1.53 | -1.57 | -1.56 | 1.05 | 1.23 | 1.21 | 0.440 | 1.321 | 128.58 | 54.0 |
| 9.7 | -1.47 | -1.52 | -1.51 | 1.01 | 1.19 | 1.17 | 0.433 | 1.300 | 127.78 | 53.8 |
| 9.8 | -1.41 | -1.49 | -1.47 | 0.98 | 1.15 | 1.13 | 0.425 | 1.279 | 127.00 | 53.7 |
| 9.9 | -1.36 | -1.44 | -1.41 | 0.94 | 1.08 | 1.08 | 0.413 | 1.255 | 125.92 | 53.8 |
| 10.0 | -1.30 | -1.38 | -1.36 | 0.90 | 1.01 | 1.05 | 0.402 | 1.227 | 124.35 | 53.7 |
| 10.1 | -1.22 | -1.29 | -1.30 | 0.86 | 0.96 | 1.01 | 0.395 | 1.196 | 122.39 | 53.2 |
| 10.2 | -1.15 | -1.21 | -1.24 | 0.84 | 0.94 | 0.97 | 0.393 | 1.164 | 120.35 | 52.3 |
| 10.5 | -0.98 | -1.05 | -1.07 | 0.80 | 0.90 | 0.93 | 0.402 | 1.093 | 116.31 | 49.2 |
| 11.0 | -0.77 | -0.78 | -0.86 | 0.74 | 0.86 | 0.84 | 0.411 | 0.986 | 109.92 | 44.6 |
| 11.5 | -0.54 | -0.70 | -0.71 | 0.72 | 0.85 | 0.80 | 0.432 | 0.915 | 106.70 | 40.2 |
| 12.0 | -0.43 | -0.61 | -0.57 | 0.74 | 0.72 | 0.72 | 0.429 | 0.848 | 103.09 | 37.8 |
| 12.5 | -0.34 | -0.44 | -0.49 | 0.73 | 0.67 | 0.69 | 0.443 | 0.787 | 99.66 | 34.5 |
| 13.0 | -0.31 | -0.37 | -0.40 | 0.69 | 0.63 | 0.63 | 0.438 | 0.742 | 97.82 | 33.2 |
| 13.5 | -0.27 | -0.31 | -0.31 | 0.63 | 0.58 | 0.58 | 0.431 | 0.694 | 94.97 | 31.9 |
| 14.0 | -0.25 | -0.24 | -0.24 | 0.57 | 0.49 | 0.54 | 0.416 | 0.644 | 91.38 | 31.3 |
| 14.5 | -0.17 | -0.15 | -0.21 | 0.48 | 0.41 | 0.46 | 0.393 | 0.573 | 84.21 | 30.7 |
| 15.0 | -0.11 | -0.08 | -0.12 | 0.42 | 0.38 | 0.37 | 0.386 | 0.505 | 76.75 | 29.1 |
| 15.5 | -0.04 | 0.01 | -0.04 | 0.33 | 0.32 | 0.33 | 0.390 | 0.416 | 65.40 | 25.9 |
| 16.0 | 0.04 | 0.08 | 0.04 | 0.27 | 0.29 | 0.28 | 0.413 | 0.339 | 55.02 | 21.8 |
| 16.5 | 0.12 | 0.14 | 0.11 | 0.25 | 0.25 | 0.24 | 0.449 | 0.275 | 45.96 | 17.5 |
| 17.0 | 0.18 | 0.20 | 0.18 | 0.21 | 0.23 | 0.21 | 0.486 | 0.222 | 38.19 | 13.9 |
| 17.5 | 0.26 | 0.26 | 0.24 | 0.16 | 0.18 | 0.17 | 0.528 | 0.162 | 28.66 | 10.6 |
| 18.0 | 0.33 | 0.32 | 0.31 | 0.14 | 0.15 | 0.14 | 0.582 | 0.124 | 22.57 | 7.5 |
| 18.5 | 0.40 | 0.40 | 0.38 | 0.13 | 0.13 | 0.13 | 0.633 | 0.102 | 19.05 | 5.4 |
| 19.0 | 0.46 | 0.45 | 0.44 | 0.12 | 0.12 | 0.12 | 0.677 | 0.088 | 17.03 | 4.0 |
| 19.5 | 0.51 | 0.50 | 0.49 | 0.12 | 0.11 | 0.11 | 0.712 | 0.079 | 15.63 | 3.0 |
| 20.0 | 0.55 | 0.55 | 0.54 | 0.11 | 0.10 | 0.10 | 0.742 | 0.070 | 14.25 | 2.4 |

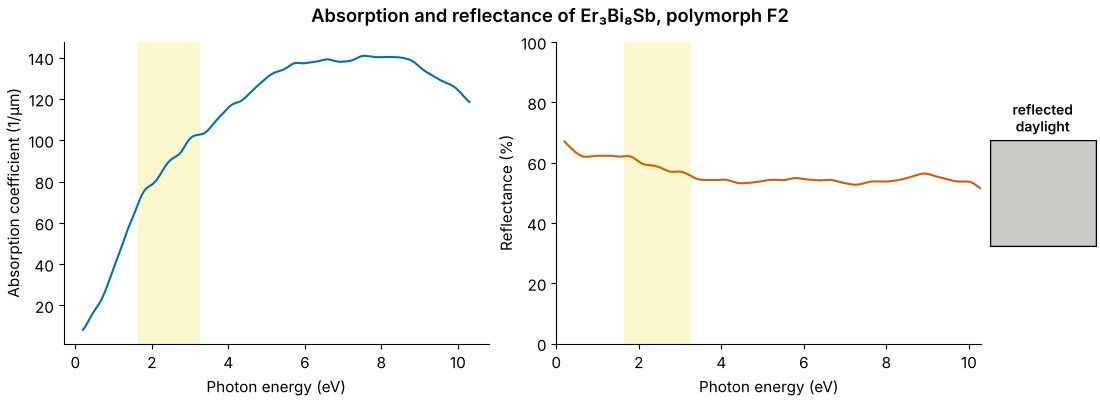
Ordering F2-169 (P1). The absorption coefficient of the mean permittivity (left), and the reflectance face on as a mean over polarisations, smoothed by 0.05 eV (middle). Yellow marks the visible range. The square is the colour of reflected daylight.

Reflected daylight has the CIELAB coordinates L* 81, a* 0, b* 2, which is light grey.

#### Energy loss and films

A fast electron loses energy in proportion to −Im(1/ε), which peaks at a plasmon, where ε₁ passes through zero. A peak at which ε₁ stays far from zero comes from transitions between bands, and the main plasmon can lie above the range shown. Local fields, which are left out, move such peaks.

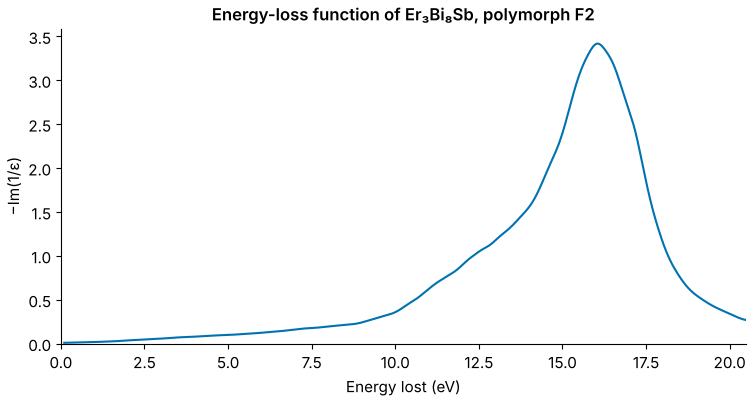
Ordering F2-169 (P1). The loss function of the mean permittivity, as fast electrons would see it at small angles, smoothed by 0.1 eV.

| Peak (eV) | −Im(1/ε) | ε₁ there | ε₂ there |
| --- | --- | --- | --- |
| 16.06 | 3.42 | 0.07 | 0.28 |

A free-standing film of thickness d passes the share |(1 − r²) e^(iδ) / (1 − r² e^(2iδ))|² of the light, with r = (√ε − 1)/(√ε + 1) and δ = 2π √ε d/λ. The table gives it in %, for the mean permittivity.

| Wavelength (nm) | 5 nm | 20 nm | 50 nm |
| --- | --- | --- | --- |
| 193 | 51.1 | 7.3 | 0.1 |
| 248 | 42.8 | 6.0 | 0.1 |
| 355 | 39.6 | 6.8 | 0.3 |
| 405 | 37.7 | 6.3 | 0.3 |
| 486 | 36.4 | 6.4 | 0.5 |
| 589 | 35.2 | 6.6 | 0.7 |
| 656 | 33.9 | 6.2 | 0.7 |
| 1064 | 36.0 | 7.6 | 1.9 |
| 1550 | 45.3 | 11.2 | 3.5 |
| 2500 | 56.8 | 17.6 | 5.4 |

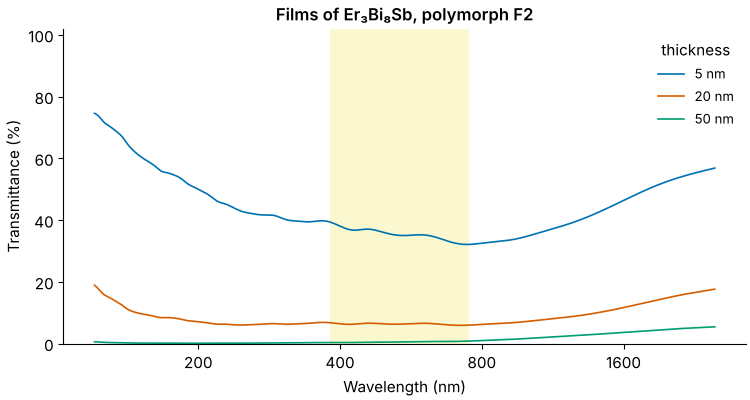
Ordering F2-169 (P1). The transmittance of free-standing films of fine grains. Yellow marks the visible range.

#### Error bars

Each value was found again on each mesh alone. Its error bar is their standard deviation. The meshes are close to each other, and all have the same count along a₃, so that covers only part of the sampling's error, and not the smearing, the functional or the assumed damping.

|  | Value | 2×2×2 | 3×2×2 | 3×3×2 | ± |
| --- | --- | --- | --- | --- | --- |
| Plasma energy of the free electrons, as a root mean square (eV) | 1.39 | left out | 1.11 | 1.62 | 0.36 |
| Least principal plasma energy (eV) | 0.76 | left out | 0.67 | 0.83 | 0.11 |
| Greatest principal plasma energy (eV) | 1.87 | left out | 1.43 | 2.24 | 0.57 |
| Reflectance at 193 nm (%) | 54.1 | 54.5 | 53.8 | 54.1 | 0.3 |
| Reflectance at 450 nm (%) | 57.0 | 55.8 | 57.6 | 57.7 | 1.1 |
| Reflectance at 589 nm (%) | 59.5 | 58.9 | 59.5 | 60.1 | 0.6 |
| Reflectance at 1550 nm (%) | 62.0 | 61.4 | 62.4 | 62.5 | 0.6 |

### Means over the orderings

The weights are scaled to add to one: 0.653, 0.328 and 0.019. The spread is the weighted standard deviation, and the error bar is the weighted mean of the orderings' own.

|  | F2-20 (Cm) | F2-1 (Cm) | F2-169 (P1) | Weighted mean | Spread |
| --- | --- | --- | --- | --- | --- |
| Plasma energy of the free electrons, as a root mean square (eV) | 1.67 | 1.90 | 1.39 | 1.74 | 0.12 |
| Least principal plasma energy (eV) | 0.79 | 0.76 | 0.76 | 0.78 | 0.01 |
| Greatest principal plasma energy (eV) | 2.00 | 2.43 | 1.87 | 2.14 | 0.21 |
| Reflectance at 193 nm (%) | 54.5 | 54.2 | 54.1 | 54.4 ± 0.9 | 0.1 |
| Reflectance at 450 nm (%) | 58.4 | 59.1 | 57.0 | 58.6 ± 0.1 | 0.4 |
| Reflectance at 589 nm (%) | 60.6 | 61.0 | 59.5 | 60.7 ± 0.3 | 0.2 |
| Reflectance at 1550 nm (%) | 64.1 | 64.1 | 62.0 | 64.1 ± 0.4 | 0.3 |

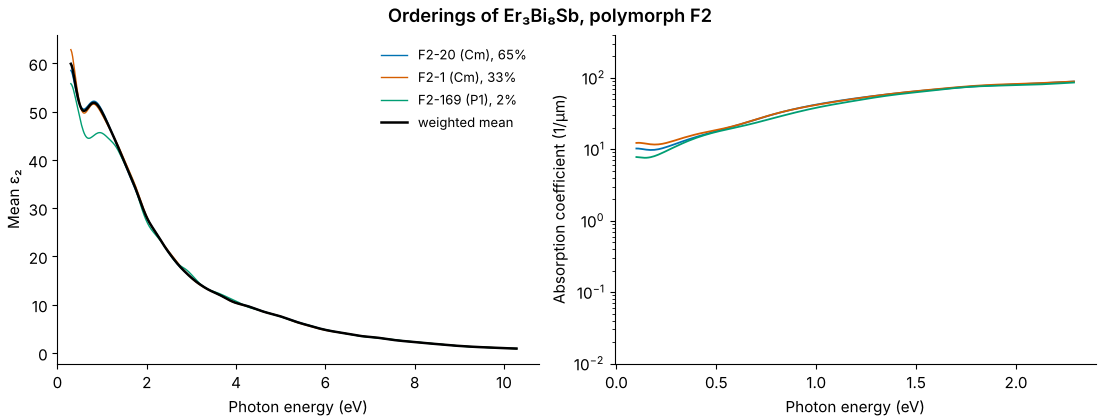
The mean ε₂ of each ordering, with the weight that it stands for at 300 K, and their weighted mean, smoothed by 0.05 eV (left), and each one's absorption near its edge (right). Any shift is each ordering's own.

### Limits

The means and the spread mix two methods: the principal plasma energies are BoltzTraP2's in F2-1 (Cm) (0.758, 2.077 and 2.435 eV, from a separate interpolation of the bands), and VASP's rougher ones in F2-20 (Cm) and F2-169 (P1).

The filling is smeared by 0.2 eV, which lowers the plasma energy of a band not much wider than that. The error bars don't cover it.

Along an axis with only two k-points symmetry can cancel the velocity, so VASP's plasma energy along it is probably too low, and a value near zero isn't a result.

n, k, α, the loss function and the films use the plain mean of ε, which is rough wherever ε₁ has unlike signs along the axes.



Further known sources of error: the limited number of empty bands.
